# Simulated properties of SmMgScInF11, polymorph F2 (part 4 of 4)

The nominal charges in SmMgScInF11 are Sm +3, Mg +2, Sc +3, In +3 and F -1. A structure search gave the polymorphs and their orderings their names. “The learned potential” is the interatomic potential of that search. PET-MAD and PET-OMat are open learned potentials, and are named wherever they're used. These logs supplement a report on the compound, whose other calculations supply the inputs that aren't derived here.

F2-67, an ordering of polymorph F2, as relaxed in r²SCAN+rVV10 with no U, in fractional coordinates:
P1; a 5.445, b 6.757, c 16.585, α 89.6, β 84.7, γ 89.2
Sm 0.312 0.007 0.904
Sm 0.834 0.004 0.704
Sm 0.592 0.506 0.809
Mg 0.323 0.013 0.540
Mg 0.831 0.003 0.066
Mg 0.086 0.507 0.306
Sc 0.100 0.503 0.985
Sc 0.804 0.007 0.395
Sc 0.556 0.506 0.162
In 0.088 0.509 0.633
In 0.627 0.508 0.453
In 0.359 0.007 0.213
F 0.087 0.960 0.801
F 0.576 0.975 0.996
F 0.904 0.331 0.733
F 0.768 0.661 0.688
F 0.405 0.331 0.926
F 0.013 0.196 0.989
F 0.794 0.506 0.062
F 0.279 0.563 0.732
F 0.908 0.497 0.888
F 0.499 0.184 0.785
F 0.628 0.847 0.816
F 0.058 0.995 0.471
F 0.566 0.043 0.615
F 0.883 0.318 0.378
F 0.868 0.697 0.372
F 0.428 0.496 0.566
F 0.136 0.825 0.616
F 0.101 0.199 0.606
F 0.346 0.518 0.380
F 0.919 0.519 0.525
F 0.537 0.191 0.465
F 0.550 0.826 0.473
F 0.112 0.022 0.129
F 0.567 0.006 0.309
F 0.622 0.193 0.138
F 0.339 0.667 0.907
F 0.305 0.325 0.237
F 0.292 0.689 0.233
F 0.061 0.009 0.301
F 0.297 0.507 0.081
F 0.819 0.495 0.234
F 0.636 0.817 0.145
F 0.030 0.812 0.998
Sm has 8 F at 2.18–2.47 Å; Mg has 6 F at 1.91–2.04 Å; Sc has 7 F at 1.95–2.18 Å; In has 7 F at 2.02–2.22 Å.
By those neighbours, the Sm polyhedra share corners and edges with one another and form sheets; no two Mg share an anion; the Sc polyhedra share corners with one another and form isolated groups and chains; the In polyhedra share corners with one another and form isolated groups and chains. All the bonds between cations and anions together form a three-dimensional network.

A calculation below may use another cell or other axes, or relax the structure again.

## Native point defects in polymorph F2 of SmMgScInF₁₁

### The set-up

The host is state F2-67, which belongs to polymorph F2. Its space group is P1, with 45 atoms in its smallest cell. Only one of the polymorph's orderings was used, and it stands for orderings with 94% of the weight at 300 K.

Each defect is put in a supercell of 90 atoms, whose edges are 8.62, 8.74 and 16.59 Å and whose angles are 86.3°, 87.0° and 102.3°. A defect lies 8.62 Å from its nearest image. The supercell's vectors are the rows (1, −1, 0), (1, 1, 0) and (0, 0, 1) in the small cell's. The cell is held at the perfect crystal's size and shape, as suits a dilute defect, and all the atoms move, with no symmetry imposed.

The energies are from VASP in r²SCAN+rVV10, with plane waves to 420 eV and lighter PAW datasets than the crystal's own relaxation had, as is usual for supercells. The supercell has one k-point, (0.230, 0.228, −0.458), chosen so that the waves of the shortest lattice vectors are small there, which is meant to average a defect level's dispersion. A second point, (0.272, 0.187, −0.458), is used to measure the error of that choice. VASP's output for the small cell, with these settings, ended as follows.

```
       N       E                     dE             d eps       ncg     rms          rms(c)
...
DAV:   5    -0.465768672104E+03    0.26043E-01   -0.70631E-02 12580   0.102E+00    0.853E-01
DAV:   6    -0.465765305140E+03    0.33670E-02   -0.20149E-02 11700   0.518E-01    0.343E-01
DAV:   7    -0.465765266764E+03    0.38376E-04   -0.69789E-03 11300   0.270E-01    0.104E-01
DAV:   8    -0.465765425782E+03   -0.15902E-03   -0.44716E-04 12270   0.109E-01    0.722E-02
DAV:   9    -0.465765444459E+03   -0.18677E-04   -0.32491E-04 11120   0.837E-02    0.410E-02
DAV:  10    -0.465765504796E+03   -0.60337E-04   -0.14467E-04  9840   0.588E-02    0.170E-02
DAV:  11    -0.465765474670E+03    0.30126E-04   -0.27313E-05  6190   0.332E-02    0.147E-02
DAV:  12    -0.465765481634E+03   -0.69643E-05   -0.15041E-05  5190   0.215E-02
   1 F= -.46576548E+03 E0= -.46576548E+03  d E =-.125122E-65

  free  energy   TOTEN  =      -465.76548163 eV
  energy  without entropy=     -465.76548163  energy(sigma->0) =     -465.76548163
```

The perfect supercell's runs took 34 min of wall time on 16 CPU cores. VASP's last iterations for it, and its energy in eV, were these.

```
       N       E                     dE             d eps       ncg     rms          rms(c)
DAV:   1    -0.931543811810E+03   -0.93154E+03   -0.25808E-04   416   0.599E-02    0.163E-02
DAV:   2    -0.931543820185E+03   -0.83759E-05   -0.80593E-05   392   0.450E-02    0.144E-02
DAV:   3    -0.931543823477E+03   -0.32912E-05   -0.37302E-05   392   0.246E-02
   1 F= -.93154382E+03 E0= -.93154382E+03  d E =-.778338E-59

  free  energy   TOTEN  =      -931.54382348 eV
  energy  without entropy=     -931.54382348  energy(sigma->0) =     -931.54382348
```

With the second sampling of k, which measures the error of the first, it gave this.

```
   1 F= -.93152236E+03 E0= -.93152236E+03  d E =-.274359E-12
```

Its levels round the gap, in eV, were these.

```
 k-point     1 :       0.2300    0.2280   -0.4580
  band No.  band energies     occupation
    337      -2.1286      2.00000
    338      -2.1133      2.00000
    339      -2.0333      2.00000
    340      -2.0285      2.00000
    341      -1.9570      2.00000
    342      -1.8979      2.00000
    343       4.4079      0.00000
    344       4.9385      0.00000
    345       5.0005      0.00000
    346       5.0701      0.00000
    347       5.0917      0.00000
    348       5.1459      0.00000
```

It printed this electrostatic potential at each atom, as an electron's energy in eV. Its atoms are F 1 to 66, Mg 67 to 72, Sc 73 to 78, In 79 to 84 and Sm 85 to 90.

```
       1 -81.7386       2 -81.2722       3 -82.5127       4 -82.6024       5 -82.3792
       6 -82.2311       7 -82.2603       8 -81.9922       9 -82.1962      10 -81.9130
      11 -82.1582      12 -81.9030      13 -81.5235      14 -82.5180      15 -82.5399
      16 -82.2678      17 -82.2597      18 -82.3247      19 -81.7800      20 -82.2308
      21 -82.4645      22 -82.4426      23 -81.8753      24 -82.4027      25 -82.5132
      26 -82.5630      27 -82.5676      28 -82.5112      29 -82.0296      30 -82.3708
      31 -81.9049      32 -82.4771      33 -82.0975      34 -81.7395      35 -81.2766
      36 -82.5098      37 -82.6021      38 -82.3903      39 -82.2475      40 -82.2580
      41 -81.9991      42 -82.1900      43 -81.9207      44 -82.1504      45 -81.9037
      46 -81.5239      47 -82.5185      48 -82.5388      49 -82.2702      50 -82.2580
      51 -82.3270      52 -81.7793      53 -82.2302      54 -82.4630      55 -82.4487
      56 -81.8766      57 -82.3957      58 -82.4822      59 -82.5651      60 -82.5597
      61 -82.5285      62 -82.0197      63 -82.3688      64 -81.8982      65 -82.4976
      66 -82.0829      67 -41.1966      68 -41.1461      69 -41.4239      70 -41.1987
      71 -41.1341      72 -41.4286      73 -53.7992      74 -53.8517      75 -53.9264
      76 -53.8021      77 -53.8496      78 -53.9272      79-104.6598      80-104.7054
      81-104.6530      82-104.6611      83-104.7051      84-104.6479      85 -39.9248
      86 -40.0735      87 -40.0691      88 -39.9275      89 -40.0764      90 -40.0699
```

With these settings the largest force in the small cell was 0.180 eV/Å, so its atoms were relaxed again, which left 0.021 eV/Å on a 4×4×2 mesh. All the work on the small cell took 43 min of wall time on 60 CPU cores. The perfect supercell's energy is −931.5438 eV, or −10.3505 eV per atom, against −465.7655/45 = −10.3503 from the small cell on that mesh. Defects are compared with the perfect supercell, and the second sampling shows how much of that difference cancels. The 4f electrons of Sm are held in the core.

A defect's formation energy is

E_f = E_defect − E_perfect + E_corr − Σ n_i μ_i + q (E_v + E_F),

where n_i atoms of element i are added from a reservoir at the chemical potential μ_i, q is the defect's charge, E_v is the top of the valence band, E_F is the Fermi level above it, and E_corr removes what the charge owes to the cell's finite size. The sections that follow find each term.

The builds of VASP (r numbers its revisions) were r9 and r10 for the crystal's own cells, and r8 and an earlier one for the competing phases.

### The band edges and the screening

These are the small cell's levels, in eV, at the k-points that hold the valence band's top and the conduction band's bottom.

```
 k-point    13 :       0.5000    0.0000    0.5000
  band No.  band energies     occupation
    168      -2.1457      2.00000
    169      -2.1299      2.00000
    170      -2.0375      2.00000
    171      -1.9092      2.00000
    172       5.0969      0.00000
    173       5.1440      0.00000
    174       5.2685      0.00000

 k-point     1 :       0.0000    0.0000    0.0000
  band No.  band energies     occupation
    169      -2.0649      2.00000
    170      -2.0284      2.00000
    171      -1.9157      2.00000
    172       4.0605      0.00000
    173       4.9102      0.00000
    174       5.0406      0.00000
    175       5.0877      0.00000
```

In the small cell the valence band's top is at −1.909 eV and the conduction band's bottom at 4.061 eV, from the cell's mean electrostatic potential. That is a gap of 5.97 eV, against 6.05 eV with the fuller PAW datasets and cutoff of the crystal's own relaxation.

A semilocal gap is too narrow, and it's mostly the edges that are wrong, while a localised level stays nearly put against the mean potential. So the edges were also calculated in HSE06, at the same geometry, and both functionals were given the same 2×2×1 mesh. Together the two took 13 min of wall time on 60 CPU cores.

r²SCAN+rVV10 gave these levels at the two edges.

```
 k-point     2 :       0.5000    0.0000    0.0000
  band No.  band energies     occupation
    168      -2.1453      2.00000
    169      -2.1283      2.00000
    170      -2.0317      2.00000
    171      -1.9039      2.00000
    172       5.0988      0.00000
    173       5.1399      0.00000
    174       5.2619      0.00000

 k-point     1 :       0.0000    0.0000    0.0000
  band No.  band energies     occupation
    169      -2.0624      2.00000
    170      -2.0228      2.00000
    171      -1.9097      2.00000
    172       4.0562      0.00000
    173       4.9073      0.00000
    174       5.0434      0.00000
    175       5.0896      0.00000
```

HSE06 gave these levels at the two edges.

```
 k-point     2 :       0.5000    0.0000    0.0000
  band No.  band energies     occupation
    168      -3.2286      2.00000
    169      -3.1953      2.00000
    170      -3.1221      2.00000
    171      -3.0062      2.00000
    172       5.6313      0.00000
    173       5.7418      0.00000
    174       5.8159      0.00000

 k-point     1 :       0.0000    0.0000    0.0000
  band No.  band energies     occupation
    169      -3.1374      2.00000
    170      -3.1119      2.00000
    171      -3.0082      2.00000
    172       4.4745      0.00000
    173       5.3495      0.00000
    174       5.7413      0.00000
    175       5.8043      0.00000
```

| Edge on that mesh | r²SCAN+rVV10 (eV) | HSE06 (eV) | Shift (eV) |
|---|---|---|---|
| Valence top | −1.904 | −3.006 | −1.102 |
| Conduction bottom | 4.056 | 4.474 | +0.418 |

With those shifts E_v = −1.909 + (−1.102) = −3.012 eV, and the gap is 4.061 + (0.418) − (−3.012) = 7.49 eV. All Fermi levels and transition levels below are measured from this E_v. The defects' own energies stay those of r²SCAN+rVV10. Spin–orbit coupling is left out.

A charged defect is screened by both the electrons and the relaxed ions, so its correction needs the static permittivity.

The tensor is the one that DFT gave for this polymorph's dielectric response, and its principal values are 5.8, 9.5 and 10.7.

| Static permittivity | x | y | z |
|---|---|---|---|
| x | 8.09 | −0.64 | −2.06 |
| y | −0.64 | 10.20 | 0.24 |
| z | −2.06 | 0.24 | 7.76 |

### The chemical potentials

The potentials must add up to the crystal's energy, and mustn't be so high that another phase would grow instead. From the competing phases that the structure search had relaxed in its learned potential, those that bound this region were picked, with the pure elements, and calculated with the supercells' settings. Each takes the form that that potential puts lowest at 0 K, or a nearly equal one, so molecular elements are solids or lone molecules with no thermal energy. A phase whose cell had already been relaxed in DFT, for the crystal's stability, keeps that cell, and only its atoms move.

VASP's last line for each phase is this, with the cell that it's for.

```
Sm4             1 F= -.11798985E+03 E0= -.11797995E+03  d E =-.198060E-01
F4              1 F= -.11426469E+02 E0= -.11426469E+02  d E =-.148604E-58
In2F6           1 F= -.83757385E+02 E0= -.83757385E+02  d E =-.234754E-30
Mg2F4           1 F= -.42684270E+02 E0= -.42684270E+02  d E =-.179297E-44
F6Sc2           1 F= -.73146587E+02 E0= -.73146587E+02  d E =-.182136E-19
F12Sm4          1 F= -.22432626E+03 E0= -.22432626E+03  d E =-.362609E-21
Sc2             1 F= -.22176617E+02 E0= -.22167496E+02  d E =-.182422E-01
In1             1 F= -.22216756E+02 E0= -.22215514E+02  d E =-.248392E-02
Mg2             1 F= -.80578699E+01 E0= -.80561266E+01  d E =-.348668E-02
```

A phase's energy is its E0 over its atoms, and its formation energy is that less the pure elements' in the same proportions. For the crystal that is −10.3503 − (0.0667 × (−29.4950) + 0.0667 × (−4.0281) + 0.0667 × (−11.0837) + 0.0667 × (−22.2155) + 0.7333 × (−2.8566)) = −3.801 eV per atom.

| Phase | Space group | Energy (eV/atom) | Formation energy (eV/atom) | In the learned potential | Source | Wall time |
|---|---|---|---|---|---|---|
| Sm | P6_3/mmc | −29.4950 | 0.000 | 0.000 | DFT | 2 min on 16 CPU cores, with the cell's relaxation |
| F | C2/c | −2.8566 | 0.000 | 0.000 | DFT | 4 min on 16 CPU cores, with the cell's relaxation |
| InF₃ | R-3c | −10.4697 | −2.773 | −2.717 | DFT | 6 min on 60 CPU cores, with the cell's relaxation |
| MgF₂ | P4_2/mnm | −7.1140 | −3.867 | −3.864 | DFT | 2 min on 16 CPU cores, with the cell's relaxation |
| ScF₃ | R-3c | −9.1433 | −4.230 | −4.241 | DFT | 1 min on 16 CPU cores, with the cell held |
| SmF₃ | Pnma | −14.0204 | −4.504 | −4.361 | DFT | 1 min on 60 CPU cores, with the cell held |
| Sc | P6_3/mmc | −11.0837 | 0.000 | 0.000 | DFT | 2 min on 16 CPU cores, with the cell's relaxation |
| In | I4/mmm | −22.2155 | 0.000 | 0.000 | DFT | 6 min on 16 CPU cores, with the cell's relaxation |
| Mg | P6_3/mmc | −4.0281 | 0.000 | 0.000 | DFT | 2 min on 16 CPU cores, with the cell's relaxation |
| SmMgScInF₁₁ | P1 | −10.3503 | −3.801 |  | DFT |  |

With these settings the crystal lies 41 meV per atom above a mixture of InF₃, MgF₂, ScF₃ and SmF₃, so no chemical potentials make it stable. A choice has to be made, and the one made here is to raise every other phase by those 41 meV per atom. The crystal then just touches that mixture, and the potentials can move only as far as the mixture's own can. This describes a metastable crystal that is kept from splitting, and a potential can exceed its pure element's by that much.

Writing Δμ for a potential less the pure element's, the crystal requires 0.0667 Δμ(Sm) + 0.0667 Δμ(Mg) + 0.0667 Δμ(Sc) + 0.0667 Δμ(In) + 0.7333 Δμ(F) = −3.801 eV. The region's corners are these, in eV.

| Δμ(Sm) | Δμ(Mg) | Δμ(Sc) | Δμ(In) | Δμ(F) | Phases that it touches |
|---|---|---|---|---|---|
| −17.98 | −11.56 | −16.88 | −11.05 | 0.04 | F, InF₃, MgF₂, ScF₃, SmF₃ |
| −6.88 | −4.16 | −5.78 | 0.04 | −3.66 | InF₃, MgF₂, ScF₃, SmF₃, In |

Two conditions are followed in full, each the mean of the corners at one extreme. F-rich, where the crystal touches F, InF₃, MgF₂, ScF₃ and SmF₃, has Δμ = −17.98 eV for Sm, −11.56 eV for Mg, −16.88 eV for Sc, −11.05 eV for In and 0.04 eV for F. F-poor, where the crystal touches InF₃, MgF₂, ScF₃, SmF₃ and In, has Δμ = −6.88 eV for Sm, −4.16 eV for Mg, −5.78 eV for Sc, 0.04 eV for In and −3.66 eV for F.

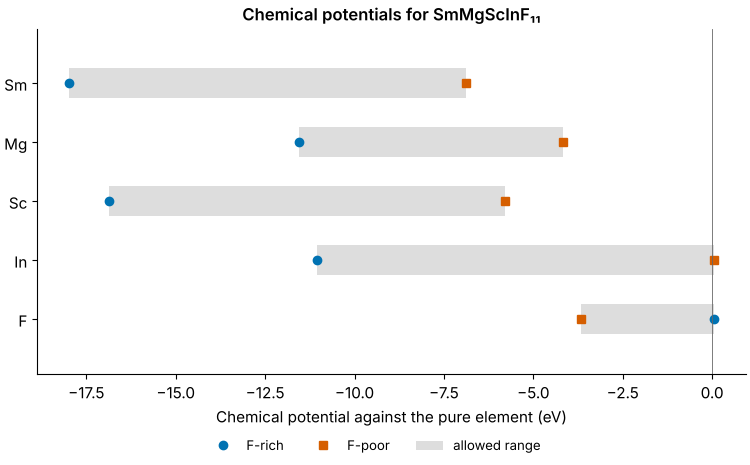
The range over which each element's chemical potential can vary, and its values under the two conditions that are used. The ranges aren't independent, since the potentials must add up to the crystal's own energy.

### Choosing each defect's site

The small cell has 45 distinct sites, and the widest corners of the atoms' Voronoi cells give 8 distinct voids. Its vectors are (5.445, 0.001, −0.002), (0.097, 6.757, −0.001) and (1.549, 0.104, 16.512) Å.

| Site | Fractional coordinates | In the small cell | Nearest atom (Å) |
|---|---|---|---|
| Sm1 | 0.312 0.007 0.904 | 1 |  |
| Sm2 | 0.834 0.004 0.704 | 1 |  |
| Sm3 | 0.592 0.506 0.809 | 1 |  |
| Mg1 | 0.323 0.013 0.540 | 1 |  |
| Mg2 | 0.831 0.003 0.066 | 1 |  |
| Mg3 | 0.086 0.507 0.306 | 1 |  |
| Sc1 | 0.100 0.503 0.985 | 1 |  |
| Sc2 | 0.804 0.007 0.395 | 1 |  |
| Sc3 | 0.556 0.506 0.162 | 1 |  |
| In1 | 0.088 0.509 0.633 | 1 |  |
| In2 | 0.627 0.508 0.453 | 1 |  |
| In3 | 0.359 0.007 0.213 | 1 |  |
| F1 | 0.087 0.960 0.801 | 1 |  |
| F2 | 0.576 0.975 0.996 | 1 |  |
| F3 | 0.904 0.331 0.733 | 1 |  |
| F4 | 0.768 0.661 0.688 | 1 |  |
| F5 | 0.405 0.331 0.926 | 1 |  |
| F6 | 0.013 0.196 0.989 | 1 |  |
| F7 | 0.794 0.506 0.062 | 1 |  |
| F8 | 0.279 0.563 0.732 | 1 |  |
| F9 | 0.908 0.497 0.888 | 1 |  |
| F10 | 0.499 0.184 0.785 | 1 |  |
| F11 | 0.628 0.847 0.816 | 1 |  |
| F12 | 0.058 0.995 0.471 | 1 |  |
| F13 | 0.566 0.043 0.615 | 1 |  |
| F14 | 0.883 0.318 0.378 | 1 |  |
| F15 | 0.868 0.697 0.372 | 1 |  |
| F16 | 0.428 0.496 0.566 | 1 |  |
| F17 | 0.136 0.825 0.616 | 1 |  |
| F18 | 0.101 0.199 0.606 | 1 |  |
| F19 | 0.346 0.518 0.380 | 1 |  |
| F20 | 0.919 0.519 0.525 | 1 |  |
| F21 | 0.537 0.191 0.465 | 1 |  |
| F22 | 0.550 0.826 0.473 | 1 |  |
| F23 | 0.112 0.022 0.129 | 1 |  |
| F24 | 0.567 0.006 0.309 | 1 |  |
| F25 | 0.622 0.193 0.138 | 1 |  |
| F26 | 0.339 0.667 0.907 | 1 |  |
| F27 | 0.305 0.325 0.237 | 1 |  |
| F28 | 0.292 0.689 0.233 | 1 |  |
| F29 | 0.061 0.009 0.301 | 1 |  |
| F30 | 0.297 0.507 0.081 | 1 |  |
| F31 | 0.819 0.495 0.234 | 1 |  |
| F32 | 0.636 0.817 0.145 | 1 |  |
| F33 | 0.030 0.812 0.998 | 1 |  |
| void 1 | 0.778 0.128 0.882 | 1 | 2.34 |
| void 2 | 0.019 0.707 0.143 | 1 | 2.2 |
| void 3 | 0.571 0.339 0.668 | 1 | 2.19 |
| void 4 | 0.261 0.203 0.377 | 1 | 2.19 |
| void 5 | 0.726 0.337 0.620 | 1 | 2.19 |
| void 6 | 0.396 0.869 0.716 | 1 | 2.18 |
| void 7 | 0.163 0.303 0.462 | 1 | 2.17 |
| void 8 | 0.285 0.835 0.378 | 1 | 2.17 |

Every vacancy, interstitial and antisite was first relaxed, shaken and neutral, in the potential PET-OMat, with the far atoms held, and the lowest site of each kind went on to DFT. Cations and anions were put on one another's sites only where their electronegativities are close. Such a potential knows no charge states, so a charged defect may prefer another site. The table gives the energy that it returned for each, in eV, with a star where the relaxation hadn't ended. The perfect supercell's was −522.813.

| Defect | Sites | Chosen |
|---|---|---|
| Sm vacancy | Sm1 −501.088; Sm2 −501.000; Sm3 −501.704* | Sm3 |
| Sm interstitial | void 1 −526.175; void 2 −529.918; void 3 −530.391*; void 4 −529.653; void 5 −530.327*; void 6 −529.135*; void 7 −530.357*; void 8 −529.461* | void 3 |
| Sm-on-Mg antisite | Mg1 −527.366; Mg2 −527.538*; Mg3 −527.334 | Mg2 |
| Sm-on-Sc antisite | Sc1 −521.094; Sc2 −521.226; Sc3 −521.279 | Sc3 |
| Sm-on-In antisite | In1 −530.808; In2 −530.935; In3 −530.908 | In2 |
| Mg vacancy | Mg1 −510.355; Mg2 −510.442; Mg3 −510.392 | Mg2 |
| Mg interstitial | void 1 −525.300; void 2 −525.569; void 3 −525.388*; void 4 −525.606; void 5 −526.050*; void 6 −525.472; void 7 −525.510; void 8 −525.639 | void 5 |
| Mg-on-Sm antisite | Sm1 −515.123; Sm2 −514.965; Sm3 −515.180 | Sm3 |
| Mg-on-Sc antisite | Sc1 −514.193; Sc2 −514.027; Sc3 −514.093 | Sc1 |
| Mg-on-In antisite | In1 −523.785; In2 −523.577; In3 −523.646 | In1 |
| Sc vacancy | Sc1 −499.215; Sc2 −499.385; Sc3 −499.034 | Sc2 |
| Sc interstitial | void 1 −528.288; void 2 −531.079; void 3 −531.572*; void 4 −531.437*; void 5 −531.908*; void 6 −531.075*; void 7 −532.312*; void 8 −531.400 | void 7 |
| Sc-on-Sm antisite | Sm1 −523.860; Sm2 −523.719; Sm3 −523.780* | Sm1 |
| Sc-on-Mg antisite | Mg1 −529.357; Mg2 −529.479; Mg3 −529.228 | Mg2 |
| Sc-on-In antisite | In1 −532.350; In2 −532.348; In3 −532.372 | In3 |
| In vacancy | In1 −508.986; In2 −509.036; In3 −508.936 | In2 |
| In interstitial | void 1 −522.710; void 2 −522.987; void 3 −522.970; void 4 −523.127*; void 5 −523.017; void 6 −522.598*; void 7 −522.850; void 8 −522.976* | void 4 |
| In-on-Sm antisite | Sm1 −514.445; Sm2 −514.318; Sm3 −514.336 | Sm1 |
| In-on-Mg antisite | Mg1 −519.812; Mg2 −519.947; Mg3 −519.686 | Mg2 |
| In-on-Sc antisite | Sc1 −513.222; Sc2 −513.194; Sc3 −513.227 | Sc3 |
| F vacancy | F1 −517.099; F2 −517.314; F3 −517.788; F4 −517.489; F5 −517.789; F6 −517.534; F7 −516.973; F8 −517.061; F9 −517.006; F10 −517.826; F11 −517.735; F12 −516.718; F13 −517.192; F14 −516.957; F15 −516.889; F16 −517.058; F17 −517.042; F18 −517.465*; F19 −516.878; F20 −516.954; F21 −517.014; F22 −516.923; F23 −516.885; F24 −516.724; F25 −516.950; F26 −517.627; F27 −516.891; F28 −516.933; F29 −517.351; F30 −516.641; F31 −516.786; F32 −516.979; F33 −517.322 | F10 |
| F interstitial | void 1 −525.786; void 2 −524.879; void 3 −525.745*; void 4 −524.699*; void 5 −525.731; void 6 −525.721*; void 7 −524.899; void 8 −525.036 | void 1 |

Together these 121 relaxations took 3 min of wall time on 60 CPU cores.

### How a charged supercell is read

A charged supercell has a neutralising background, and its charge meets its own images. The correction is that of Kumagai and Oba: the energy of a point charge's lattice in the permittivity above is taken away, and so is q times the constant by which the potential at the far atoms differs from that point charge's. The scatter about that constant, to which strain, shifted layers and any carrier held far from the defect also add, goes into the error bar. One thing is added to their method. A host atom whose potential misses the far atoms' median by over 1.5 V, and five times their median miss, has usually changed its charge or its bonds. So it and its nearest neighbours aren't counted among the far atoms.

Each defect's orbitals are measured from the perfect supercell's highest filled level, −1.898 eV, after aligning the two cells' mean potentials. Those well inside its gap, which ends at 6.31 eV on this scale, are listed, with the last filled and first empty ones. That highest level isn't E_v, since the supercell's one k-point misses the true band edges. In the same functional those lie at −0.01 and 5.96 eV on this scale. Atoms are numbered as in each supercell.

An orbital spans 1/Σw² atoms, where w are its shares in the atoms' spheres. The perfect supercell's highest filled and lowest empty orbitals span 4.3 and 10.9. A carrier counts as gone to a band if its orbital spans over 40% as many atoms as that band's, and lies no more than 0.35 eV into the gap from it. If the orbital closely resembles the band's own, twice that depth is allowed. An orbital that spans at most 12 atoms, and is centred within 3.2 Å of the defect, always counts as the defect's own. So does one that is mostly on a single ion, or whose band's edge is itself a level of single ions.

### The defects, one by one

Each energy's error bar adds these in quadrature, in this order: its change with the second sampling of k, the charge times the scatter of the far atoms' potentials, and the energy that the optimiser still expected to gain, or that of the last three steps where a large force was left. The sum goes up to the next 0.01 eV, unless it's within 0.003 eV of the one below, and is never under 0.01 eV. In VASP's lines F is the free energy and E0 the energy without smearing, which is the one used, and the count of steps starts again whenever the program did. Each defect's first charges were guessed from its ions' nominal charges or valence electrons, and go up to three steps towards neutral or just past it. The cheaper defects at least got a further charge where the last had a half-filled level or lost a carrier to a band, and some a second start where two charges had relaxed to different structures. Where a cation can lose or gain a lone pair, a charge two away from the nominal one was also started that way, though its carriers may have ended elsewhere, as its orbitals show. A transition level's error bar is found in the same way, from the difference of its two states' changes with k and from their other parts, over the change of charge.

The nominal charges, +3 for Sm, +2 for Mg, +3 for Sc, +3 for In and −1 for F, balance the formula and choose the charges and dopants that are tried. They needn't be the ions' real ones.

#### The Sm vacancy, on site Sm3

##### Charge +1

VASP printed this energy after each step of the relaxation, in eV, and then these last iterations.

```
   1 F= -.87808276E+03 E0= -.87808274E+03  d E =-.445627E-04  mag=     3.9987
   1 F= -.87895706E+03 E0= -.87895706E+03  d E =-.878957E+03  mag=     4.0000
   2 F= -.87926649E+03 E0= -.87926649E+03  d E =-.879266E+03  mag=     4.0000
   3 F= -.87936108E+03 E0= -.87936108E+03  d E =-.879361E+03  mag=     4.0000
   4 F= -.87943114E+03 E0= -.87943114E+03  d E =-.879431E+03  mag=     4.0000
   5 F= -.87946274E+03 E0= -.87946274E+03  d E =-.879463E+03  mag=     4.0000
   6 F= -.87947719E+03 E0= -.87947719E+03  d E =-.879477E+03  mag=     4.0000
   7 F= -.87922827E+03 E0= -.87922827E+03  d E =-.879228E+03  mag=     4.0000
   8 F= -.87949575E+03 E0= -.87949575E+03  d E =-.879496E+03  mag=     4.0000
   9 F= -.87941021E+03 E0= -.87941021E+03  d E =-.879410E+03  mag=     4.0000
  10 F= -.87951273E+03 E0= -.87951273E+03  d E =-.879513E+03  mag=     4.0000
  11 F= -.87943628E+03 E0= -.87943628E+03  d E =-.879436E+03  mag=     4.0000
  12 F= -.87952373E+03 E0= -.87952373E+03  d E =-.879524E+03  mag=     4.0000
  13 F= -.87944739E+03 E0= -.87944739E+03  d E =-.879447E+03  mag=     4.0000
  14 F= -.87952679E+03 E0= -.87952679E+03  d E =-.879527E+03  mag=     4.0000
  15 F= -.87945301E+03 E0= -.87945301E+03  d E =-.879453E+03  mag=     4.0000
  16 F= -.87952806E+03 E0= -.87952806E+03  d E =-.879528E+03  mag=     4.0000
  17 F= -.87945097E+03 E0= -.87945097E+03  d E =-.879451E+03  mag=     4.0000
  18 F= -.87952413E+03 E0= -.87952413E+03  d E =-.879524E+03  mag=     4.0000
  19 F= -.87946659E+03 E0= -.87946659E+03  d E =-.879467E+03  mag=     4.0000
   1 F= -.87952656E+03 E0= -.87952656E+03  d E =-.122779E-50  mag=     4.0000

       N       E                     dE             d eps       ncg     rms          rms(c)
DAV:   1    -0.879526548974E+03   -0.87953E+03   -0.37637E-04   800   0.711E-02    0.344E-02
DAV:   2    -0.879526559488E+03   -0.10514E-04   -0.97586E-05   800   0.490E-02    0.312E-02
DAV:   3    -0.879526563923E+03   -0.44346E-05   -0.40682E-05   752   0.255E-02
   1 F= -.87952656E+03 E0= -.87952656E+03  d E =-.122779E-50  mag=     4.0000

  free  energy   TOTEN  =      -879.52656392 eV
  energy  without entropy=     -879.52656392  energy(sigma->0) =     -879.52656392
```

It has 4 holes more than the nominal charges would give. It started from the perfect crystal's positions, with the bonds round one or two ions bent to hold the extra charge, slightly shaken. In 21 steps F fell by 1.44 eV, E0 ended at −879.5266 eV, and the largest force ended at 0.180 eV/Å. The cell's moment is 4.00 μB. The relaxation and the second sampling of k took 165 min of wall time on 16 CPU cores.

Its atoms are F 1 to 66, Mg 67 to 72, Sc 73 to 78, In 79 to 84 and Sm 85 to 89. These are the relaxed atoms nearest to the defect, and any others that moved far or hold much spin, with the moments that VASP found in their spheres.

| Atom | From the defect (Å) | Offset x, y, z (Å) | Moved (Å) | Moment (μB) |
|---|---|---|---|---|
| F26 | 1.72 | −0.73 1.12 1.08 | 0.74 | 0.53 |
| F8 | 1.92 | −1.22 0.16 −1.47 | 0.66 | 0.60 |
| F9 | 2.00 | 1.78 −0.40 0.82 | 0.58 | 0.59 |
| F10 | 2.23 | −0.35 −2.18 −0.30 | 0.29 | 0.61 |
| F4 | 2.41 | 0.52 1.04 −2.11 | 0.29 | 0.31 |
| F3 | 2.49 | 1.92 −1.17 −1.06 | 0.41 | 0.30 |
| F11 | 2.52 | 0.58 2.42 0.41 | 0.54 | 0.37 |
| F5 | 2.58 | −1.00 −1.12 2.09 | 0.25 | 0.03 |
| In82 | 3.72 | 2.35 0.06 −2.89 | 0.12 | 0.00 |
| Sc73 | 3.80 | −2.48 −0.04 2.89 | 0.07 | 0.00 |
| F42 | 3.83 | −3.62 0.17 1.23 | 0.19 | 0.00 |
| Sm87 | 3.92 | −1.28 3.37 1.53 | 0.10 | −0.01 |
| Sm86 | 3.97 | 1.23 −3.32 −1.79 | 0.20 | −0.01 |
| Sm88 | 3.98 | 1.19 3.38 −1.73 | 0.08 | 0.00 |
| F44 | 4.15 | −0.19 −4.14 −0.05 | 0.44 | 0.29 |
| F34 | 4.27 | −2.81 −3.22 −0.09 | 0.56 | 0.03 |
| F59 | 4.42 | 4.03 1.13 1.43 | 0.45 | 0.01 |
| F35 | 4.75 | 0.26 −3.76 2.89 | 0.35 | 0.00 |
| F37 | 4.93 | −4.44 1.15 −1.82 | 0.33 | 0.00 |

VASP's levels round the last filled one were these, in eV.

```
 spin component 1
 k-point     1 :       0.2300    0.2280   -0.4580
  band No.  band energies     occupation
    333      -2.3032      1.00000
    334      -2.2906      1.00000
    335      -2.2739      1.00000
    336      -2.2405      1.00000
    337      -2.2128      1.00000
    338      -2.1580      1.00000
    339       4.0936      0.00000
    340       4.4592      0.00000
    341       4.5380      0.00000
    342       4.5908      0.00000
    343       4.8268      0.00000
    344       4.8649      0.00000
 spin component 2
 k-point     1 :       0.2300    0.2280   -0.4580
  band No.  band energies     occupation
    329      -2.2981      1.00000
    330      -2.2890      1.00000
    331      -2.2714      1.00000
    332      -2.2372      1.00000
    333      -2.1970      1.00000
    334      -2.1470      1.00000
    335      -1.0052      0.00000
    336      -0.8691      0.00000
    337      -0.8132      0.00000
    338      -0.2105      0.00000
    339       4.1445      0.00000
    340       4.4679      0.00000
```

The mean potential at the atoms differs from the perfect cell's so that +0.309 eV is added to each, and the perfect cell's highest filled level, −1.898 eV, is taken away. The shares are from VASP's projections on the atoms.

| Spin | Band | Level (eV) | Filling | Atoms spanned | Largest shares |
|---|---|---|---|---|---|
| up | 338 | 0.05 | 1.00 | 3 | F2 55%, F56 17%, F62 4% |
| up | 339 | 6.30 | 0.00 | 8.7 | In79 25%, In82 16%, In80 10% |
| down | 334 | 0.06 | 1.00 | 3.1 | F2 54%, F56 15%, F6 4% |
| down | 335 | 1.20 | 0.00 | 3.9 | F10 40%, F8 22%, F44 19% |
| down | 336 | 1.34 | 0.00 | 5.8 | F9 27%, F8 20%, F10 16% |
| down | 337 | 1.39 | 0.00 | 5 | F9 33%, F8 21%, F3 17% |
| down | 338 | 2.00 | 0.00 | 2.4 | F26 53%, F11 37%, F34 3% |

VASP's potentials at the atoms were these, in eV.

```
       1 -82.0029       2 -81.4862       3 -83.2344       4 -83.2133       5 -82.2695
       6 -82.6629       7 -82.5100       8 -83.6800       9 -83.3297      10 -84.0719
      11 -83.0644      12 -81.9009      13 -81.6980      14 -82.5749      15 -82.6426
      16 -82.5060      17 -82.7493      18 -82.5414      19 -81.7998      20 -82.2896
      21 -82.4653      22 -82.4563      23 -82.0554      24 -82.3552      25 -82.5630
      26 -82.9701      27 -82.6555      28 -82.5668      29 -82.1350      30 -82.3909
      31 -81.9327      32 -82.6214      33 -82.7733      34 -82.0375      35 -81.7434
      36 -83.0568      37 -83.1862      38 -82.8608      39 -82.6435      40 -82.5326
      41 -82.3177      42 -82.4428      43 -82.6922      44 -83.5947      45 -81.8891
      46 -81.7272      47 -82.5359      48 -82.5778      49 -82.2428      50 -82.9271
      51 -83.0206      52 -81.7414      53 -82.3562      54 -82.5587      55 -82.4842
      56 -81.9538      57 -82.3776      58 -82.6404      59 -83.0868      60 -82.6388
      61 -82.6968      62 -82.0680      63 -82.6957      64 -81.9766      65 -82.5958
      66 -82.5850      67 -41.4508      68 -41.6271      69 -41.4769      70 -41.5343
      71 -41.3677      72 -41.4536      73 -54.0358      74 -53.9073      75 -54.0954
      76 -54.6100      77 -53.9134      78 -54.1538      79-105.2200      80-104.6982
      81-104.7428      82-105.0814      83-104.7094      84-104.7101      85 -40.3729
      86 -40.4675      87 -40.2713      88 -40.6395      89 -40.7245
```

The point-charge model gives +0.179 eV for the images. Beyond 4.31 Å the 66 far atoms' potentials differ from the model's by +0.298 V, with a scatter of 0.136 V. So E_corr = 0.179 − (+1)(0.298) = −0.120 eV.

E_defect − E_perfect = −879.5266 − (−931.5438) = 52.017 eV.

With the second sampling of k the same atoms gave this.

```
   1 F= -.87950795E+03 E0= -.87950795E+03  d E =-.397809E-50  mag=     4.0000
```

There the difference is −879.5080 − (−931.5224) = 52.014 eV. The error bar is √(0.003² + 0.136² + 0.007²), which is rounded to 0.14 eV.

Against the pure elements, with E_F = 0, E_f = 52.017 + (−0.120) + (−29.495) + (+1)(−3.012) = 19.39 ± 0.14 eV. It becomes 19.39 + (−17.98) = 1.42 eV when F-rich and 19.39 + (−6.88) = 12.51 eV when F-poor.

##### Charge 0

VASP printed this energy after each step of the relaxation, in eV, and then these last iterations.

```
   1 F= -.88132219E+03 E0= -.88131718E+03  d E =-.100098E-01  mag=     1.0000
   1 F= -.88174260E+03 E0= -.88173801E+03  d E =-.881743E+03  mag=     1.0000
   2 F= -.88177284E+03 E0= -.88176902E+03  d E =-.881773E+03  mag=     1.0000
   3 F= -.88036616E+03 E0= -.88036418E+03  d E =-.880366E+03  mag=     1.0000
   4 F= -.88159788E+03 E0= -.88159533E+03  d E =-.881598E+03  mag=     1.0000
   5 F= -.88182585E+03 E0= -.88182230E+03  d E =-.881826E+03  mag=     1.0000
   6 F= -.88185887E+03 E0= -.88185574E+03  d E =-.881859E+03  mag=     1.0000
   7 F= -.88128515E+03 E0= -.88128312E+03  d E =-.881285E+03  mag=     1.0000
   8 F= -.88185211E+03 E0= -.88185004E+03  d E =-.881852E+03  mag=     1.0000
   9 F= -.88160845E+03 E0= -.88160845E+03  d E =-.881608E+03  mag=     1.0000
  10 F= -.88188490E+03 E0= -.88188468E+03  d E =-.881885E+03  mag=     0.9991
  11 F= -.88192131E+03 E0= -.88192131E+03  d E =-.881921E+03  mag=     1.0000
  12 F= -.88196470E+03 E0= -.88196470E+03  d E =-.881965E+03  mag=     1.0000
  13 F= -.88198771E+03 E0= -.88198771E+03  d E =-.881988E+03  mag=     1.0000
  14 F= -.88199907E+03 E0= -.88199907E+03  d E =-.881999E+03  mag=     1.0000
  15 F= -.88121568E+03 E0= -.88121568E+03  d E =-.881216E+03  mag=     1.0000
  16 F= -.88200167E+03 E0= -.88200167E+03  d E =-.882002E+03  mag=     1.0000
  17 F= -.88200852E+03 E0= -.88200852E+03  d E =-.882009E+03  mag=     1.0000
  18 F= -.88193865E+03 E0= -.88193865E+03  d E =-.881939E+03  mag=     1.0000
  19 F= -.88201925E+03 E0= -.88201925E+03  d E =-.882019E+03  mag=     1.0000
  20 F= -.88199103E+03 E0= -.88199103E+03  d E =-.881991E+03  mag=     1.0000
  21 F= -.88202410E+03 E0= -.88202410E+03  d E =-.882024E+03  mag=     1.0000
  22 F= -.88202542E+03 E0= -.88202542E+03  d E =-.882025E+03  mag=     1.0000
  23 F= -.88203555E+03 E0= -.88203555E+03  d E =-.882036E+03  mag=     1.0000
  24 F= -.88166772E+03 E0= -.88166772E+03  d E =-.881668E+03  mag=     1.0000
  25 F= -.88203972E+03 E0= -.88203972E+03  d E =-.882040E+03  mag=     1.0000
  26 F= -.88197906E+03 E0= -.88197906E+03  d E =-.881979E+03  mag=     1.0000
  27 F= -.88204077E+03 E0= -.88204077E+03  d E =-.882041E+03  mag=     1.0000
  28 F= -.88203489E+03 E0= -.88203489E+03  d E =-.882035E+03  mag=     1.0000
  29 F= -.88205127E+03 E0= -.88205127E+03  d E =-.882051E+03  mag=     1.0000
  30 F= -.88195330E+03 E0= -.88195330E+03  d E =-.881953E+03  mag=     1.0000
  31 F= -.88206908E+03 E0= -.88206908E+03  d E =-.882069E+03  mag=     1.0000
  32 F= -.88203387E+03 E0= -.88203387E+03  d E =-.882034E+03  mag=     1.0000
  33 F= -.88207334E+03 E0= -.88207334E+03  d E =-.882073E+03  mag=     1.0000
  34 F= -.88206624E+03 E0= -.88206624E+03  d E =-.882066E+03  mag=     1.0000
  35 F= -.88207886E+03 E0= -.88207886E+03  d E =-.882079E+03  mag=     1.0000
  36 F= -.88204835E+03 E0= -.88204835E+03  d E =-.882048E+03  mag=     1.0000
  37 F= -.88208739E+03 E0= -.88208739E+03  d E =-.882087E+03  mag=     1.0000
  38 F= -.88205800E+03 E0= -.88205800E+03  d E =-.882058E+03  mag=     1.0000
  39 F= -.88208513E+03 E0= -.88208513E+03  d E =-.882085E+03  mag=     1.0000
  40 F= -.88207630E+03 E0= -.88207630E+03  d E =-.882076E+03  mag=     1.0000
  41 F= -.88208669E+03 E0= -.88208669E+03  d E =-.882087E+03  mag=     1.0000
  42 F= -.88200946E+03 E0= -.88200946E+03  d E =-.882009E+03  mag=     1.0000
  43 F= -.88209441E+03 E0= -.88209441E+03  d E =-.882094E+03  mag=     1.0000
  44 F= -.88206991E+03 E0= -.88206991E+03  d E =-.882070E+03  mag=     1.0000
  45 F= -.88209391E+03 E0= -.88209391E+03  d E =-.882094E+03  mag=     1.0000
  46 F= -.88209460E+03 E0= -.88209460E+03  d E =-.882095E+03  mag=     1.0000
  47 F= -.88203870E+03 E0= -.88203870E+03  d E =-.882039E+03  mag=     1.0000
  48 F= -.88209618E+03 E0= -.88209618E+03  d E =-.882096E+03  mag=     1.0000
  49 F= -.88206765E+03 E0= -.88206765E+03  d E =-.882068E+03  mag=     1.0000
  50 F= -.88210412E+03 E0= -.88210412E+03  d E =-.882104E+03  mag=     1.0000
  51 F= -.88209922E+03 E0= -.88209922E+03  d E =-.882099E+03  mag=     1.0000
  52 F= -.88211960E+03 E0= -.88211960E+03  d E =-.882120E+03  mag=     1.0000
  53 F= -.88213421E+03 E0= -.88213421E+03  d E =-.882134E+03  mag=     1.0000
  54 F= -.88215424E+03 E0= -.88215424E+03  d E =-.882154E+03  mag=     1.0000
  55 F= -.88219812E+03 E0= -.88219812E+03  d E =-.882198E+03  mag=     1.0000
  56 F= -.88220223E+03 E0= -.88220223E+03  d E =-.882202E+03  mag=     1.0000
  57 F= -.88221921E+03 E0= -.88221921E+03  d E =-.882219E+03  mag=     1.0000
  58 F= -.88225030E+03 E0= -.88225030E+03  d E =-.882250E+03  mag=     1.0000
  59 F= -.88226183E+03 E0= -.88226183E+03  d E =-.882262E+03  mag=     1.0000
   1 F= -.88226245E+03 E0= -.88226245E+03  d E =-.167515E-53  mag=     1.0000

       N       E                     dE             d eps       ncg     rms          rms(c)
DAV:   1    -0.882262445539E+03   -0.88226E+03   -0.20927E-05   752   0.154E-02    0.767E-03
DAV:   2    -0.882262445542E+03   -0.28376E-08   -0.36212E-06   752   0.845E-03    0.708E-03
DAV:   3    -0.882262445639E+03   -0.97003E-07   -0.13959E-06   752   0.428E-03
   1 F= -.88226245E+03 E0= -.88226245E+03  d E =-.167515E-53  mag=     1.0000

  free  energy   TOTEN  =      -882.26244564 eV
  energy  without entropy=     -882.26244564  energy(sigma->0) =     -882.26244564
```

It has 3 holes more than the nominal charges would give. It started from PET-OMat's structure, slightly shaken. In 61 steps F fell by 0.94 eV, E0 ended at −882.2624 eV, and the largest force ended at 0.181 eV/Å. The cell's moment is 1.00 μB. The relaxation and the second sampling of k took 194 min of wall time on 16 CPU cores.

Its atoms are F 1 to 66, Mg 67 to 72, Sc 73 to 78, In 79 to 84 and Sm 85 to 89. These are the relaxed atoms nearest to the defect, and any others that moved far or hold much spin, with the moments that VASP found in their spheres.

| Atom | From the defect (Å) | Offset x, y, z (Å) | Moved (Å) | Moment (μB) |
|---|---|---|---|---|
| F8 | 2.02 | −1.56 0.28 −1.25 | 0.27 | 0.00 |
| F26 | 2.10 | −1.04 0.88 1.60 | 0.26 | 0.05 |
| F10 | 2.17 | −1.62 −1.15 −0.89 | 1.52 | 0.00 |
| F3 | 2.20 | 1.30 −1.19 −1.31 | 0.28 | 0.00 |
| F4 | 2.48 | 0.69 1.21 −2.05 | 0.25 | 0.00 |
| F5 | 2.50 | −0.70 −1.48 1.89 | 0.34 | 0.51 |
| F11 | 3.04 | 1.03 2.80 0.59 | 1.12 | 0.00 |
| F9 | 3.25 | 3.02 0.72 0.95 | 1.35 | 0.00 |
| In82 | 3.62 | 2.22 0.01 −2.86 | 0.21 | 0.00 |
| Sc73 | 3.67 | −2.41 −0.05 2.76 | 0.13 | −0.01 |
| Sm87 | 3.69 | −1.12 3.19 1.48 | 0.31 | 0.00 |
| F42 | 3.77 | −3.59 −0.16 1.15 | 0.18 | 0.00 |
| F1 | 3.89 | −2.72 2.78 −0.08 | 0.21 | 0.00 |
| F34 | 3.90 | −2.32 −3.09 −0.56 | 0.96 | 0.00 |
| F41 | 4.05 | 3.76 0.18 −1.51 | 0.32 | 0.00 |
| F35 | 4.26 | −0.06 −3.11 2.91 | 0.46 | 0.36 |
| Sm85 | 4.43 | −1.83 −3.73 1.52 | 0.51 | −0.01 |
| F36 | 4.47 | −4.11 −1.08 −1.36 | 0.31 | 0.00 |
| F59 | 5.56 | 4.92 1.19 2.29 | 0.78 | 0.02 |
| F49 | 5.72 | 3.89 −0.07 −4.20 | 0.34 | 0.00 |

These pairs are much closer than any of their kind in the perfect crystal: F–F at 1.47 Å.

VASP's levels round the last filled one were these, in eV.

```
 spin component 1
 k-point     1 :       0.2300    0.2280   -0.4580
  band No.  band energies     occupation
    332      -2.2033      1.00000
    333      -2.1897      1.00000
    334      -2.1826      1.00000
    335      -2.1410      1.00000
    336      -2.0786      1.00000
    337      -1.9584      1.00000
    338       0.4848      0.00000
    339       4.1156      0.00000
    340       4.6494      0.00000
    341       4.6707      0.00000
    342       4.7780      0.00000
    343       4.7908      0.00000
 spin component 2
 k-point     1 :       0.2300    0.2280   -0.4580
  band No.  band energies     occupation
    331      -2.2011      1.00000
    332      -2.1890      1.00000
    333      -2.1759      1.00000
    334      -2.1390      1.00000
    335      -2.0734      1.00000
    336      -1.9583      1.00000
    337      -0.6910      0.00000
    338       0.4862      0.00000
    339       4.1159      0.00000
    340       4.6496      0.00000
    341       4.6713      0.00000
    342       4.7799      0.00000
```

The mean potential at the atoms differs from the perfect cell's so that +0.286 eV is added to each, and the perfect cell's highest filled level, −1.898 eV, is taken away. The shares are from VASP's projections on the atoms.

| Spin | Band | Level (eV) | Filling | Atoms spanned | Largest shares |
|---|---|---|---|---|---|
| up | 336 | 0.11 | 1.00 | 6.1 | F11 29%, F43 25%, F59 7% |
| up | 337 | 0.23 | 1.00 | 4.5 | F4 41%, F3 15%, F50 12% |
| up | 338 | 2.67 | 0.00 | 2.3 | F10 50%, F8 43%, F34 6% |
| down | 335 | 0.11 | 1.00 | 6.4 | F11 28%, F43 24%, F59 9% |
| down | 336 | 0.23 | 1.00 | 4.6 | F4 41%, F3 15%, F50 12% |
| down | 337 | 1.49 | 0.00 | 2.4 | F5 53%, F35 37%, F26 5% |
| down | 338 | 2.67 | 0.00 | 2.3 | F10 50%, F8 43%, F34 6% |

E_defect − E_perfect = −882.2624 − (−931.5438) = 49.281 eV.

With the second sampling of k the same atoms gave this.

```
   1 F= -.88223806E+03 E0= -.88223806E+03  d E =-.123044E-19  mag=     1.0000
```

There the difference is −882.2381 − (−931.5224) = 49.284 eV. The error bar is √(0.003² + 0.043²), which is rounded to 0.05 eV.

Against the pure elements, with E_F = 0, E_f = 49.281 + (−29.495) = 19.79 ± 0.05 eV. It becomes 19.79 + (−17.98) = 1.81 eV when F-rich and 19.79 + (−6.88) = 12.90 eV when F-poor.

##### Charge −1

VASP printed this energy after each step of the relaxation, in eV, and then these last iterations.

```
   1 F= -.88034201E+03 E0= -.88033991E+03  d E =-.419460E-02  mag=     2.0000
   1 F= -.88159187E+03 E0= -.88158976E+03  d E =-.881592E+03  mag=     2.0000
   2 F= -.88202640E+03 E0= -.88202307E+03  d E =-.882026E+03  mag=     2.0000
   3 F= -.88234785E+03 E0= -.88234511E+03  d E =-.882348E+03  mag=     2.0000
   4 F= -.88253421E+03 E0= -.88253125E+03  d E =-.882534E+03  mag=     2.0000
   5 F= -.88228341E+03 E0= -.88228077E+03  d E =-.882283E+03  mag=     2.0000
   6 F= -.88258688E+03 E0= -.88258419E+03  d E =-.882587E+03  mag=     2.0000
   7 F= -.88250030E+03 E0= -.88249813E+03  d E =-.882500E+03  mag=     2.0000
   8 F= -.88262473E+03 E0= -.88262305E+03  d E =-.882625E+03  mag=     2.0000
   9 F= -.88263855E+03 E0= -.88263666E+03  d E =-.882639E+03  mag=     2.0000
  10 F= -.88238677E+03 E0= -.88238431E+03  d E =-.882387E+03  mag=     2.0000
  11 F= -.88264523E+03 E0= -.88264249E+03  d E =-.882645E+03  mag=     2.0000
  12 F= -.88266977E+03 E0= -.88266664E+03  d E =-.882670E+03  mag=     2.0000
  13 F= -.88229513E+03 E0= -.88229106E+03  d E =-.882295E+03  mag=     2.0000
  14 F= -.88258819E+03 E0= -.88258383E+03  d E =-.882588E+03  mag=     2.0000
  15 F= -.88264054E+03 E0= -.88263686E+03  d E =-.882641E+03  mag=     2.0000
  16 F= -.88269672E+03 E0= -.88269301E+03  d E =-.882697E+03  mag=     2.0000
  17 F= -.88260874E+03 E0= -.88260487E+03  d E =-.882609E+03  mag=     2.0000
  18 F= -.88271434E+03 E0= -.88270983E+03  d E =-.882714E+03  mag=     2.0000
  19 F= -.88272569E+03 E0= -.88272047E+03  d E =-.882726E+03  mag=     2.0000
  20 F= -.88248185E+03 E0= -.88247681E+03  d E =-.882482E+03  mag=     2.0000
  21 F= -.88171256E+03 E0= -.88171056E+03  d E =-.881713E+03  mag=     2.0000
  22 F= -.88253785E+03 E0= -.88253500E+03  d E =-.882538E+03  mag=     2.0000
  23 F= -.88271657E+03 E0= -.88271514E+03  d E =-.882717E+03  mag=     2.0000
  24 F= -.88280340E+03 E0= -.88280308E+03  d E =-.882803E+03  mag=     2.0000
  25 F= -.88282574E+03 E0= -.88282571E+03  d E =-.882826E+03  mag=     2.0000
  26 F= -.88308492E+03 E0= -.88308492E+03  d E =-.883085E+03  mag=     2.0000
  27 F= -.88315836E+03 E0= -.88315836E+03  d E =-.883158E+03  mag=     2.0000
  28 F= -.88325417E+03 E0= -.88325417E+03  d E =-.883254E+03  mag=     2.0000
  29 F= -.88331008E+03 E0= -.88331008E+03  d E =-.883310E+03  mag=     2.0000
  30 F= -.88334979E+03 E0= -.88334979E+03  d E =-.883350E+03  mag=     2.0000
  31 F= -.88337866E+03 E0= -.88337866E+03  d E =-.883379E+03  mag=     2.0000
  32 F= -.88337337E+03 E0= -.88337337E+03  d E =-.883373E+03  mag=     2.0000
  33 F= -.88342332E+03 E0= -.88342332E+03  d E =-.883423E+03  mag=     2.0000
  34 F= -.88343864E+03 E0= -.88343864E+03  d E =-.883439E+03  mag=     2.0000
  35 F= -.88327112E+03 E0= -.88327112E+03  d E =-.883271E+03  mag=     2.0000
  36 F= -.88345138E+03 E0= -.88345138E+03  d E =-.883451E+03  mag=     2.0000
  37 F= -.88344878E+03 E0= -.88344878E+03  d E =-.883449E+03  mag=     2.0000
  38 F= -.88346910E+03 E0= -.88346910E+03  d E =-.883469E+03  mag=     2.0000
  39 F= -.88331035E+03 E0= -.88331035E+03  d E =-.883310E+03  mag=     2.0000
  40 F= -.88346823E+03 E0= -.88346823E+03  d E =-.883468E+03  mag=     2.0000
  41 F= -.88346935E+03 E0= -.88346935E+03  d E =-.883469E+03  mag=     2.0000
  42 F= -.88347859E+03 E0= -.88347859E+03  d E =-.883479E+03  mag=     2.0000
  43 F= -.88315066E+03 E0= -.88315066E+03  d E =-.883151E+03  mag=     2.0000
  44 F= -.88348584E+03 E0= -.88348584E+03  d E =-.883486E+03  mag=     2.0000
  45 F= -.88334276E+03 E0= -.88334276E+03  d E =-.883343E+03  mag=     2.0000
  46 F= -.88348806E+03 E0= -.88348806E+03  d E =-.883488E+03  mag=     2.0000
  47 F= -.88341849E+03 E0= -.88341849E+03  d E =-.883418E+03  mag=     2.0000
  48 F= -.88348939E+03 E0= -.88348939E+03  d E =-.883489E+03  mag=     2.0000
  49 F= -.88345934E+03 E0= -.88345934E+03  d E =-.883459E+03  mag=     2.0000
  50 F= -.88349757E+03 E0= -.88349757E+03  d E =-.883498E+03  mag=     2.0000
  51 F= -.88348209E+03 E0= -.88348209E+03  d E =-.883482E+03  mag=     2.0000
  52 F= -.88350445E+03 E0= -.88350445E+03  d E =-.883504E+03  mag=     2.0000
  53 F= -.88350482E+03 E0= -.88350482E+03  d E =-.883505E+03  mag=     2.0000
  54 F= -.88351126E+03 E0= -.88351126E+03  d E =-.883511E+03  mag=     2.0000
  55 F= -.88316470E+03 E0= -.88316470E+03  d E =-.883165E+03  mag=     2.0000
  56 F= -.88351043E+03 E0= -.88351043E+03  d E =-.883510E+03  mag=     2.0000
  57 F= -.88351286E+03 E0= -.88351286E+03  d E =-.883513E+03  mag=     2.0000
  58 F= -.88351478E+03 E0= -.88351478E+03  d E =-.883515E+03  mag=     2.0000
  59 F= -.88352311E+03 E0= -.88352311E+03  d E =-.883523E+03  mag=     2.0000
   1 F= -.88352352E+03 E0= -.88352352E+03  d E =-.453489E-61  mag=     2.0000

       N       E                     dE             d eps       ncg     rms          rms(c)
DAV:   1    -0.883523516125E+03   -0.88352E+03   -0.83289E-06   752   0.962E-03    0.730E-03
DAV:   2    -0.883523516713E+03   -0.58813E-06   -0.16030E-06   728   0.590E-03    0.668E-03
DAV:   3    -0.883523516753E+03   -0.39508E-07   -0.65252E-07   728   0.295E-03
   1 F= -.88352352E+03 E0= -.88352352E+03  d E =-.453489E-61  mag=     2.0000

  free  energy   TOTEN  =      -883.52351675 eV
  energy  without entropy=     -883.52351675  energy(sigma->0) =     -883.52351675
```

It has 2 holes more than the nominal charges would give. It started from the perfect crystal's positions, with the bonds round one or two ions bent to hold the extra charge, slightly shaken. In 61 steps F fell by 3.18 eV, E0 ended at −883.5235 eV, and the largest force ended at 0.140 eV/Å. The cell's moment is 2.00 μB. The relaxation and the second sampling of k took 194 min of wall time on 16 CPU cores.

Its atoms are F 1 to 66, Mg 67 to 72, Sc 73 to 78, In 79 to 84 and Sm 85 to 89. These are the relaxed atoms nearest to the defect, and any others that moved far or hold much spin, with the moments that VASP found in their spheres.

| Atom | From the defect (Å) | Offset x, y, z (Å) | Moved (Å) | Moment (μB) |
|---|---|---|---|---|
| F8 | 2.03 | −1.35 0.47 −1.44 | 0.52 | 0.54 |
| F3 | 2.16 | 1.27 −1.09 −1.36 | 0.35 | 0.04 |
| F26 | 2.18 | −1.07 1.05 1.58 | 0.18 | 0.00 |
| F10 | 2.47 | −0.93 −2.08 −0.95 | 0.63 | 0.61 |
| F5 | 2.49 | −1.08 −1.34 1.80 | 0.27 | 0.00 |
| F4 | 2.56 | 0.34 1.21 −2.23 | 0.55 | 0.36 |
| F11 | 2.92 | 0.81 2.77 0.45 | 0.88 | 0.01 |
| F9 | 3.04 | 2.91 0.02 0.88 | 1.07 | 0.00 |
| Sc73 | 3.59 | −2.37 −0.03 2.70 | 0.20 | 0.00 |
| In82 | 3.62 | 2.22 0.00 −2.87 | 0.21 | 0.00 |
| Sm87 | 3.79 | −1.21 3.26 1.50 | 0.20 | 0.00 |
| F42 | 3.87 | −3.68 0.04 1.19 | 0.14 | 0.00 |
| Sm86 | 3.90 | 1.07 −3.33 −1.71 | 0.12 | −0.01 |
| Sm88 | 3.99 | 1.11 3.44 −1.68 | 0.16 | 0.00 |
| F41 | 4.05 | 3.72 0.42 −1.55 | 0.31 | 0.00 |
| F34 | 4.18 | −2.40 −3.38 −0.50 | 0.70 | 0.27 |
| F2 | 4.56 | 0.00 3.10 3.35 | 0.37 | 0.00 |
| F59 | 5.31 | 4.73 1.13 2.14 | 0.54 | 0.00 |
| F49 | 5.70 | 3.86 −0.02 −4.19 | 0.37 | 0.00 |

VASP's levels round the last filled one were these, in eV.

```
 spin component 1
 k-point     1 :       0.2300    0.2280   -0.4580
  band No.  band energies     occupation
    333      -2.1584      1.00000
    334      -2.1034      1.00000
    335      -1.9947      1.00000
    336      -1.9334      1.00000
    337      -1.8694      1.00000
    338      -1.6489      1.00000
    339       4.0256      0.00000
    340       4.5535      0.00000
    341       4.6336      0.00000
    342       4.8521      0.00000
    343       4.8621      0.00000
    344       4.8871      0.00000
 spin component 2
 k-point     1 :       0.2300    0.2280   -0.4580
  band No.  band energies     occupation
    331      -2.1531      1.00000
    332      -2.0916      1.00000
    333      -1.9937      1.00000
    334      -1.9286      1.00000
    335      -1.8668      1.00000
    336      -1.6460      1.00000
    337      -0.6022      0.00000
    338      -0.2007      0.00000
    339       4.0540      0.00000
    340       4.5771      0.00000
    341       4.6448      0.00000
    342       4.8523      0.00000
```

The mean potential at the atoms differs from the perfect cell's so that +0.247 eV is added to each, and the perfect cell's highest filled level, −1.898 eV, is taken away. The shares are from VASP's projections on the atoms.

| Spin | Band | Level (eV) | Filling | Atoms spanned | Largest shares |
|---|---|---|---|---|---|
| up | 335 | 0.15 | 1.00 | 3 | F2 57%, F56 6%, F26 5% |
| up | 336 | 0.21 | 1.00 | 6 | F35 32%, F26 14%, F5 13% |
| up | 337 | 0.28 | 1.00 | 3.5 | F2 45%, F26 28%, F38 6% |
| up | 338 | 0.50 | 1.00 | 4.6 | F26 37%, F5 23%, F35 13% |
| up | 339 | 6.17 | 0.00 | 9.8 | In79 22%, In80 14%, In83 14% |
| down | 333 | 0.15 | 1.00 | 3.1 | F2 56%, F56 5%, F26 5% |
| down | 334 | 0.22 | 1.00 | 6.2 | F35 31%, F26 15%, F5 13% |
| down | 335 | 0.28 | 1.00 | 3.5 | F2 44%, F26 28%, F38 6% |
| down | 336 | 0.50 | 1.00 | 4.5 | F26 37%, F5 23%, F35 13% |
| down | 337 | 1.54 | 0.00 | 2.3 | F8 55%, F4 37%, F50 3% |
| down | 338 | 1.94 | 0.00 | 2.1 | F10 63%, F34 28%, F3 4% |
| down | 339 | 6.20 | 0.00 | 10.2 | In79 20%, In80 15%, In83 14% |

VASP's potentials at the atoms were these, in eV.

```
       1 -81.7718       2 -81.2560       3 -82.1733       4 -83.1802       5 -81.6775
       6 -82.1270       7 -82.3848       8 -83.3572       9 -81.7282      10 -83.3000
      11 -81.6937      12 -82.2521      13 -81.7247      14 -82.9196      15 -82.9623
      16 -82.6321      17 -82.5416      18 -82.5796      19 -82.3950      20 -82.7173
      21 -82.7783      22 -82.8270      23 -82.2427      24 -82.7579      25 -82.7685
      26 -81.3775      27 -82.8405      28 -82.8180      29 -82.4208      30 -82.3072
      31 -82.1263      32 -82.7875      33 -81.9745      34 -82.9449      35 -81.4969
      36 -82.8133      37 -82.7129      38 -82.1148      39 -82.4226      40 -82.1365
      41 -82.0953      42 -81.9440      43 -82.1220      44 -82.3370      45 -82.3734
      46 -81.7912      47 -82.9055      48 -82.9184      49 -82.2412      50 -82.7759
      51 -82.5761      52 -82.0722      53 -82.5526      54 -82.8465      55 -82.7960
      56 -82.1516      57 -82.7833      58 -82.8150      59 -82.2634      60 -82.7294
      61 -82.8128      62 -82.3648      63 -82.6142      64 -82.3071      65 -82.7241
      66 -82.5482      67 -41.7746      68 -41.4324      69 -41.8442      70 -41.6622
      71 -41.4166      72 -41.8302      73 -53.6133      74 -54.2714      75 -54.2154
      76 -53.9324      77 -54.3107      78 -54.1628      79-105.2460      80-105.1113
      81-105.0609      82-104.9389      83-105.0450      84-105.0426      85 -40.1899
      86 -40.2778      87 -39.8381      88 -40.4278      89 -40.2363
```

The point-charge model gives +0.179 eV for the images. Beyond 4.31 Å the 68 far atoms' potentials differ from the model's by +0.176 V, with a scatter of 0.153 V. So E_corr = 0.179 − (−1)(0.176) = +0.355 eV.

E_defect − E_perfect = −883.5235 − (−931.5438) = 48.020 eV.

With the second sampling of k the same atoms gave this.

```
   1 F= -.88350607E+03 E0= -.88350607E+03  d E =-.224505E-40  mag=     2.0000
```

There the difference is −883.5061 − (−931.5224) = 48.016 eV. The error bar is √(0.004² + 0.153² + 0.011²), which is rounded to 0.16 eV.

Against the pure elements, with E_F = 0, E_f = 48.020 + (0.355) + (−29.495) + (−1)(−3.012) = 21.89 ± 0.16 eV. It becomes 21.89 + (−17.98) = 3.92 eV when F-rich and 21.89 + (−6.88) = 15.01 eV when F-poor.

##### Charge −2

VASP printed this energy after each step of the relaxation, in eV, and then these last iterations.

```
   1 F= -.88104545E+03 E0= -.88104377E+03  d E =-.335692E-02  mag=     1.0000
   1 F= -.88307494E+03 E0= -.88307438E+03  d E =-.883075E+03  mag=     0.9996
   2 F= -.88394920E+03 E0= -.88394919E+03  d E =-.883949E+03  mag=     1.0000
   3 F= -.88406508E+03 E0= -.88406507E+03  d E =-.884065E+03  mag=     1.0000
   4 F= -.88416726E+03 E0= -.88416726E+03  d E =-.884167E+03  mag=     1.0000
   5 F= -.88421719E+03 E0= -.88421719E+03  d E =-.884217E+03  mag=     1.0000
   6 F= -.88427066E+03 E0= -.88427066E+03  d E =-.884271E+03  mag=     1.0000
   7 F= -.88428896E+03 E0= -.88428896E+03  d E =-.884289E+03  mag=     1.0000
   8 F= -.88406557E+03 E0= -.88406557E+03  d E =-.884066E+03  mag=     1.0000
   9 F= -.88430879E+03 E0= -.88430879E+03  d E =-.884309E+03  mag=     1.0000
  10 F= -.88427996E+03 E0= -.88427996E+03  d E =-.884280E+03  mag=     1.0000
  11 F= -.88433566E+03 E0= -.88433566E+03  d E =-.884336E+03  mag=     1.0000
  12 F= -.88436340E+03 E0= -.88436340E+03  d E =-.884363E+03  mag=     1.0000
  13 F= -.88440541E+03 E0= -.88440541E+03  d E =-.884405E+03  mag=     1.0000
  14 F= -.88427580E+03 E0= -.88427580E+03  d E =-.884276E+03  mag=     1.0000
  15 F= -.88445052E+03 E0= -.88445052E+03  d E =-.884451E+03  mag=     1.0000
  16 F= -.88447342E+03 E0= -.88447342E+03  d E =-.884473E+03  mag=     1.0000
  17 F= -.88450308E+03 E0= -.88450308E+03  d E =-.884503E+03  mag=     1.0000
  18 F= -.88451512E+03 E0= -.88451512E+03  d E =-.884515E+03  mag=     1.0000
  19 F= -.88421667E+03 E0= -.88421667E+03  d E =-.884217E+03  mag=     1.0000
  20 F= -.88452392E+03 E0= -.88452392E+03  d E =-.884524E+03  mag=     1.0000
  21 F= -.88448115E+03 E0= -.88448115E+03  d E =-.884481E+03  mag=     1.0000
  22 F= -.88453259E+03 E0= -.88453259E+03  d E =-.884533E+03  mag=     1.0000
  23 F= -.88453872E+03 E0= -.88453872E+03  d E =-.884539E+03  mag=     1.0000
  24 F= -.88380159E+03 E0= -.88380159E+03  d E =-.883802E+03  mag=     1.0000
  25 F= -.88453435E+03 E0= -.88453435E+03  d E =-.884534E+03  mag=     1.0000
  26 F= -.88440180E+03 E0= -.88440180E+03  d E =-.884402E+03  mag=     1.0000
  27 F= -.88452994E+03 E0= -.88452994E+03  d E =-.884530E+03  mag=     1.0000
  28 F= -.88453789E+03 E0= -.88453789E+03  d E =-.884538E+03  mag=     1.0000
  29 F= -.88412273E+03 E0= -.88412273E+03  d E =-.884123E+03  mag=     1.0000
  30 F= -.88453578E+03 E0= -.88453578E+03  d E =-.884536E+03  mag=     1.0000
   1 F= -.88453704E+03 E0= -.88453704E+03  d E =-.120065E-25  mag=     1.0000

       N       E                     dE             d eps       ncg     rms          rms(c)
DAV:   1    -0.884537036632E+03   -0.88454E+03   -0.38644E-05   800   0.243E-02    0.143E-02
DAV:   2    -0.884537036365E+03    0.26688E-06   -0.85858E-06   752   0.120E-02    0.112E-02
DAV:   3    -0.884537036748E+03   -0.38311E-06   -0.36635E-06   752   0.760E-03
   1 F= -.88453704E+03 E0= -.88453704E+03  d E =-.120065E-25  mag=     1.0000

  free  energy   TOTEN  =      -884.53703675 eV
  energy  without entropy=     -884.53703675  energy(sigma->0) =     -884.53703675
```

It has 1 hole more than the nominal charges would give. It started from the perfect crystal's positions, with the bonds round one or two ions bent to hold the extra charge, slightly shaken. In 32 steps F fell by 3.49 eV, E0 ended at −884.5370 eV, and the largest force ended at 0.406 eV/Å. The cell's moment is 1.00 μB. The relaxation and the second sampling of k took 94 min of wall time on 16 CPU cores.

Its atoms are F 1 to 66, Mg 67 to 72, Sc 73 to 78, In 79 to 84 and Sm 85 to 89. These are the relaxed atoms nearest to the defect, and any others that moved far or hold much spin, with the moments that VASP found in their spheres.

| Atom | From the defect (Å) | Offset x, y, z (Å) | Moved (Å) | Moment (μB) |
|---|---|---|---|---|
| F8 | 1.99 | −1.29 0.31 −1.49 | 0.57 | 0.53 |
| F26 | 2.17 | −1.23 1.03 1.47 | 0.32 | 0.00 |
| F3 | 2.18 | 1.36 −1.00 −1.38 | 0.33 | 0.00 |
| F10 | 2.27 | −0.57 −2.18 −0.25 | 0.19 | 0.01 |
| F4 | 2.63 | 0.31 1.21 −2.32 | 0.60 | 0.36 |
| F11 | 2.71 | 0.56 2.62 0.41 | 0.61 | 0.00 |
| F5 | 2.75 | −0.90 −1.28 2.27 | 0.39 | 0.00 |
| F9 | 3.01 | 2.88 −0.17 0.84 | 1.07 | 0.00 |
| Sc73 | 3.62 | −2.38 −0.01 2.73 | 0.16 | 0.00 |
| In82 | 3.67 | 2.24 0.01 −2.90 | 0.18 | 0.00 |
| Sm86 | 3.69 | 0.94 −3.21 −1.57 | 0.32 | 0.00 |
| Sm87 | 3.82 | −1.28 3.26 1.51 | 0.15 | 0.00 |
| F42 | 3.89 | −3.69 −0.01 1.23 | 0.15 | 0.00 |
| Sm88 | 3.92 | 1.12 3.39 −1.61 | 0.17 | 0.00 |
| F41 | 4.15 | 3.80 0.37 −1.61 | 0.38 | 0.00 |
| F34 | 4.19 | 2.96 2.94 −0.40 | 0.37 | 0.00 |
| F2 | 4.53 | −0.02 3.06 3.34 | 0.41 | 0.00 |
| F59 | 5.20 | 4.64 1.13 2.06 | 0.42 | 0.00 |
| F38 | 5.38 | 4.81 −1.33 2.01 | 0.32 | 0.00 |
| F49 | 5.74 | 3.87 −0.04 −4.23 | 0.37 | 0.00 |

VASP's levels round the last filled one were these, in eV.

```
 spin component 1
 k-point     1 :       0.2300    0.2280   -0.4580
  band No.  band energies     occupation
    333      -1.8155      1.00000
    334      -1.7682      1.00000
    335      -1.7076      1.00000
    336      -1.6345      1.00000
    337      -1.4041      1.00000
    338      -1.2555      1.00000
    339       3.9910      0.00000
    340       4.4099      0.00000
    341       4.5442      0.00000
    342       4.6105      0.00000
    343       4.6394      0.00000
    344       4.6813      0.00000
 spin component 2
 k-point     1 :       0.2300    0.2280   -0.4580
  band No.  band energies     occupation
    332      -1.8086      1.00000
    333      -1.7656      1.00000
    334      -1.7028      1.00000
    335      -1.6151      1.00000
    336      -1.4027      1.00000
    337      -1.2489      1.00000
    338      -0.4190      0.00000
    339       4.0064      0.00000
    340       4.4168      0.00000
    341       4.5533      0.00000
    342       4.6135      0.00000
    343       4.6407      0.00000
```

The mean potential at the atoms differs from the perfect cell's so that +0.217 eV is added to each, and the perfect cell's highest filled level, −1.898 eV, is taken away. The shares are from VASP's projections on the atoms.

| Spin | Band | Level (eV) | Filling | Atoms spanned | Largest shares |
|---|---|---|---|---|---|
| up | 333 | 0.30 | 1.00 | 10.3 | F26 18%, F2 13%, F10 12% |
| up | 334 | 0.35 | 1.00 | 11.7 | F5 18%, F35 12%, F11 10% |
| up | 335 | 0.41 | 1.00 | 9.2 | F26 22%, F11 18%, F10 8% |
| up | 336 | 0.48 | 1.00 | 5 | F10 40%, F34 12%, F44 10% |
| up | 337 | 0.71 | 1.00 | 5.1 | F5 29%, F35 25%, F26 22% |
| up | 338 | 0.86 | 1.00 | 2.9 | F10 54%, F34 21%, F5 5% |
| up | 339 | 6.11 | 0.00 | 11.4 | In80 17%, In83 17%, In79 15% |
| down | 332 | 0.31 | 1.00 | 10.8 | F26 17%, F2 12%, F10 11% |
| down | 333 | 0.35 | 1.00 | 11.9 | F5 18%, F35 12%, F11 10% |
| down | 334 | 0.41 | 1.00 | 8.7 | F26 24%, F11 18%, F35 8% |
| down | 335 | 0.50 | 1.00 | 4.3 | F10 45%, F34 12%, F44 10% |
| down | 336 | 0.71 | 1.00 | 5.1 | F5 29%, F35 25%, F26 22% |
| down | 337 | 0.87 | 1.00 | 2.8 | F10 55%, F34 21%, F3 5% |
| down | 338 | 1.70 | 0.00 | 2.3 | F8 55%, F4 37% |
| down | 339 | 6.12 | 0.00 | 11.6 | In80 17%, In83 17%, In79 13% |

VASP's potentials at the atoms were these, in eV.

```
       1 -81.7016       2 -81.2744       3 -81.7466       4 -82.9314       5 -81.4402
       6 -81.9897       7 -82.5002       8 -83.1484       9 -81.5234      10 -80.9062
      11 -81.3756      12 -82.3300      13 -81.7359      14 -83.1734      15 -83.2501
      16 -82.6203      17 -82.0892      18 -82.4446      19 -82.6449      20 -82.7962
      21 -83.0001      22 -83.0061      23 -82.4199      24 -82.9968      25 -83.0242
      26 -81.2666      27 -83.0995      28 -83.0727      29 -82.6902      30 -82.2921
      31 -82.3958      32 -82.9380      33 -82.0218      34 -81.3295      35 -81.1947
      36 -82.6254      37 -82.3073      38 -81.8516      39 -82.3282      40 -82.3277
      41 -81.8013      42 -81.7479      43 -81.9410      44 -82.0735      45 -82.5615
      46 -81.4671      47 -83.1745      48 -83.2370      49 -82.4096      50 -82.7067
      51 -82.2443      52 -82.3643      53 -82.5987      54 -82.9988      55 -82.9679
      56 -82.3754      57 -83.0787      58 -82.9644      59 -82.0427      60 -83.0424
      61 -83.0798      62 -82.5374      63 -82.5256      64 -82.5912      65 -82.9777
      66 -82.1252      67 -41.8936      68 -41.4205      69 -42.1468      70 -41.6426
      71 -41.5557      72 -42.1456      73 -53.4218      74 -54.5128      75 -54.3664
      76 -53.8218      77 -54.5610      78 -54.3645      79-105.0911      80-105.3143
      81-105.3561      82-104.7520      83-105.2610      84-105.2992      85 -39.7463
      86 -39.9230      87 -39.6611      88 -40.1313      89 -39.9153
```

The point-charge model gives +0.715 eV for the images. Beyond 4.31 Å the 68 far atoms' potentials differ from the model's by +0.160 V, with a scatter of 0.177 V. So E_corr = 0.715 − (−2)(0.160) = +1.036 eV.

E_defect − E_perfect = −884.5370 − (−931.5438) = 47.007 eV.

With the second sampling of k the same atoms gave this.

```
   1 F= -.88451870E+03 E0= -.88451870E+03  d E =-.403789E-11  mag=     1.0000
```

There the difference is −884.5187 − (−931.5224) = 47.004 eV. The error bar is √(0.003² + 0.355² + 0.008²), which is rounded to 0.36 eV.

Against the pure elements, with E_F = 0, E_f = 47.007 + (1.036) + (−29.495) + (−2)(−3.012) = 24.57 ± 0.36 eV. It becomes 24.57 + (−17.98) = 6.60 eV when F-rich and 24.57 + (−6.88) = 17.69 eV when F-poor.

##### Charge −3

VASP printed this energy after each step of the relaxation, in eV, and then these last iterations.

```
   1 F= -.88109306E+03 E0= -.88109306E+03  d E =-.808054E-65
   1 F= -.88430737E+03 E0= -.88430737E+03  d E =-.884307E+03
   2 F= -.88503156E+03 E0= -.88503156E+03  d E =-.885032E+03
   3 F= -.88519214E+03 E0= -.88519214E+03  d E =-.885192E+03
   4 F= -.88527179E+03 E0= -.88527179E+03  d E =-.885272E+03
   5 F= -.88530242E+03 E0= -.88530242E+03  d E =-.885302E+03
   6 F= -.88532831E+03 E0= -.88532831E+03  d E =-.885328E+03
   7 F= -.88534975E+03 E0= -.88534975E+03  d E =-.885350E+03
   8 F= -.88536390E+03 E0= -.88536390E+03  d E =-.885364E+03
   9 F= -.88540026E+03 E0= -.88540026E+03  d E =-.885400E+03
  10 F= -.88546342E+03 E0= -.88546342E+03  d E =-.885463E+03
  11 F= -.88551908E+03 E0= -.88551908E+03  d E =-.885519E+03
  12 F= -.88554244E+03 E0= -.88554244E+03  d E =-.885542E+03
  13 F= -.88555748E+03 E0= -.88555748E+03  d E =-.885557E+03
  14 F= -.88556060E+03 E0= -.88556060E+03  d E =-.885561E+03
  15 F= -.88556606E+03 E0= -.88556606E+03  d E =-.885566E+03
  16 F= -.88556961E+03 E0= -.88556961E+03  d E =-.885570E+03
  17 F= -.88557159E+03 E0= -.88557159E+03  d E =-.885572E+03
  18 F= -.88557335E+03 E0= -.88557335E+03  d E =-.885573E+03
   1 F= -.88557516E+03 E0= -.88557516E+03  d E =-.875005E-31

       N       E                     dE             d eps       ncg     rms          rms(c)
...
DAV:   5    -0.885578331938E+03   -0.28570E-02   -0.38655E-02   904   0.494E-01    0.322E-01
DAV:   6    -0.885576243057E+03    0.20889E-02   -0.10399E-02   960   0.292E-01    0.142E-01
DAV:   7    -0.885576063969E+03    0.17909E-03   -0.48660E-03  1016   0.227E-01    0.189E-01
DAV:   8    -0.885574993297E+03    0.10707E-02   -0.23377E-03   840   0.314E-01    0.834E-02
DAV:   9    -0.885575233387E+03   -0.24009E-03   -0.53552E-03   888   0.199E-01    0.126E-01
DAV:  10    -0.885575158971E+03    0.74416E-04   -0.29593E-04   424   0.692E-02
   1 F= -.88557516E+03 E0= -.88557516E+03  d E =-.875005E-31

  free  energy   TOTEN  =      -885.57515897 eV
  energy  without entropy=     -885.57515897  energy(sigma->0) =     -885.57515897
```

At this charge every ion could keep its nominal one. It started from the perfect crystal's positions, slightly shaken. In 20 steps F fell by 4.48 eV, E0 ended at −885.5752 eV, and the largest force ended at 0.036 eV/Å. Its electrons are even in number, and this run had no unpaired spins. The relaxation and the second sampling of k took 30 min of wall time on 16 CPU cores.

Its atoms are F 1 to 66, Mg 67 to 72, Sc 73 to 78, In 79 to 84 and Sm 85 to 89. These are the relaxed atoms nearest to the defect, and any others that moved far.

| Atom | From the defect (Å) | Offset x, y, z (Å) | Moved (Å) |
|---|---|---|---|
| F26 | 2.18 | −1.12 1.02 1.56 | 0.20 |
| F10 | 2.28 | −0.40 −2.24 −0.18 | 0.35 |
| F8 | 2.32 | −1.92 0.45 −1.22 | 0.15 |
| F3 | 2.41 | 1.59 −1.19 −1.37 | 0.12 |
| F4 | 2.55 | 0.64 1.15 −2.19 | 0.27 |
| F5 | 2.79 | −0.91 −1.32 2.28 | 0.44 |
| F11 | 2.86 | 0.69 2.73 0.52 | 0.81 |
| F9 | 2.98 | 2.85 −0.16 0.87 | 1.02 |
| Sc73 | 3.60 | −2.38 −0.04 2.70 | 0.18 |
| In82 | 3.68 | 2.25 0.02 −2.91 | 0.18 |
| Sm87 | 3.78 | −1.25 3.23 1.51 | 0.20 |
| Sm86 | 3.81 | 0.99 −3.32 −1.59 | 0.23 |
| Sm88 | 3.83 | 1.12 3.27 −1.65 | 0.15 |
| F42 | 3.91 | −3.71 −0.03 1.23 | 0.18 |
| F41 | 4.08 | 3.75 0.40 −1.57 | 0.30 |
| F1 | 4.28 | −2.98 3.08 0.14 | 0.40 |
| F34 | 4.31 | 3.01 3.05 −0.47 | 0.44 |
| F2 | 4.61 | −0.06 3.08 3.42 | 0.50 |
| F59 | 5.21 | 4.65 1.10 2.08 | 0.46 |
| F38 | 5.37 | 4.79 −1.35 2.02 | 0.33 |

VASP's levels round the last filled one were these, in eV.

```
 k-point     1 :       0.2300    0.2280   -0.4580
  band No.  band energies     occupation
    333      -1.4976      2.00000
    334      -1.4502      2.00000
    335      -1.3176      2.00000
    336      -1.1230      2.00000
    337      -0.7007      2.00000
    338      -0.6092      2.00000
    339       3.9732      0.00000
    340       4.3029      0.00000
    341       4.4257      0.00000
    342       4.4542      0.00000
    343       4.4708      0.00000
    344       4.5009      0.00000
```

The mean potential at the atoms differs from the perfect cell's so that +0.199 eV is added to each, and the perfect cell's highest filled level, −1.898 eV, is taken away. The shares are from VASP's projections on the atoms.

| Band | Level (eV) | Filling | Atoms spanned | Largest shares |
|---|---|---|---|---|
| 333 | 0.60 | 1.00 | 3.7 | F10 50%, F34 9%, F44 8% |
| 334 | 0.65 | 1.00 | 6.8 | F5 28%, F35 17%, F26 15% |
| 335 | 0.78 | 1.00 | 2.7 | F8 60%, In79 12%, F37 4% |
| 336 | 0.97 | 1.00 | 2.9 | F10 55%, F34 14%, F3 13% |
| 337 | 1.40 | 1.00 | 1.2 | F8 89%, F10 3% |
| 338 | 1.49 | 1.00 | 1.2 | F8 90%, F4 3% |
| 339 | 6.07 | 0.00 | 13.9 | In83 14%, In80 14%, In81 13% |

VASP's potentials at the atoms were these, in eV.

```
       1 -81.5003       2 -81.3757       3 -81.2750       4 -81.4928       5 -81.5082
       6 -82.0268       7 -82.6930       8 -79.9931       9 -81.6095      10 -80.7285
      11 -81.2953      12 -82.5493      13 -81.5676      14 -83.3467      15 -83.3301
      16 -82.4766      17 -81.8701      18 -82.1915      19 -82.7715      20 -82.6639
      21 -83.1875      22 -83.1779      23 -82.6390      24 -83.2093      25 -83.2645
      26 -81.4019      27 -83.3419      28 -83.3397      29 -82.8898      30 -82.4700
      31 -82.5431      32 -83.1608      33 -82.0887      34 -81.2953      35 -81.2837
      36 -82.2238      37 -81.8337      38 -82.0315      39 -82.3907      40 -82.5194
      41 -81.6283      42 -81.7243      43 -81.6884      44 -81.9743      45 -82.6687
      46 -81.4236      47 -83.3366      48 -83.3650      49 -82.3207      50 -82.0359
      51 -81.8991      52 -82.5317      53 -82.4960      54 -83.1379      55 -83.1033
      56 -82.5687      57 -83.2241      58 -83.2294      59 -82.0089      60 -83.2629
      61 -83.3302      62 -82.7486      63 -82.8665      64 -82.7298      65 -83.2229
      66 -82.2472      67 -41.6991      68 -41.5896      69 -42.3828      70 -41.5606
      71 -41.7521      72 -42.3993      73 -53.5158      74 -54.6728      75 -54.5875
      76 -53.8720      77 -54.7142      78 -54.5804      79-104.2798      80-105.4243
      81-105.6147      82-104.3165      83-105.3775      84-105.5688      85 -39.8156
      86 -39.7610      87 -39.5991      88 -39.8567      89 -39.8512
```

The point-charge model gives +1.609 eV for the images. Beyond 4.31 Å the 70 far atoms' potentials differ from the model's by +0.138 V, with a scatter of 0.195 V. So E_corr = 1.609 − (−3)(0.138) = +2.023 eV.

E_defect − E_perfect = −885.5752 − (−931.5438) = 45.969 eV.

With the second sampling of k the same atoms gave this.

```
   1 F= -.88555303E+03 E0= -.88555303E+03  d E =-.149177E-47
```

There the difference is −885.5530 − (−931.5224) = 45.969 eV. The error bar is √(0.001² + 0.586² + 0.001²), which is rounded to 0.59 eV.

Against the pure elements, with E_F = 0, E_f = 45.969 + (2.023) + (−29.495) + (−3)(−3.012) = 27.53 ± 0.59 eV. It becomes 27.53 + (−17.98) = 9.56 eV when F-rich and 27.53 + (−6.88) = 20.65 eV when F-poor.

##### Its transition levels

Its lowest states cross where E_F = (19.79 − (19.39))/1 = 0.40 eV, from +1 to 0, E_F = (21.89 − (19.79))/1 = 2.11 eV, from 0 to −1, E_F = (24.57 − (21.89))/1 = 2.68 eV, from −1 to −2 and E_F = (27.53 − (24.57))/1 = 2.96 eV, from −2 to −3.

#### The Sm interstitial, from void 3

##### Charge +3

VASP printed this energy after each step of the relaxation, in eV, and then these last iterations.

```
   1 F= -.96513949E+03 E0= -.96513129E+03  d E =-.163930E-01
   1 F= -.96760733E+03 E0= -.96760552E+03  d E =-.967607E+03
   2 F= -.96902817E+03 E0= -.96902817E+03  d E =-.969028E+03
   3 F= -.96989632E+03 E0= -.96989632E+03  d E =-.969896E+03
   4 F= -.97023350E+03 E0= -.97023350E+03  d E =-.970233E+03
   5 F= -.97045602E+03 E0= -.97045602E+03  d E =-.970456E+03
   6 F= -.97038361E+03 E0= -.97038361E+03  d E =-.970384E+03
   7 F= -.97067084E+03 E0= -.97067084E+03  d E =-.970671E+03
   8 F= -.97066926E+03 E0= -.97066926E+03  d E =-.970669E+03
   9 F= -.97077530E+03 E0= -.97077530E+03  d E =-.970775E+03
  10 F= -.97083561E+03 E0= -.97083561E+03  d E =-.970836E+03
  11 F= -.97099929E+03 E0= -.97099929E+03  d E =-.970999E+03
  12 F= -.97098700E+03 E0= -.97098700E+03  d E =-.970987E+03
  13 F= -.97117061E+03 E0= -.97117061E+03  d E =-.971171E+03
  14 F= -.97130426E+03 E0= -.97130426E+03  d E =-.971304E+03
  15 F= -.97146857E+03 E0= -.97146857E+03  d E =-.971469E+03
  16 F= -.97157014E+03 E0= -.97157014E+03  d E =-.971570E+03
  17 F= -.97168596E+03 E0= -.97168596E+03  d E =-.971686E+03
  18 F= -.97170426E+03 E0= -.97170426E+03  d E =-.971704E+03
  19 F= -.97178793E+03 E0= -.97178793E+03  d E =-.971788E+03
  20 F= -.97181671E+03 E0= -.97181671E+03  d E =-.971817E+03
  21 F= -.97185334E+03 E0= -.97185334E+03  d E =-.971853E+03
  22 F= -.97186593E+03 E0= -.97186593E+03  d E =-.971866E+03
  23 F= -.97192488E+03 E0= -.97192488E+03  d E =-.971925E+03
  24 F= -.97196613E+03 E0= -.97196613E+03  d E =-.971966E+03
  25 F= -.97203215E+03 E0= -.97203215E+03  d E =-.972032E+03
  26 F= -.97208963E+03 E0= -.97208963E+03  d E =-.972090E+03
  27 F= -.97215261E+03 E0= -.97215261E+03  d E =-.972153E+03
  28 F= -.97221205E+03 E0= -.97221205E+03  d E =-.972212E+03
  29 F= -.97223503E+03 E0= -.97223503E+03  d E =-.972235E+03
  30 F= -.97232404E+03 E0= -.97232404E+03  d E =-.972324E+03
  31 F= -.97242227E+03 E0= -.97242227E+03  d E =-.972422E+03
  32 F= -.97252842E+03 E0= -.97252842E+03  d E =-.972528E+03
  33 F= -.97261973E+03 E0= -.97261973E+03  d E =-.972620E+03
  34 F= -.97261290E+03 E0= -.97261290E+03  d E =-.972613E+03
  35 F= -.97269168E+03 E0= -.97269168E+03  d E =-.972692E+03
  36 F= -.97275250E+03 E0= -.97275250E+03  d E =-.972752E+03
  37 F= -.97280589E+03 E0= -.97280589E+03  d E =-.972806E+03
  38 F= -.97283983E+03 E0= -.97283983E+03  d E =-.972840E+03
  39 F= -.97285712E+03 E0= -.97285712E+03  d E =-.972857E+03
  40 F= -.97288568E+03 E0= -.97288568E+03  d E =-.972886E+03
  41 F= -.97289816E+03 E0= -.97289816E+03  d E =-.972898E+03
  42 F= -.97273741E+03 E0= -.97273741E+03  d E =-.972737E+03
  43 F= -.97290599E+03 E0= -.97290599E+03  d E =-.972906E+03
  44 F= -.97290294E+03 E0= -.97290294E+03  d E =-.972903E+03
  45 F= -.97291092E+03 E0= -.97291092E+03  d E =-.972911E+03
  46 F= -.97247495E+03 E0= -.97247495E+03  d E =-.972475E+03
  47 F= -.97291103E+03 E0= -.97291103E+03  d E =-.972911E+03
  48 F= -.97290575E+03 E0= -.97290575E+03  d E =-.972906E+03
  49 F= -.97290008E+03 E0= -.97290008E+03  d E =-.972900E+03
  50 F= -.97291239E+03 E0= -.97291239E+03  d E =-.972912E+03
  51 F= -.97263366E+03 E0= -.97263366E+03  d E =-.972634E+03
  52 F= -.97291847E+03 E0= -.97291847E+03  d E =-.972918E+03
  53 F= -.97281499E+03 E0= -.97281499E+03  d E =-.972815E+03
  54 F= -.97291653E+03 E0= -.97291653E+03  d E =-.972917E+03
  55 F= -.97291900E+03 E0= -.97291900E+03  d E =-.972919E+03
  56 F= -.97242428E+03 E0= -.97242428E+03  d E =-.972424E+03
  57 F= -.97288350E+03 E0= -.97288350E+03  d E =-.972883E+03
  58 F= -.97291924E+03 E0= -.97291924E+03  d E =-.972919E+03
  59 F= -.97292029E+03 E0= -.97292029E+03  d E =-.972920E+03
   1 F= -.97292204E+03 E0= -.97292204E+03  d E =-.117010E-19

       N       E                     dE             d eps       ncg     rms          rms(c)
DAV:   1    -0.972922043719E+03   -0.97292E+03   -0.41883E-05   384   0.248E-02    0.127E-02
DAV:   2    -0.972922044353E+03   -0.63401E-06   -0.88491E-06   384   0.126E-02    0.771E-03
DAV:   3    -0.972922044651E+03   -0.29834E-06   -0.38137E-06   384   0.753E-03
   1 F= -.97292204E+03 E0= -.97292204E+03  d E =-.117010E-19

  free  energy   TOTEN  =      -972.92204465 eV
  energy  without entropy=     -972.92204465  energy(sigma->0) =     -972.92204465
```

At this charge every ion could keep its nominal one. It started from PET-OMat's structure, slightly shaken. In 61 steps F fell by 7.78 eV, E0 ended at −972.9220 eV, and the largest force ended at 0.169 eV/Å. Its electrons are even in number, and this run had no unpaired spins. The relaxation and the second sampling of k took 157 min of wall time on 16 CPU cores.

Its atoms are F 1 to 66, Mg 67 to 72, Sc 73 to 78, In 79 to 84 and Sm 85 to 91. These are the relaxed atoms nearest to the defect, and any others that moved far.

| Atom | From the defect (Å) | Offset x, y, z (Å) | Moved (Å) |
|---|---|---|---|
| Sm91 (the defect's) | 0.00 | 0.00 0.00 0.00 |  |
| F13 | 2.23 | 0.05 −2.22 0.22 | 0.50 |
| F20 | 2.25 | 1.14 1.22 −1.51 | 0.44 |
| F16 | 2.30 | −1.42 1.37 −1.18 | 0.57 |
| F10 | 2.36 | 0.49 −0.48 2.26 | 1.08 |
| F8 | 2.37 | −1.45 1.20 1.43 | 0.70 |
| F21 | 2.38 | −0.54 −0.94 −2.12 | 0.38 |
| F51 | 2.39 | 2.31 −0.60 0.02 | 0.44 |
| F4 | 2.42 | 1.19 1.72 1.22 | 0.61 |
| F18 | 2.49 | −2.36 −0.81 −0.02 | 0.45 |
| Mg67 | 3.20 | −1.76 −2.36 −1.25 | 0.27 |
| In80 | 3.36 | −0.27 1.39 −3.04 | 0.41 |
| In79 | 3.41 | −3.13 1.36 0.09 | 0.42 |
| Sm86 | 3.47 | 1.98 −2.18 1.84 | 0.77 |
| In82 | 3.53 | 3.21 1.24 0.80 | 0.74 |
| Sm87 | 3.67 | −0.08 1.54 3.33 | 0.41 |
| F34 | 3.92 | −2.24 −1.53 2.83 | 1.03 |
| F3 | 4.06 | 3.37 −0.32 2.25 | 1.64 |
| F44 | 4.62 | 0.64 −2.85 3.58 | 0.52 |
| F46 | 4.68 | −0.36 4.66 0.24 | 0.37 |
| F36 | 4.68 | −4.53 0.18 1.15 | 1.22 |
| F11 | 4.83 | 1.09 3.42 3.22 | 0.70 |
| F37 | 4.89 | −3.90 2.38 1.75 | 0.75 |
| F1 | 5.03 | −1.63 3.65 3.05 | 1.09 |

VASP's levels round the last filled one were these, in eV.

```
 k-point     1 :       0.2300    0.2280   -0.4580
  band No.  band energies     occupation
    341      -1.7353      2.00000
    342      -1.7136      2.00000
    343      -1.6642      2.00000
    344      -1.6096      2.00000
    345      -1.4018      2.00000
    346      -1.3566      2.00000
    347       4.0440      0.00000
    348       4.6292      0.00000
    349       5.3004      0.00000
    350       5.4580      0.00000
    351       5.4830      0.00000
    352       5.5611      0.00000
```

The mean potential at the atoms differs from the perfect cell's so that −0.160 eV is added to each, and the perfect cell's highest filled level, −1.898 eV, is taken away. The shares are from VASP's projections on the atoms.

| Band | Level (eV) | Filling | Atoms spanned | Largest shares |
|---|---|---|---|---|
| 344 | 0.13 | 1.00 | 5.3 | F64 38%, F58 12%, F23 11% |
| 345 | 0.34 | 1.00 | 2 | F35 70%, F25 6%, F23 5% |
| 346 | 0.38 | 1.00 | 2.3 | F35 64%, F23 12%, F65 6% |
| 347 | 5.78 | 0.00 | 6.3 | In82 36%, In79 11%, In83 9% |

VASP's potentials at the atoms were these, in eV.

```
       1 -82.4600       2 -81.3839       3 -82.1105       4 -83.2039       5 -82.2958
       6 -81.9617       7 -81.7455       8 -83.0297       9 -81.5194      10 -82.7021
      11 -82.0352      12 -81.6567      13 -81.8585      14 -82.3226      15 -82.3126
      16 -82.9999      17 -82.7115      18 -82.9425      19 -81.6380      20 -81.9970
      21 -82.5780      22 -82.4151      23 -81.1560      24 -81.8775      25 -81.7996
      26 -82.3304      27 -81.8008      28 -81.8292      29 -81.5196      30 -82.0377
      31 -81.3913      32 -81.7905      33 -81.8676      34 -81.4943      35 -80.6968
      36 -82.8404      37 -83.1376      38 -82.4395      39 -81.8944      40 -81.8042
      41 -82.4819      42 -82.4132      43 -81.9114      44 -81.7913      45 -81.6612
      46 -81.5134      47 -82.2276      48 -82.0902      49 -82.5548      50 -82.7182
      51 -83.1617      52 -81.5984      53 -82.5991      54 -82.2119      55 -82.5187
      56 -81.2106      57 -81.7428      58 -81.7735      59 -82.2718      60 -81.8995
      61 -81.8222      62 -81.6088      63 -81.6649      64 -81.1583      65 -81.8212
      66 -81.9240      67 -41.8345      68 -40.4491      69 -40.6752      70 -41.5028
      71 -40.5175      72 -40.7769      73 -53.5942      74 -53.5896      75 -53.2217
      76 -53.3617      77 -53.4215      78 -53.3147      79-105.1498      80-104.5685
      81-103.8942      82-105.2120      83-104.3994      84-103.9302      85 -39.6374
      86 -40.4376      87 -40.1303      88 -39.9018      89 -40.2939      90 -40.3136
      91 -40.2521
```

The point-charge model gives +1.609 eV for the images. Beyond 4.31 Å the 68 far atoms' potentials differ from the model's by −0.013 V, with a scatter of 0.241 V. So E_corr = 1.609 − (+3)(−0.013) = +1.650 eV.

E_defect − E_perfect = −972.9220 − (−931.5438) = −41.378 eV.

With the second sampling of k the same atoms gave this.

```
   1 F= -.97290574E+03 E0= -.97290574E+03  d E =-.639371E-21
```

There the difference is −972.9057 − (−931.5224) = −41.383 eV. The error bar is √(0.005² + 0.722² + 0.006²), which is rounded to 0.72 eV.

Against the pure elements, with E_F = 0, E_f = −41.378 + (1.650) − (−29.495) + (+3)(−3.012) = −19.27 ± 0.72 eV. It becomes −19.27 − (−17.98) = −1.29 eV when F-rich and −19.27 − (−6.88) = −12.39 eV when F-poor.

##### Charge +2

VASP printed this energy after each step of the relaxation, in eV, and then these last iterations.

```
   1 F= -.96605125E+03 E0= -.96605125E+03  d E =-.254263E-10  mag=     1.0000
   1 F= -.96798403E+03 E0= -.96798403E+03  d E =-.967984E+03  mag=     1.0000
   2 F= -.96835148E+03 E0= -.96835148E+03  d E =-.968351E+03  mag=     1.0000
   3 F= -.96858204E+03 E0= -.96858204E+03  d E =-.968582E+03  mag=     1.0000
   4 F= -.96863131E+03 E0= -.96863131E+03  d E =-.968631E+03  mag=     1.0000
   5 F= -.96870763E+03 E0= -.96870763E+03  d E =-.968708E+03  mag=     1.0000
   6 F= -.96875926E+03 E0= -.96875926E+03  d E =-.968759E+03  mag=     1.0000
   7 F= -.96882186E+03 E0= -.96882186E+03  d E =-.968822E+03  mag=     1.0000
   8 F= -.96886475E+03 E0= -.96886475E+03  d E =-.968865E+03  mag=     1.0000
   9 F= -.96891450E+03 E0= -.96891450E+03  d E =-.968915E+03  mag=     1.0000
  10 F= -.96895769E+03 E0= -.96895769E+03  d E =-.968958E+03  mag=     1.0000
  11 F= -.96901784E+03 E0= -.96901784E+03  d E =-.969018E+03  mag=     1.0000
  12 F= -.96913625E+03 E0= -.96913625E+03  d E =-.969136E+03  mag=     1.0000
  13 F= -.96924233E+03 E0= -.96924233E+03  d E =-.969242E+03  mag=     1.0000
  14 F= -.96934610E+03 E0= -.96934610E+03  d E =-.969346E+03  mag=     1.0000
  15 F= -.96945528E+03 E0= -.96945528E+03  d E =-.969455E+03  mag=     1.0000
  16 F= -.96952797E+03 E0= -.96952797E+03  d E =-.969528E+03  mag=     1.0000
  17 F= -.96960072E+03 E0= -.96960072E+03  d E =-.969601E+03  mag=     1.0000
  18 F= -.96964475E+03 E0= -.96964475E+03  d E =-.969645E+03  mag=     1.0000
  19 F= -.96962960E+03 E0= -.96962960E+03  d E =-.969630E+03  mag=     1.0000
  20 F= -.96968593E+03 E0= -.96968593E+03  d E =-.969686E+03  mag=     1.0000
  21 F= -.96968919E+03 E0= -.96968919E+03  d E =-.969689E+03  mag=     1.0000
  22 F= -.96970000E+03 E0= -.96970000E+03  d E =-.969700E+03  mag=     1.0000
  23 F= -.96948665E+03 E0= -.96948665E+03  d E =-.969487E+03  mag=     1.0000
  24 F= -.96970360E+03 E0= -.96970360E+03  d E =-.969704E+03  mag=     1.0000
  25 F= -.96969661E+03 E0= -.96969661E+03  d E =-.969697E+03  mag=     1.0000
  26 F= -.96971562E+03 E0= -.96971562E+03  d E =-.969716E+03  mag=     1.0000
  27 F= -.96959379E+03 E0= -.96959379E+03  d E =-.969594E+03  mag=     1.0000
  28 F= -.96971857E+03 E0= -.96971857E+03  d E =-.969719E+03  mag=     1.0000
  29 F= -.96971946E+03 E0= -.96971946E+03  d E =-.969719E+03  mag=     1.0000
  30 F= -.96914737E+03 E0= -.96914737E+03  d E =-.969147E+03  mag=     1.0000
  31 F= -.96971677E+03 E0= -.96971677E+03  d E =-.969717E+03  mag=     1.0000
  32 F= -.96966561E+03 E0= -.96966561E+03  d E =-.969666E+03  mag=     1.0000
  33 F= -.96971775E+03 E0= -.96971775E+03  d E =-.969718E+03  mag=     1.0000
   1 F= -.96971882E+03 E0= -.96971882E+03  d E =-.397079E-64  mag=     1.0000

       N       E                     dE             d eps       ncg     rms          rms(c)
DAV:   1    -0.969718823215E+03   -0.96972E+03   -0.14794E-05   800   0.134E-02    0.847E-03
DAV:   2    -0.969718823395E+03   -0.18072E-06   -0.63127E-06   768   0.120E-02    0.309E-03
DAV:   3    -0.969718823795E+03   -0.39987E-06   -0.29816E-06   768   0.536E-03
   1 F= -.96971882E+03 E0= -.96971882E+03  d E =-.397079E-64  mag=     1.0000

  free  energy   TOTEN  =      -969.71882380 eV
  energy  without entropy=     -969.71882380  energy(sigma->0) =     -969.71882380
```

It has 1 electron more than the nominal charges would give. It started from PET-OMat's structure, with the bonds round one or two ions bent to hold the extra charge, slightly shaken. In 35 steps F fell by 3.67 eV, E0 ended at −969.7188 eV, and the largest force ended at 0.263 eV/Å. The cell's moment is 1.00 μB. The relaxation and the second sampling of k took 78 min of wall time on 16 CPU cores.

Its atoms are F 1 to 66, Mg 67 to 72, Sc 73 to 78, In 79 to 84 and Sm 85 to 91. These are the relaxed atoms nearest to the defect, and any others that moved far or hold much spin, with the moments that VASP found in their spheres.

| Atom | From the defect (Å) | Offset x, y, z (Å) | Moved (Å) | Moment (μB) |
|---|---|---|---|---|
| Sm91 (the defect's) | 0.00 | 0.00 0.00 0.00 |  | 0.00 |
| F13 | 2.26 | −0.09 −2.26 0.01 | 0.29 | 0.00 |
| F20 | 2.26 | 1.23 1.14 −1.52 | 0.34 | 0.01 |
| F8 | 2.28 | −1.29 1.27 1.38 | 0.74 | 0.00 |
| F16 | 2.29 | −1.47 1.29 −1.19 | 0.66 | 0.00 |
| F10 | 2.29 | 0.03 −0.78 2.15 | 0.84 | 0.00 |
| F4 | 2.30 | 1.43 1.32 1.22 | 0.95 | 0.01 |
| F21 | 2.47 | −0.58 −0.96 −2.20 | 0.25 | 0.00 |
| F18 | 2.51 | −2.36 −0.86 −0.01 | 0.47 | 0.00 |
| F51 | 2.62 | 2.47 −0.85 0.20 | 0.34 | 0.04 |
| Mg67 | 3.19 | −1.78 −2.34 −1.23 | 0.12 | 0.00 |
| In80 | 3.28 | −0.28 1.31 −3.00 | 0.44 | 0.00 |
| In79 | 3.40 | −3.19 1.14 0.30 | 0.39 | 0.00 |
| Sm86 | 3.45 | 1.61 −2.43 1.86 | 0.49 | 0.00 |
| In82 | 3.63 | 3.43 1.18 0.19 | 0.81 | 0.40 |
| Sm87 | 3.63 | 0.52 1.09 3.43 | 0.34 | 0.00 |
| F46 | 4.09 | −0.25 4.08 0.05 | 0.63 | 0.00 |
| F3 | 4.23 | 2.25 −0.91 3.47 | 1.73 | 0.00 |
| F22 | 4.34 | −0.70 3.39 −2.61 | 0.38 | 0.00 |
| F11 | 4.43 | 0.44 3.27 2.95 | 0.44 | 0.00 |
| F53 | 4.64 | −4.11 1.50 −1.54 | 0.41 | 0.01 |
| F5 | 4.78 | −0.91 −0.13 4.69 | 0.55 | 0.00 |
| F1 | 5.05 | −2.26 3.30 3.09 | 0.90 | 0.00 |
| F49 | 5.07 | −5.06 −0.08 0.31 | 2.10 | 0.04 |

VASP's levels round the last filled one were these, in eV.

```
 spin component 1
 k-point     1 :       0.2300    0.2280   -0.4580
  band No.  band energies     occupation
    342      -1.6181      1.00000
    343      -1.5749      1.00000
    344      -1.5461      1.00000
    345      -1.4677      1.00000
    346      -1.3328      1.00000
    347       0.5498      1.00000
    348       4.2930      0.00000
    349       4.8611      0.00000
    350       5.3208      0.00000
    351       5.3597      0.00000
    352       5.3871      0.00000
    353       5.4188      0.00000
 spin component 2
 k-point     1 :       0.2300    0.2280   -0.4580
  band No.  band energies     occupation
    341      -1.7152      1.00000
    342      -1.5945      1.00000
    343      -1.5747      1.00000
    344      -1.5459      1.00000
    345      -1.4675      1.00000
    346      -1.3328      1.00000
    347       1.9261      0.00000
    348       4.4108      0.00000
    349       4.9403      0.00000
    350       5.3251      0.00000
    351       5.3682      0.00000
    352       5.3909      0.00000
```

The mean potential at the atoms differs from the perfect cell's so that −0.172 eV is added to each, and the perfect cell's highest filled level, −1.898 eV, is taken away. The shares are from VASP's projections on the atoms.

| Spin | Band | Level (eV) | Filling | Atoms spanned | Largest shares |
|---|---|---|---|---|---|
| up | 342 | 0.11 | 1.00 | 4.6 | F49 35%, F46 21%, F36 18% |
| up | 343 | 0.15 | 1.00 | 3.3 | F2 51%, F23 19%, F66 9% |
| up | 344 | 0.18 | 1.00 | 2.1 | F35 69%, F25 5%, F33 5% |
| up | 345 | 0.26 | 1.00 | 2.1 | F35 69%, F2 6%, F39 4% |
| up | 346 | 0.39 | 1.00 | 2 | F2 70%, F26 6%, F35 5% |
| up | 347 | 2.28 | 1.00 | 3.3 | In82 53%, F50 8%, F49 7% |
| up | 348 | 6.02 | 0.00 | 7 | In83 32%, In79 12%, In82 10% |
| down | 342 | 0.13 | 1.00 | 4.3 | F49 39%, F36 19%, F46 19% |
| down | 343 | 0.15 | 1.00 | 3.3 | F2 51%, F23 19%, F66 9% |
| down | 344 | 0.18 | 1.00 | 2.1 | F35 69%, F25 5%, F33 5% |
| down | 345 | 0.26 | 1.00 | 2.1 | F35 69%, F2 6%, F39 4% |
| down | 346 | 0.39 | 1.00 | 2 | F2 70%, F26 6%, F35 5% |
| down | 347 | 3.65 | 0.00 | 3.2 | In82 54%, In83 7%, F50 6% |
| down | 348 | 6.14 | 0.00 | 8.4 | In83 26%, In79 14%, In80 13% |

VASP's potentials at the atoms were these, in eV.

```
       1 -81.4869       2 -80.7363       3 -81.2532       4 -82.6248       5 -82.1615
       6 -81.9350       7 -81.7658       8 -81.8926       9 -82.1183      10 -82.6128
      11 -81.7578      12 -81.8228      13 -81.9688      14 -82.6251      15 -82.6240
      16 -82.7421      17 -82.2958      18 -83.0670      19 -81.9928      20 -82.4677
      21 -82.8582      22 -82.7154      23 -81.2120      24 -82.1106      25 -81.9401
      26 -81.9531      27 -82.0215      28 -82.0935      29 -81.7347      30 -81.9780
      31 -81.6011      32 -82.0093      33 -81.7372      34 -81.1770      35 -80.7591
      36 -81.9475      37 -82.7070      38 -82.1742      39 -81.8619      40 -81.6871
      41 -82.1366      42 -81.8642      43 -82.0040      44 -82.0250      45 -81.8632
      46 -81.1971      47 -82.8074      48 -82.3592      49 -81.5088      50 -82.5772
      51 -82.9668      52 -81.9501      53 -82.4346      54 -82.3904      55 -82.8112
      56 -81.3749      57 -82.1271      58 -82.0951      59 -81.9728      60 -82.0623
      61 -82.0831      62 -81.8949      63 -82.1612      64 -81.7135      65 -82.0656
      66 -81.8111      67 -41.7280      68 -40.5596      69 -41.0082      70 -41.6041
      71 -40.5801      72 -41.1123      73 -53.3857      74 -53.8743      75 -53.4228
      76 -53.3370      77 -53.7562      78 -53.3977      79-104.8042      80-104.8966
      81-104.1354      82-105.0515      83-104.9420      84-104.1783      85 -39.4716
      86 -39.8439      87 -40.1206      88 -39.6504      89 -39.8970      90 -39.8064
      91 -40.1801
```

The point-charge model gives +0.715 eV for the images. Beyond 4.31 Å the 67 far atoms' potentials differ from the model's by −0.077 V, with a scatter of 0.207 V. So E_corr = 0.715 − (+2)(−0.077) = +0.870 eV.

E_defect − E_perfect = −969.7188 − (−931.5438) = −38.175 eV.

With the second sampling of k the same atoms gave this.

```
   1 F= -.96970381E+03 E0= -.96970381E+03  d E =-.270476E-13  mag=     1.0000
```

There the difference is −969.7038 − (−931.5224) = −38.181 eV. The error bar is √(0.006² + 0.414² + 0.007²), which is rounded to 0.42 eV.

Against the pure elements, with E_F = 0, E_f = −38.175 + (0.870) − (−29.495) + (+2)(−3.012) = −13.83 ± 0.42 eV. It becomes −13.83 − (−17.98) = 4.14 eV when F-rich and −13.83 − (−6.88) = −6.95 eV when F-poor.

##### Charge +1

VASP printed this energy after each step of the relaxation, in eV, and then these last iterations.

```
   1 F= -.96689503E+03 E0= -.96689503E+03  d E =-.112585E-41
   1 F= -.96726763E+03 E0= -.96726763E+03  d E =-.967268E+03
   2 F= -.96747344E+03 E0= -.96747344E+03  d E =-.967473E+03
   3 F= -.96755140E+03 E0= -.96755140E+03  d E =-.967551E+03
   4 F= -.96759170E+03 E0= -.96759170E+03  d E =-.967592E+03
   5 F= -.96761899E+03 E0= -.96761899E+03  d E =-.967619E+03
   6 F= -.96765066E+03 E0= -.96765066E+03  d E =-.967651E+03
   7 F= -.96771630E+03 E0= -.96771630E+03  d E =-.967716E+03
   8 F= -.96781321E+03 E0= -.96781321E+03  d E =-.967813E+03
   9 F= -.96792929E+03 E0= -.96792929E+03  d E =-.967929E+03
  10 F= -.96815820E+03 E0= -.96815820E+03  d E =-.968158E+03
  11 F= -.96830505E+03 E0= -.96830505E+03  d E =-.968305E+03
  12 F= -.96841601E+03 E0= -.96841601E+03  d E =-.968416E+03
  13 F= -.96848888E+03 E0= -.96848888E+03  d E =-.968489E+03
  14 F= -.96851731E+03 E0= -.96851731E+03  d E =-.968517E+03
  15 F= -.96855478E+03 E0= -.96855478E+03  d E =-.968555E+03
  16 F= -.96858080E+03 E0= -.96858080E+03  d E =-.968581E+03
  17 F= -.96859737E+03 E0= -.96859737E+03  d E =-.968597E+03
  18 F= -.96861400E+03 E0= -.96861400E+03  d E =-.968614E+03
  19 F= -.96862854E+03 E0= -.96862854E+03  d E =-.968629E+03
  20 F= -.96864212E+03 E0= -.96864212E+03  d E =-.968642E+03
  21 F= -.96865544E+03 E0= -.96865544E+03  d E =-.968655E+03
  22 F= -.96866216E+03 E0= -.96866216E+03  d E =-.968662E+03
  23 F= -.96867720E+03 E0= -.96867720E+03  d E =-.968677E+03
  24 F= -.96868950E+03 E0= -.96868950E+03  d E =-.968689E+03
  25 F= -.96870416E+03 E0= -.96870416E+03  d E =-.968704E+03
  26 F= -.96871516E+03 E0= -.96871516E+03  d E =-.968715E+03
  27 F= -.96873309E+03 E0= -.96873309E+03  d E =-.968733E+03
  28 F= -.96875537E+03 E0= -.96875537E+03  d E =-.968755E+03
  29 F= -.96877892E+03 E0= -.96877892E+03  d E =-.968779E+03
  30 F= -.96878728E+03 E0= -.96878728E+03  d E =-.968787E+03
  31 F= -.96879832E+03 E0= -.96879832E+03  d E =-.968798E+03
  32 F= -.96881423E+03 E0= -.96881423E+03  d E =-.968814E+03
  33 F= -.96882431E+03 E0= -.96882431E+03  d E =-.968824E+03
  34 F= -.96883260E+03 E0= -.96883260E+03  d E =-.968833E+03
  35 F= -.96885145E+03 E0= -.96885145E+03  d E =-.968851E+03
  36 F= -.96886445E+03 E0= -.96886445E+03  d E =-.968864E+03
  37 F= -.96887360E+03 E0= -.96887360E+03  d E =-.968874E+03
  38 F= -.96887498E+03 E0= -.96887498E+03  d E =-.968875E+03
  39 F= -.96888277E+03 E0= -.96888277E+03  d E =-.968883E+03
  40 F= -.96888409E+03 E0= -.96888409E+03  d E =-.968884E+03
  41 F= -.96888617E+03 E0= -.96888617E+03  d E =-.968886E+03
   1 F= -.96888750E+03 E0= -.96888750E+03  d E =-.540699E-20

       N       E                     dE             d eps       ncg     rms          rms(c)
...
DAV:   6    -0.968888711227E+03    0.32300E-04   -0.33130E-02   880   0.485E-01    0.239E-01
DAV:   7    -0.968888427338E+03    0.28389E-03   -0.66667E-03   912   0.268E-01    0.204E-01
DAV:   8    -0.968887825790E+03    0.60155E-03   -0.10217E-02   728   0.390E-01    0.130E-01
DAV:   9    -0.968887804576E+03    0.21214E-04   -0.30223E-03   888   0.155E-01    0.133E-01
DAV:  10    -0.968887523407E+03    0.28117E-03   -0.11155E-03   624   0.108E-01    0.495E-02
DAV:  11    -0.968887499901E+03    0.23506E-04   -0.23044E-04   464   0.582E-02
   1 F= -.96888750E+03 E0= -.96888750E+03  d E =-.540699E-20

  free  energy   TOTEN  =      -968.88749990 eV
  energy  without entropy=     -968.88749990  energy(sigma->0) =     -968.88749990
```

It has 2 electrons more than the nominal charges would give. It started from PET-OMat's structure, slightly shaken. In 43 steps F fell by 1.99 eV, E0 ended at −968.8875 eV, and the largest force ended at 0.057 eV/Å. Its electrons are even in number, and this run had no unpaired spins. The relaxation and the second sampling of k took 42 min of wall time on 16 CPU cores.

Its atoms are F 1 to 66, Mg 67 to 72, Sc 73 to 78, In 79 to 84 and Sm 85 to 91. These are the relaxed atoms nearest to the defect, and any others that moved far.

| Atom | From the defect (Å) | Offset x, y, z (Å) | Moved (Å) |
|---|---|---|---|
| Sm91 (the defect's) | 0.00 | 0.00 0.00 0.00 |  |
| F13 | 2.25 | −0.12 −2.24 0.06 | 0.36 |
| F20 | 2.26 | 1.13 1.14 −1.60 | 0.30 |
| F10 | 2.31 | 0.21 −0.66 2.20 | 1.03 |
| F8 | 2.31 | −1.51 1.16 1.31 | 0.78 |
| F4 | 2.33 | 1.05 1.70 1.19 | 0.48 |
| F16 | 2.33 | −1.52 1.27 −1.22 | 0.60 |
| F51 | 2.42 | 2.28 −0.77 0.27 | 0.49 |
| F21 | 2.48 | −0.64 −0.94 −2.21 | 0.33 |
| F18 | 2.52 | −2.36 −0.87 −0.03 | 0.62 |
| Mg67 | 3.22 | −1.86 −2.30 −1.27 | 0.06 |
| In80 | 3.33 | −0.41 1.22 −3.07 | 0.44 |
| In79 | 3.49 | −3.31 1.09 0.14 | 0.40 |
| Sm86 | 3.51 | 1.64 −2.47 1.88 | 0.66 |
| Sm87 | 3.51 | −0.14 1.45 3.19 | 0.39 |
| In82 | 3.62 | 3.41 1.20 −0.24 | 1.07 |
| F12 | 3.62 | 1.94 −2.14 −2.19 | 0.32 |
| F46 | 4.06 | −0.38 4.04 0.07 | 0.65 |
| F34 | 4.32 | −2.40 −2.31 2.75 | 0.60 |
| F22 | 4.33 | −0.84 3.28 −2.70 | 0.39 |
| F3 | 4.50 | 2.38 −1.30 3.59 | 2.14 |
| F19 | 4.63 | −2.16 0.92 −3.99 | 0.32 |
| F5 | 4.66 | −1.36 −0.01 4.46 | 0.87 |
| F45 | 4.69 | −3.53 −2.16 −2.21 | 0.31 |

These pairs are much closer than any of their kind in the perfect crystal: In–In at 2.81 Å.

VASP's levels round the last filled one were these, in eV.

```
 k-point     1 :       0.2300    0.2280   -0.4580
  band No.  band energies     occupation
    342      -1.7694      2.00000
    343      -1.7619      2.00000
    344      -1.7108      2.00000
    345      -1.6183      2.00000
    346      -1.5398      2.00000
    347       0.3160      2.00000
    348       4.3548      0.00000
    349       4.9454      0.00000
    350       5.3155      0.00000
    351       5.3903      0.00000
    352       5.4357      0.00000
    353       5.4606      0.00000
```

The mean potential at the atoms differs from the perfect cell's so that −0.186 eV is added to each, and the perfect cell's highest filled level, −1.898 eV, is taken away. The shares are from VASP's projections on the atoms.

| Band | Level (eV) | Filling | Atoms spanned | Largest shares |
|---|---|---|---|---|
| 346 | 0.17 | 1.00 | 1.9 | F2 71%, F38 6%, F58 4% |
| 347 | 2.03 | 1.00 | 4.5 | In82 42%, In83 17%, F50 5% |
| 348 | 6.07 | 0.00 | 7.5 | In83 27%, In82 19%, In80 11% |

VASP's potentials at the atoms were these, in eV.

```
       1 -81.8970       2 -80.9085       3 -81.2882       4 -81.8077       5 -82.3663
       6 -82.0363       7 -81.8513       8 -82.5821       9 -81.6718      10 -82.5106
      11 -81.9799      12 -81.8329      13 -81.7881      14 -82.5852      15 -82.5658
      16 -82.6813      17 -82.3889      18 -82.9169      19 -81.9081      20 -82.4255
      21 -82.8935      22 -82.7671      23 -81.4155      24 -82.1171      25 -82.0777
      26 -82.2203      27 -82.0830      28 -82.0927      29 -81.8335      30 -81.9436
      31 -81.6120      32 -82.1351      33 -81.8032      34 -81.2234      35 -81.1515
      36 -81.7763      37 -82.8019      38 -82.0826      39 -81.8686      40 -81.8984
      41 -81.8257      42 -81.8414      43 -81.7899      44 -81.9978      45 -81.8097
      46 -81.2131      47 -82.3651      48 -81.9744      49 -81.5865      50 -82.2653
      51 -82.6478      52 -81.4887      53 -82.0915      54 -82.2180      55 -82.5829
      56 -81.3810      57 -82.0645      58 -82.0902      59 -82.4206      60 -82.2588
      61 -82.2186      62 -81.9643      63 -81.8856      64 -81.5138      65 -82.1069
      66 -81.9330      67 -41.6206      68 -40.7534      69 -41.0239      70 -41.5916
      71 -40.6932      72 -41.0909      73 -53.5046      74 -53.7838      75 -53.4860
      76 -53.4228      77 -53.7133      78 -53.4930      79-104.7427      80-104.8913
      81-104.2447      82-104.4253      83-104.5059      84-104.2687      85 -39.7920
      86 -40.1148      87 -39.8522      88 -39.6251      89 -39.9924      90 -39.7729
      91 -40.1231
```

The point-charge model gives +0.179 eV for the images. Beyond 4.31 Å the 69 far atoms' potentials differ from the model's by −0.175 V, with a scatter of 0.206 V. So E_corr = 0.179 − (+1)(−0.175) = +0.353 eV.

E_defect − E_perfect = −968.8875 − (−931.5438) = −37.344 eV.

With the second sampling of k the same atoms gave this.

```
   1 F= -.96887469E+03 E0= -.96887469E+03  d E =-.130359E-29
```

There the difference is −968.8747 − (−931.5224) = −37.352 eV. The error bar is √(0.009² + 0.206² + 0.001²), which is rounded to 0.21 eV.

Against the pure elements, with E_F = 0, E_f = −37.344 + (0.353) − (−29.495) + (+1)(−3.012) = −10.51 ± 0.21 eV. It becomes −10.51 − (−17.98) = 7.47 eV when F-rich and −10.51 − (−6.88) = −3.63 eV when F-poor.

##### Its transition levels

Its lowest states cross where E_F = (−10.51 − (−19.27))/2 = 4.38 eV, from +3 to +1.

#### The Sm-on-Mg antisite, on site Mg2

##### Charge +1

VASP printed this energy after each step of the relaxation, in eV, and then these last iterations.

```
   1 F= -.95611689E+03 E0= -.95611689E+03  d E =-.206681E-46
   1 F= -.96035477E+03 E0= -.96035477E+03  d E =-.960355E+03
   2 F= -.96048235E+03 E0= -.96048235E+03  d E =-.960482E+03
   3 F= -.96077025E+03 E0= -.96077025E+03  d E =-.960770E+03
   4 F= -.96082811E+03 E0= -.96082811E+03  d E =-.960828E+03
   5 F= -.96086874E+03 E0= -.96086874E+03  d E =-.960869E+03
   6 F= -.96089857E+03 E0= -.96089857E+03  d E =-.960899E+03
   7 F= -.96092313E+03 E0= -.96092313E+03  d E =-.960923E+03
   8 F= -.96095585E+03 E0= -.96095585E+03  d E =-.960956E+03
   9 F= -.96099115E+03 E0= -.96099115E+03  d E =-.960991E+03
  10 F= -.96101685E+03 E0= -.96101685E+03  d E =-.961017E+03
  11 F= -.96103456E+03 E0= -.96103456E+03  d E =-.961035E+03
  12 F= -.96104618E+03 E0= -.96104618E+03  d E =-.961046E+03
  13 F= -.96105258E+03 E0= -.96105258E+03  d E =-.961053E+03
  14 F= -.96105794E+03 E0= -.96105794E+03  d E =-.961058E+03
  15 F= -.96106189E+03 E0= -.96106189E+03  d E =-.961062E+03
  16 F= -.96106584E+03 E0= -.96106584E+03  d E =-.961066E+03
  17 F= -.96106799E+03 E0= -.96106799E+03  d E =-.961068E+03
  18 F= -.96106987E+03 E0= -.96106987E+03  d E =-.961070E+03
   1 F= -.96107222E+03 E0= -.96107222E+03  d E =-.204413E-18

       N       E                     dE             d eps       ncg     rms          rms(c)
...
DAV:   7    -0.961074852314E+03    0.29218E-02   -0.30530E-02   904   0.497E-01    0.248E-01
DAV:   8    -0.961073685498E+03    0.11668E-02   -0.60420E-03  1008   0.369E-01    0.243E-01
DAV:   9    -0.961072819162E+03    0.86634E-03   -0.20782E-02   920   0.579E-01    0.204E-01
DAV:  10    -0.961072660025E+03    0.15914E-03   -0.52719E-03   952   0.228E-01    0.163E-01
DAV:  11    -0.961072261371E+03    0.39865E-03   -0.16707E-03   824   0.118E-01    0.833E-02
DAV:  12    -0.961072223017E+03    0.38355E-04   -0.18522E-04   408   0.512E-02
   1 F= -.96107222E+03 E0= -.96107222E+03  d E =-.204413E-18

  free  energy   TOTEN  =      -961.07222302 eV
  energy  without entropy=     -961.07222302  energy(sigma->0) =     -961.07222302
```

At this charge every ion could keep its nominal one. It started from the perfect crystal's positions, slightly shaken. In 20 steps F fell by 4.96 eV, E0 ended at −961.0722 eV, and the largest force ended at 0.097 eV/Å. Its electrons are even in number, and this run had no unpaired spins. The relaxation and the second sampling of k took 38 min of wall time on 16 CPU cores.

Its atoms are F 1 to 66, Mg 67 to 71, Sc 72 to 77, In 78 to 83 and Sm 84 to 90. These are the relaxed atoms nearest to the defect, and any others that moved far.

| Atom | From the defect (Å) | Offset x, y, z (Å) | Moved (Å) |
|---|---|---|---|
| Sm87 (the defect's) | 0.00 | 0.00 0.00 0.00 | 0.29 |
| F35 | 2.17 | −1.63 −0.79 −1.20 | 0.42 |
| F56 | 2.22 | 2.02 −0.08 0.91 | 0.37 |
| F25 | 2.24 | −0.86 0.97 1.82 | 0.58 |
| F39 | 2.25 | 0.93 1.01 −1.78 | 0.53 |
| F33 | 2.26 | 1.11 −1.60 −1.15 | 0.15 |
| F65 | 2.32 | −0.98 −1.54 1.43 | 0.12 |
| F7 | 2.51 | 0.03 2.51 0.09 | 0.65 |
| In80 | 3.62 | −2.43 −0.29 2.66 | 0.25 |
| F40 | 3.62 | −0.06 −3.62 0.06 | 0.21 |
| Sc75 | 3.68 | 1.50 3.08 −1.36 | 0.09 |
| F5 | 3.73 | −2.35 1.79 −2.26 | 0.14 |
| F23 | 3.73 | −3.59 −0.11 1.01 | 0.18 |
| Sc74 | 3.78 | −1.23 3.10 1.77 | 0.14 |
| F9 | 4.26 | 0.08 3.25 −2.76 | 0.36 |
| F24 | 4.51 | −1.26 −0.35 4.32 | 0.32 |
| F59 | 4.87 | −3.05 −2.60 −2.77 | 0.46 |
| F29 | 5.62 | −4.15 −0.25 3.78 | 0.35 |
| F11 | 5.97 | 3.81 −1.46 −4.35 | 0.31 |
| F57 | 6.04 | 4.21 −0.35 4.32 | 0.32 |

VASP's levels round the last filled one were these, in eV.

```
 k-point     1 :       0.2300    0.2280   -0.4580
  band No.  band energies     occupation
    341      -1.9656      2.00000
    342      -1.9132      2.00000
    343      -1.8674      2.00000
    344      -1.8434      2.00000
    345      -1.8101      2.00000
    346      -1.7963      2.00000
    347       4.6377      0.00000
    348       4.8508      0.00000
    349       4.9378      0.00000
    350       4.9715      0.00000
    351       5.0296      0.00000
    352       5.0701      0.00000
```

The mean potential at the atoms differs from the perfect cell's so that −0.089 eV is added to each, and the perfect cell's highest filled level, −1.898 eV, is taken away. The shares are from VASP's projections on the atoms.

| Band | Level (eV) | Filling | Atoms spanned | Largest shares |
|---|---|---|---|---|
| 346 | 0.01 | 1.00 | 5.2 | F13 31%, F2 28%, F1 9% |
| 347 | 6.45 | 0.00 | 16 | In79 12%, In82 12%, In83 11% |

VASP's potentials at the atoms were these, in eV.

```
       1 -81.2850       2 -81.1276       3 -82.2917       4 -82.3153       5 -82.3353
       6 -82.2547       7 -82.6629       8 -81.6992       9 -81.8431      10 -81.8623
      11 -82.0440      12 -81.7254      13 -81.1248      14 -82.3534      15 -82.2793
      16 -82.0266      17 -82.0183      18 -82.0868      19 -81.5490      20 -81.8486
      21 -82.2366      22 -82.2645      23 -81.9011      24 -82.3634      25 -83.1367
      26 -82.3688      27 -82.3962      28 -82.7467      29 -82.1985      30 -82.5063
      31 -81.9477      32 -82.5216      33 -82.2927      34 -81.8497      35 -82.0395
      36 -82.2836      37 -82.3665      38 -82.1096      39 -82.9108      40 -82.2291
      41 -81.6660      42 -82.1221      43 -81.8876      44 -81.9773      45 -81.7035
      46 -81.4041      47 -82.2961      48 -82.3850      49 -82.0515      50 -82.0887
      51 -82.1987      52 -81.6021      53 -81.9926      54 -82.2685      55 -82.1610
      56 -82.5012      57 -82.3349      58 -82.4922      59 -82.6325      60 -82.5670
      61 -82.5394      62 -81.8775      63 -82.2531      64 -81.7412      65 -82.6544
      66 -82.0554      67 -40.8378      68 -41.1864      69 -40.8783      70 -41.1655
      71 -41.1825      72 -53.9205      73 -53.6659      74 -54.2193      75 -53.9533
      76 -53.6551      77 -53.9636      78-104.3354      79-104.4168      80-104.6452
      81-104.3584      82-104.4134      83-104.7669      84 -39.9881      85 -39.7776
      86 -39.7783      87 -40.2654      88 -39.7556      89 -39.8596      90 -39.8966
```

The point-charge model gives +0.179 eV for the images. Beyond 4.31 Å the 65 far atoms' potentials differ from the model's by −0.071 V, with a scatter of 0.113 V. So E_corr = 0.179 − (+1)(−0.071) = +0.250 eV.

E_defect − E_perfect = −961.0722 − (−931.5438) = −29.528 eV.

With the second sampling of k the same atoms gave this.

```
   1 F= -.96105034E+03 E0= -.96105034E+03  d E =-.186236E-19
```

There the difference is −961.0503 − (−931.5224) = −29.528 eV. The error bar is √(0.000² + 0.113² + 0.006²), which is rounded to 0.12 eV.

Against the pure elements, with E_F = 0, E_f = −29.528 + (0.250) − (−29.495) + (−4.028) + (+1)(−3.012) = −6.82 ± 0.12 eV. It becomes −6.82 − (−17.98) + (−11.56) = −0.41 eV when F-rich and −6.82 − (−6.88) + (−4.16) = −4.11 eV when F-poor.

##### Charge 0

VASP printed this energy after each step of the relaxation, in eV, and then these last iterations.

```
   1 F= -.95522188E+03 E0= -.95521848E+03  d E =-.678207E-02  mag=    -1.0000
   1 F= -.95590335E+03 E0= -.95590335E+03  d E =-.955903E+03  mag=    -1.0000
   2 F= -.95630349E+03 E0= -.95630349E+03  d E =-.956303E+03  mag=    -1.0000
   3 F= -.95640148E+03 E0= -.95640148E+03  d E =-.956401E+03  mag=    -1.0000
   4 F= -.95650475E+03 E0= -.95650475E+03  d E =-.956505E+03  mag=    -1.0000
   5 F= -.95653058E+03 E0= -.95653058E+03  d E =-.956531E+03  mag=    -1.0000
   6 F= -.95659623E+03 E0= -.95659623E+03  d E =-.956596E+03  mag=    -1.0000
   7 F= -.95666230E+03 E0= -.95666230E+03  d E =-.956662E+03  mag=    -1.0000
   8 F= -.95681119E+03 E0= -.95681119E+03  d E =-.956811E+03  mag=    -1.0000
   9 F= -.95693444E+03 E0= -.95693444E+03  d E =-.956934E+03  mag=    -1.0000
  10 F= -.95698116E+03 E0= -.95698116E+03  d E =-.956981E+03  mag=    -1.0000
  11 F= -.95701145E+03 E0= -.95701145E+03  d E =-.957011E+03  mag=    -1.0000
  12 F= -.95702604E+03 E0= -.95702604E+03  d E =-.957026E+03  mag=    -1.0000
  13 F= -.95669247E+03 E0= -.95669247E+03  d E =-.956692E+03  mag=    -1.0000
  14 F= -.95702903E+03 E0= -.95702903E+03  d E =-.957029E+03  mag=    -1.0000
  15 F= -.95701439E+03 E0= -.95701439E+03  d E =-.957014E+03  mag=    -1.0000
  16 F= -.95703365E+03 E0= -.95703365E+03  d E =-.957034E+03  mag=    -1.0000
  17 F= -.95667311E+03 E0= -.95667311E+03  d E =-.956673E+03  mag=    -1.0000
  18 F= -.95703966E+03 E0= -.95703966E+03  d E =-.957040E+03  mag=    -1.0000
  19 F= -.95699546E+03 E0= -.95699546E+03  d E =-.956995E+03  mag=    -1.0000
  20 F= -.95703705E+03 E0= -.95703705E+03  d E =-.957037E+03  mag=    -1.0000
  21 F= -.95704060E+03 E0= -.95704060E+03  d E =-.957041E+03  mag=    -1.0000
  22 F= -.95691474E+03 E0= -.95691474E+03  d E =-.956915E+03  mag=    -1.0000
  23 F= -.95703248E+03 E0= -.95703248E+03  d E =-.957032E+03  mag=    -1.0000
  24 F= -.95703755E+03 E0= -.95703755E+03  d E =-.957038E+03  mag=    -1.0000
  25 F= -.95566564E+03 E0= -.95566564E+03  d E =-.955666E+03  mag=    -1.0000
   1 F= -.95703929E+03 E0= -.95703929E+03  d E =-.967029E-43  mag=    -1.0000

       N       E                     dE             d eps       ncg     rms          rms(c)
DAV:   1    -0.957039278249E+03   -0.95704E+03   -0.25897E-04   816   0.593E-02    0.162E-02
DAV:   2    -0.957039284561E+03   -0.63121E-05   -0.50569E-05   816   0.326E-02    0.119E-02
DAV:   3    -0.957039286841E+03   -0.22798E-05   -0.19835E-05   816   0.205E-02
   1 F= -.95703929E+03 E0= -.95703929E+03  d E =-.967029E-43  mag=    -1.0000

  free  energy   TOTEN  =      -957.03928684 eV
  energy  without entropy=     -957.03928684  energy(sigma->0) =     -957.03928684
```

It has 1 electron more than the nominal charges would give. It started from PET-OMat's structure, with the bonds round one or two ions bent to hold the extra charge, slightly shaken. In 27 steps F fell by 1.82 eV, E0 ended at −957.0393 eV, and the largest force ended at 0.174 eV/Å. The cell's moment is −1.00 μB. The relaxation and the second sampling of k took 81 min of wall time on 16 CPU cores.

Its atoms are F 1 to 66, Mg 67 to 71, Sc 72 to 77, In 78 to 83 and Sm 84 to 90. These are the relaxed atoms nearest to the defect, and any others that moved far or hold much spin, with the moments that VASP found in their spheres.

| Atom | From the defect (Å) | Offset x, y, z (Å) | Moved (Å) | Moment (μB) |
|---|---|---|---|---|
| Sm87 (the defect's) | 0.00 | 0.00 0.00 0.00 | 0.25 | −0.01 |
| F56 | 2.17 | 2.00 0.20 0.83 | 0.54 | −0.04 |
| F35 | 2.21 | −1.53 −0.80 −1.37 | 0.47 | 0.00 |
| F25 | 2.23 | −1.00 0.99 1.73 | 0.51 | 0.00 |
| F33 | 2.27 | 1.21 −1.53 −1.15 | 0.30 | 0.00 |
| F39 | 2.30 | 0.85 1.02 −1.88 | 0.60 | 0.00 |
| F65 | 2.31 | −1.08 −1.49 1.40 | 0.16 | 0.00 |
| F7 | 2.45 | 0.03 2.45 0.02 | 0.73 | 0.00 |
| F40 | 3.40 | −0.11 −3.40 −0.05 | 0.29 | 0.00 |
| Sc75 | 3.68 | 1.44 3.09 −1.40 | 0.10 | 0.00 |
| In80 | 3.69 | −2.56 −0.25 2.64 | 0.30 | 0.00 |
| F23 | 3.76 | −3.64 −0.11 0.92 | 0.20 | 0.00 |
| Sc74 | 3.76 | −1.26 3.12 1.67 | 0.09 | 0.00 |
| Sm88 | 3.79 | 2.55 −0.30 −2.79 | 0.24 | 0.00 |
| F62 | 3.88 | 1.31 −0.19 3.65 | 0.33 | −0.02 |
| F30 | 3.96 | −2.67 2.92 0.21 | 0.32 | 0.00 |
| In83 | 4.16 | 3.24 −0.20 2.61 | 0.24 | −0.48 |
| F9 | 4.30 | −0.02 3.31 −2.74 | 0.43 | 0.00 |
| F2 | 4.39 | 4.16 −0.47 −1.33 | 0.32 | 0.00 |
| F24 | 4.52 | −1.36 −0.32 4.30 | 0.36 | 0.00 |
| F58 | 4.93 | 4.67 1.18 1.05 | 0.31 | −0.04 |
| F59 | 5.00 | −3.14 −2.61 −2.88 | 0.55 | 0.00 |
| F32 | 5.04 | −0.61 4.90 1.00 | 0.53 | −0.03 |
| F29 | 5.72 | −4.35 −0.23 3.71 | 0.50 | 0.00 |
| F57 | 6.12 | 3.94 −0.23 4.68 | 0.75 | −0.06 |

VASP's levels round the last filled one were these, in eV.

```
 spin component 1
 k-point     1 :       0.2300    0.2280   -0.4580
  band No.  band energies     occupation
    341      -2.0032      1.00000
    342      -1.9767      1.00000
    343      -1.9646      1.00000
    344      -1.9530      1.00000
    345      -1.8651      1.00000
    346      -1.7731      1.00000
    347       4.0565      0.00000
    348       4.6253      0.00000
    349       5.0397      0.00000
    350       5.0905      0.00000
    351       5.1087      0.00000
    352       5.1200      0.00000
 spin component 2
 k-point     1 :       0.2300    0.2280   -0.4580
  band No.  band energies     occupation
    342      -1.9898      1.00000
    343      -1.9704      1.00000
    344      -1.9548      1.00000
    345      -1.8727      1.00000
    346      -1.7783      1.00000
    347       2.9657      1.00000
    348       4.6039      0.00000
    349       5.0370      0.00000
    350       5.0883      0.00000
    351       5.1073      0.00000
    352       5.1176      0.00000
    353       5.1441      0.00000
```

The mean potential at the atoms differs from the perfect cell's so that −0.114 eV is added to each, and the perfect cell's highest filled level, −1.898 eV, is taken away. The shares are from VASP's projections on the atoms.

| Spin | Band | Level (eV) | Filling | Atoms spanned | Largest shares |
|---|---|---|---|---|---|
| up | 346 | 0.01 | 1.00 | 2.7 | F2 59%, F66 10%, F58 5% |
| up | 347 | 5.84 | 0.00 | 3 | In83 56%, F57 6%, F56 5% |
| down | 347 | 4.75 | 1.00 | 2.7 | In83 59%, F57 7%, F58 5% |
| down | 348 | 6.39 | 0.00 | 11 | In79 16%, In81 14%, In82 14% |

E_defect − E_perfect = −957.0393 − (−931.5438) = −25.495 eV.

With the second sampling of k the same atoms gave this.

```
   1 F= -.95701691E+03 E0= -.95701691E+03  d E =-.578504E-35  mag=    -1.0000
```

There the difference is −957.0169 − (−931.5224) = −25.495 eV. The error bar is √(0.001² + 0.007²), which is rounded to 0.01 eV.

Against the pure elements, with E_F = 0, E_f = −25.495 − (−29.495) + (−4.028) = −0.03 ± 0.01 eV. It becomes −0.03 − (−17.98) + (−11.56) = 6.39 eV when F-rich and −0.03 − (−6.88) + (−4.16) = 2.69 eV when F-poor.

##### Charge −1

VASP printed this energy after each step of the relaxation, in eV, and then these last iterations.

```
   1 F= -.94640619E+03 E0= -.94640097E+03  d E =-.104296E-01
   1 F= -.95091273E+03 E0= -.95091103E+03  d E =-.950913E+03
   2 F= -.95119187E+03 E0= -.95119187E+03  d E =-.951192E+03
   3 F= -.95143664E+03 E0= -.95143664E+03  d E =-.951437E+03
   4 F= -.95165819E+03 E0= -.95165819E+03  d E =-.951658E+03
   5 F= -.95172368E+03 E0= -.95172368E+03  d E =-.951724E+03
   6 F= -.95186377E+03 E0= -.95186377E+03  d E =-.951864E+03
   7 F= -.95190882E+03 E0= -.95190882E+03  d E =-.951909E+03
   8 F= -.95184671E+03 E0= -.95184671E+03  d E =-.951847E+03
   9 F= -.95197223E+03 E0= -.95197223E+03  d E =-.951972E+03
  10 F= -.95205521E+03 E0= -.95205521E+03  d E =-.952055E+03
  11 F= -.95213209E+03 E0= -.95213209E+03  d E =-.952132E+03
  12 F= -.95238715E+03 E0= -.95238715E+03  d E =-.952387E+03
  13 F= -.95272365E+03 E0= -.95272365E+03  d E =-.952724E+03
  14 F= -.95316429E+03 E0= -.95316429E+03  d E =-.953164E+03
  15 F= -.95334635E+03 E0= -.95334635E+03  d E =-.953346E+03
  16 F= -.95339311E+03 E0= -.95339311E+03  d E =-.953393E+03
  17 F= -.95348827E+03 E0= -.95348827E+03  d E =-.953488E+03
  18 F= -.95353331E+03 E0= -.95353331E+03  d E =-.953533E+03
  19 F= -.95356165E+03 E0= -.95356165E+03  d E =-.953562E+03
  20 F= -.95353758E+03 E0= -.95353758E+03  d E =-.953538E+03
  21 F= -.95358398E+03 E0= -.95358398E+03  d E =-.953584E+03
  22 F= -.95359340E+03 E0= -.95359340E+03  d E =-.953593E+03
  23 F= -.95361140E+03 E0= -.95361140E+03  d E =-.953611E+03
  24 F= -.95362798E+03 E0= -.95362798E+03  d E =-.953628E+03
  25 F= -.95364881E+03 E0= -.95364881E+03  d E =-.953649E+03
  26 F= -.95365740E+03 E0= -.95365740E+03  d E =-.953657E+03
  27 F= -.95368912E+03 E0= -.95368912E+03  d E =-.953689E+03
  28 F= -.95351461E+03 E0= -.95351461E+03  d E =-.953515E+03
  29 F= -.95372114E+03 E0= -.95372114E+03  d E =-.953721E+03
  30 F= -.95372855E+03 E0= -.95372855E+03  d E =-.953729E+03
  31 F= -.95376233E+03 E0= -.95376233E+03  d E =-.953762E+03
  32 F= -.95377585E+03 E0= -.95377585E+03  d E =-.953776E+03
  33 F= -.95378802E+03 E0= -.95378802E+03  d E =-.953788E+03
  34 F= -.95358719E+03 E0= -.95358719E+03  d E =-.953587E+03
  35 F= -.95379576E+03 E0= -.95379576E+03  d E =-.953796E+03
  36 F= -.95380166E+03 E0= -.95380166E+03  d E =-.953802E+03
  37 F= -.95381315E+03 E0= -.95381315E+03  d E =-.953813E+03
  38 F= -.95325427E+03 E0= -.95325427E+03  d E =-.953254E+03
  39 F= -.95382073E+03 E0= -.95382073E+03  d E =-.953821E+03
  40 F= -.95380048E+03 E0= -.95380048E+03  d E =-.953800E+03
  41 F= -.95382338E+03 E0= -.95382338E+03  d E =-.953823E+03
  42 F= -.95382748E+03 E0= -.95382748E+03  d E =-.953827E+03
  43 F= -.95379286E+03 E0= -.95379286E+03  d E =-.953793E+03
  44 F= -.95383032E+03 E0= -.95383032E+03  d E =-.953830E+03
  45 F= -.95383402E+03 E0= -.95383402E+03  d E =-.953834E+03
  46 F= -.95343714E+03 E0= -.95343714E+03  d E =-.953437E+03
  47 F= -.95383196E+03 E0= -.95383196E+03  d E =-.953832E+03
  48 F= -.95383408E+03 E0= -.95383408E+03  d E =-.953834E+03
  49 F= -.95381084E+03 E0= -.95381084E+03  d E =-.953811E+03
  50 F= -.95384000E+03 E0= -.95384000E+03  d E =-.953840E+03
  51 F= -.95384252E+03 E0= -.95384252E+03  d E =-.953843E+03
  52 F= -.95368736E+03 E0= -.95368736E+03  d E =-.953687E+03
  53 F= -.95384220E+03 E0= -.95384220E+03  d E =-.953842E+03
  54 F= -.95384756E+03 E0= -.95384756E+03  d E =-.953848E+03
  55 F= -.95384820E+03 E0= -.95384820E+03  d E =-.953848E+03
  56 F= -.95386063E+03 E0= -.95386063E+03  d E =-.953861E+03
  57 F= -.95382785E+03 E0= -.95382785E+03  d E =-.953828E+03
  58 F= -.95386643E+03 E0= -.95386643E+03  d E =-.953866E+03
  59 F= -.95386735E+03 E0= -.95386735E+03  d E =-.953867E+03
   1 F= -.95386847E+03 E0= -.95386847E+03  d E =-.187487E-26

       N       E                     dE             d eps       ncg     rms          rms(c)
DAV:   1    -0.953868467433E+03   -0.95387E+03   -0.38236E-05   384   0.269E-02    0.135E-02
DAV:   2    -0.953868467710E+03   -0.27749E-06   -0.81555E-06   384   0.113E-02    0.733E-03
DAV:   3    -0.953868467745E+03   -0.34648E-07   -0.31150E-06   384   0.759E-03
   1 F= -.95386847E+03 E0= -.95386847E+03  d E =-.187487E-26

  free  energy   TOTEN  =      -953.86846775 eV
  energy  without entropy=     -953.86846775  energy(sigma->0) =     -953.86846775
```

It has 2 electrons more than the nominal charges would give. It started from the perfect crystal's positions, slightly shaken. In 61 steps F fell by 7.46 eV, E0 ended at −953.8685 eV, and the largest force ended at 0.193 eV/Å. Its electrons are even in number, and this run had no unpaired spins. The relaxation and the second sampling of k took 106 min of wall time on 16 CPU cores.

Its atoms are F 1 to 66, Mg 67 to 71, Sc 72 to 77, In 78 to 83 and Sm 84 to 90. These are the relaxed atoms nearest to the defect, and any others that moved far.

| Atom | From the defect (Å) | Offset x, y, z (Å) | Moved (Å) |
|---|---|---|---|
| Sm87 (the defect's) | 0.00 | 0.00 0.00 0.00 | 0.31 |
| F25 | 2.15 | −1.06 1.18 1.45 | 0.48 |
| F65 | 2.16 | −0.98 −1.65 0.99 | 0.22 |
| F56 | 2.21 | 2.05 −0.11 0.81 | 0.48 |
| F35 | 2.22 | −1.47 −0.43 −1.60 | 0.28 |
| F39 | 2.32 | 0.93 1.09 −1.82 | 0.33 |
| F33 | 2.33 | 1.06 −1.52 −1.41 | 0.22 |
| F7 | 2.78 | 0.02 2.78 −0.14 | 0.55 |
| F40 | 3.65 | −0.08 −3.64 −0.23 | 0.31 |
| F23 | 3.79 | −3.72 0.00 0.76 | 0.19 |
| Sc74 | 3.80 | −1.36 3.22 1.50 | 0.15 |
| Sc75 | 3.80 | 1.43 3.15 −1.57 | 0.11 |
| Sm88 | 3.89 | 2.47 −0.25 −3.00 | 0.21 |
| F62 | 3.93 | 1.56 −0.12 3.60 | 0.08 |
| F30 | 4.13 | −2.63 3.18 −0.10 | 0.36 |
| In83 | 4.17 | 3.36 −0.16 2.47 | 0.44 |
| In80 | 4.34 | −3.24 −0.15 2.89 | 1.08 |
| F57 | 5.98 | 4.04 −1.15 4.25 | 1.09 |
| F29 | 6.06 | 4.88 0.89 3.48 | 2.32 |

These pairs are much closer than any of their kind in the perfect crystal: In–Sc at 3.00 Å.

VASP's levels round the last filled one were these, in eV.

```
 k-point     1 :       0.2300    0.2280   -0.4580
  band No.  band energies     occupation
    342      -1.7058      2.00000
    343      -1.6786      2.00000
    344      -1.6078      2.00000
    345      -1.4037      2.00000
    346      -1.1136      2.00000
    347       1.9252      2.00000
    348       4.5155      0.00000
    349       4.9880      0.00000
    350       5.0888      0.00000
    351       5.1302      0.00000
    352       5.1580      0.00000
    353       5.2753      0.00000
```

The mean potential at the atoms differs from the perfect cell's so that −0.151 eV is added to each, and the perfect cell's highest filled level, −1.898 eV, is taken away. The shares are from VASP's projections on the atoms.

| Band | Level (eV) | Filling | Atoms spanned | Largest shares |
|---|---|---|---|---|
| 344 | 0.14 | 1.00 | 8.1 | F57 23%, F23 18%, F24 11% |
| 345 | 0.34 | 1.00 | 1.4 | F23 83%, F66 4%, F58 3% |
| 346 | 0.63 | 1.00 | 3.4 | F57 38%, F29 36%, F19 9% |
| 347 | 3.67 | 1.00 | 3.1 | In80 54%, Sc76 11%, F23 7% |
| 348 | 6.26 | 0.00 | 10.6 | In81 18%, In78 16%, In82 13% |

An extra carrier sits on In80, 4.3 Å away, so this state is a polaron at a distance from the defect, and a nearer ion might bind it more strongly.

VASP's potentials at the atoms were these, in eV.

```
       1 -81.7131       2 -81.2487       3 -82.7132       4 -82.7890       5 -82.5820
       6 -82.3671       7 -82.3137       8 -82.1967       9 -82.2439      10 -82.1273
      11 -82.4500      12 -81.4634      13 -81.4691      14 -82.3226      15 -82.1109
      16 -82.2549      17 -82.3827      18 -82.5307      19 -81.4749      20 -82.1370
      21 -82.2071      22 -82.1037      23 -80.6914      24 -81.2064      25 -81.9172
      26 -82.6733      27 -81.6856      28 -82.1560      29 -81.3709      30 -82.3290
      31 -81.6189      32 -82.1477      33 -82.2228      34 -82.0448      35 -81.8714
      36 -82.7019      37 -82.7924      38 -82.3886      39 -82.8676      40 -81.9653
      41 -82.1653      42 -82.3093      43 -82.1976      44 -82.2725      45 -81.3014
      46 -81.6867      47 -81.9149      48 -82.4167      49 -82.3540      50 -82.4487
      51 -82.5038      52 -81.5416      53 -82.1384      54 -82.3233      55 -82.1679
      56 -81.8382      57 -81.3013      58 -81.8970      59 -82.8735      60 -82.0276
      61 -81.5776      62 -81.6104      63 -82.2016      64 -81.3517      65 -81.7268
      66 -82.2321      67 -41.1444      68 -40.8985      69 -41.1445      70 -40.9737
      71 -40.9778      72 -53.8424      73 -53.3230      74 -53.6010      75 -53.9722
      76 -53.3164      77 -53.3637      78-104.7695      79-104.5236      80-102.9959
      81-104.7952      82-104.5429      83-104.2441      84 -40.2285      85 -40.2301
      86 -40.1788      87 -39.8075      88 -40.0809      89 -40.3029      90 -40.2393
```

The point-charge model gives +0.179 eV for the images. Beyond 4.31 Å the 66 far atoms' potentials differ from the model's by −0.224 V, with a scatter of 0.364 V. So E_corr = 0.179 − (−1)(−0.224) = −0.045 eV.

E_defect − E_perfect = −953.8685 − (−931.5438) = −22.325 eV.

With the second sampling of k the same atoms gave this.

```
   1 F= -.95384374E+03 E0= -.95384374E+03  d E =-.311404E-34
```

There the difference is −953.8437 − (−931.5224) = −22.321 eV. The error bar is √(0.003² + 0.364² + 0.008²), which is rounded to 0.37 eV.

Against the pure elements, with E_F = 0, E_f = −22.325 + (−0.045) − (−29.495) + (−4.028) + (−1)(−3.012) = 6.11 ± 0.37 eV. It becomes 6.11 − (−17.98) + (−11.56) = 12.52 eV when F-rich and 6.11 − (−6.88) + (−4.16) = 8.83 eV when F-poor.

##### Its transition levels

Its lowest states cross where E_F = (6.11 − (−6.82))/2 = 6.47 eV, from +1 to −1.

#### The Sm-on-Sc antisite, on site Sc3

##### Charge 0

VASP printed this energy after each step of the relaxation, in eV, and then these last iterations.

```
   1 F= -.95007636E+03 E0= -.95007636E+03  d E =-.152252E-29
   1 F= -.95016092E+03 E0= -.95016092E+03  d E =-.950161E+03
   2 F= -.95019693E+03 E0= -.95019693E+03  d E =-.950197E+03
   3 F= -.95020537E+03 E0= -.95020537E+03  d E =-.950205E+03
   4 F= -.95020006E+03 E0= -.95020006E+03  d E =-.950200E+03
   5 F= -.95020604E+03 E0= -.95020604E+03  d E =-.950206E+03
   6 F= -.95016037E+03 E0= -.95016037E+03  d E =-.950160E+03
   7 F= -.95021255E+03 E0= -.95021255E+03  d E =-.950213E+03
   8 F= -.95020863E+03 E0= -.95020863E+03  d E =-.950209E+03
   9 F= -.95021243E+03 E0= -.95021243E+03  d E =-.950212E+03
  10 F= -.95005009E+03 E0= -.95005009E+03  d E =-.950050E+03
  11 F= -.95020441E+03 E0= -.95020441E+03  d E =-.950204E+03
  12 F= -.95021341E+03 E0= -.95021341E+03  d E =-.950213E+03
  13 F= -.94981330E+03 E0= -.94981330E+03  d E =-.949813E+03
  14 F= -.95021502E+03 E0= -.95021502E+03  d E =-.950215E+03
   1 F= -.95021567E+03 E0= -.95021567E+03  d E =-.108443E-16

       N       E                     dE             d eps       ncg     rms          rms(c)
DAV:   1    -0.950215667510E+03   -0.95022E+03   -0.12848E-05   408   0.162E-02    0.764E-03
DAV:   2    -0.950215668057E+03   -0.54666E-06   -0.40847E-06   356   0.926E-03    0.440E-03
DAV:   3    -0.950215668210E+03   -0.15360E-06   -0.18716E-06   356   0.536E-03
   1 F= -.95021567E+03 E0= -.95021567E+03  d E =-.108443E-16

  free  energy   TOTEN  =      -950.21566821 eV
  energy  without entropy=     -950.21566821  energy(sigma->0) =     -950.21566821
```

At this charge every ion could keep its nominal one. It started from PET-OMat's structure, slightly shaken. In 16 steps F fell by 0.14 eV, E0 ended at −950.2157 eV, and the largest force ended at 0.109 eV/Å. Its electrons are even in number, and this run had no unpaired spins. The relaxation and the second sampling of k took 28 min of wall time on 16 CPU cores.

Its atoms are F 1 to 66, Mg 67 to 72, Sc 73 to 77, In 78 to 83 and Sm 84 to 90. These are the relaxed atoms nearest to the defect, and any others that moved far.

| Atom | From the defect (Å) | Offset x, y, z (Å) | Moved (Å) |
|---|---|---|---|
| Sm87 (the defect's) | 0.00 | 0.00 0.00 0.00 | 0.03 |
| F31 | 2.18 | 1.78 −0.18 1.24 | 0.29 |
| F7 | 2.21 | 0.97 0.00 −1.99 | 0.31 |
| F30 | 2.25 | −1.82 −0.12 −1.32 | 0.25 |
| F25 | 2.30 | 0.31 −2.26 −0.33 | 0.16 |
| F32 | 2.30 | 0.50 2.24 −0.19 | 0.21 |
| F28 | 2.32 | −1.45 1.33 1.23 | 0.16 |
| F27 | 2.32 | −1.39 −1.30 1.32 | 0.16 |
| Mg69 | 3.40 | −2.39 0.02 2.41 | 0.05 |
| F19 | 3.65 | −0.79 0.10 3.56 | 0.06 |
| In83 | 3.69 | −1.00 3.45 0.87 | 0.08 |
| In80 | 3.70 | −1.12 −3.42 0.86 | 0.08 |
| F63 | 3.91 | 3.73 −0.06 −1.20 | 0.17 |
| Mg71 | 4.00 | 1.37 3.39 −1.62 | 0.03 |

VASP's levels round the last filled one were these, in eV.

```
 k-point     1 :       0.2300    0.2280   -0.4580
  band No.  band energies     occupation
    337      -2.0672      2.00000
    338      -2.0534      2.00000
    339      -1.9843      2.00000
    340      -1.9632      2.00000
    341      -1.8913      2.00000
    342      -1.8403      2.00000
    343       4.4760      0.00000
    344       4.9991      0.00000
    345       5.0157      0.00000
    346       5.1502      0.00000
    347       5.2440      0.00000
    348       5.2866      0.00000
```

The mean potential at the atoms differs from the perfect cell's so that −0.045 eV is added to each, and the perfect cell's highest filled level, −1.898 eV, is taken away. The shares are from VASP's projections on the atoms.

| Band | Level (eV) | Filling | Atoms spanned | Largest shares |
|---|---|---|---|---|
| 342 | 0.01 | 1.00 | 4 | F35 43%, F2 23%, F33 6% |
| 343 | 6.33 | 0.00 | 11.4 | In79 16%, In82 16%, In78 14% |

E_defect − E_perfect = −950.2157 − (−931.5438) = −18.672 eV.

With the second sampling of k the same atoms gave this.

```
   1 F= -.95019403E+03 E0= -.95019403E+03  d E =-.171494E-19
```

There the difference is −950.1940 − (−931.5224) = −18.672 eV. The error bar is √(0.000² + 0.005²), which is rounded to 0.01 eV.

Against the pure elements, with E_F = 0, E_f = −18.672 − (−29.495) + (−11.084) = −0.26 ± 0.01 eV. It becomes −0.26 − (−17.98) + (−16.88) = 0.84 eV when F-rich and −0.26 − (−6.88) + (−5.78) = 0.84 eV when F-poor.

##### Its transition levels

Only charge 0 counts as a state of its own, so no level is found.

#### The Sm-on-In antisite, on site In2

##### Charge 0

VASP printed this energy after each step of the relaxation, in eV, and then these last iterations.

```
   1 F= -.94487036E+03 E0= -.94487036E+03  d E =-.494162E-18
   1 F= -.94493668E+03 E0= -.94493668E+03  d E =-.944937E+03
   2 F= -.94499825E+03 E0= -.94499825E+03  d E =-.944998E+03
   3 F= -.94500209E+03 E0= -.94500209E+03  d E =-.945002E+03
   4 F= -.94500897E+03 E0= -.94500897E+03  d E =-.945009E+03
   5 F= -.94501108E+03 E0= -.94501108E+03  d E =-.945011E+03
   6 F= -.94501203E+03 E0= -.94501203E+03  d E =-.945012E+03
   1 F= -.94501282E+03 E0= -.94501282E+03  d E =-.194735E-12

       N       E                     dE             d eps       ncg     rms          rms(c)
...
DAV:   7    -0.945013612550E+03    0.68562E-03   -0.87170E-03   976   0.318E-01    0.137E-01
DAV:   8    -0.945013596875E+03    0.15675E-04   -0.19707E-03   840   0.155E-01    0.162E-01
DAV:   9    -0.945012874022E+03    0.72285E-03   -0.12464E-03   720   0.231E-01    0.949E-02
DAV:  10    -0.945013070626E+03   -0.19660E-03   -0.64488E-03   848   0.261E-01    0.120E-01
DAV:  11    -0.945012820044E+03    0.25058E-03   -0.21428E-03   856   0.168E-01    0.193E-02
DAV:  12    -0.945012817718E+03    0.23255E-05   -0.13298E-04   416   0.463E-02
   1 F= -.94501282E+03 E0= -.94501282E+03  d E =-.194735E-12

  free  energy   TOTEN  =      -945.01281772 eV
  energy  without entropy=     -945.01281772  energy(sigma->0) =     -945.01281772
```

At this charge every ion could keep its nominal one. It started from PET-OMat's structure, slightly shaken. In 8 steps F fell by 0.14 eV, E0 ended at −945.0128 eV, and the largest force ended at 0.038 eV/Å. Its electrons are even in number, and this run had no unpaired spins. The relaxation and the second sampling of k took 20 min of wall time on 16 CPU cores.

Its atoms are F 1 to 66, Mg 67 to 72, Sc 73 to 78, In 79 to 83 and Sm 84 to 90. These are the relaxed atoms nearest to the defect, and any others that moved far.

| Atom | From the defect (Å) | Offset x, y, z (Å) | Moved (Å) |
|---|---|---|---|
| Sm87 (the defect's) | 0.00 | 0.00 0.00 0.00 | 0.02 |
| F19 | 2.18 | −1.76 0.12 −1.28 | 0.17 |
| F16 | 2.21 | −0.83 −0.12 2.05 | 0.20 |
| F20 | 2.26 | 1.88 0.14 1.24 | 0.19 |
| F22 | 2.29 | −0.36 2.25 0.30 | 0.11 |
| F21 | 2.30 | −0.54 −2.23 0.13 | 0.10 |
| F14 | 2.31 | 1.34 −1.35 −1.32 | 0.10 |
| F15 | 2.32 | 1.31 1.33 −1.38 | 0.11 |
| Mg72 | 3.38 | 2.33 −0.01 −2.45 | 0.04 |
| F31 | 3.67 | 0.72 −0.08 −3.60 | 0.05 |
| Sc74 | 3.68 | 0.83 −3.44 −1.01 | 0.05 |
| Sc77 | 3.68 | 0.94 3.41 −1.01 | 0.06 |
| F53 | 3.84 | −3.65 0.08 1.16 | 0.09 |
| Mg67 | 3.98 | −1.57 −3.36 1.43 | 0.02 |

VASP's levels round the last filled one were these, in eV.

```
 k-point     1 :       0.2300    0.2280   -0.4580
  band No.  band energies     occupation
    336      -2.1730      2.00000
    337      -2.1475      2.00000
    338      -2.0834      2.00000
    339      -2.0721      2.00000
    340      -2.0092      2.00000
    341      -1.9548      2.00000
    342       4.5664      0.00000
    343       4.9410      0.00000
    344       5.0100      0.00000
    345       5.0313      0.00000
    346       5.0916      0.00000
    347       5.1153      0.00000
```

The mean potential at the atoms differs from the perfect cell's so that +0.047 eV is added to each, and the perfect cell's highest filled level, −1.898 eV, is taken away. The shares are from VASP's projections on the atoms.

| Band | Level (eV) | Filling | Atoms spanned | Largest shares |
|---|---|---|---|---|
| 341 | −0.01 | 1.00 | 4.3 | F2 38%, F35 29%, F66 5% |
| 342 | 6.51 | 0.00 | 8.2 | In82 26%, In79 18%, In81 12% |

E_defect − E_perfect = −945.0128 − (−931.5438) = −13.469 eV.

With the second sampling of k the same atoms gave this.

```
   1 F= -.94499100E+03 E0= -.94499100E+03  d E =-.220504E-13
```

There the difference is −944.9910 − (−931.5224) = −13.469 eV. The error bar is √(0.000² + 0.000²), which is rounded to 0.01 eV.

Against the pure elements, with E_F = 0, E_f = −13.469 − (−29.495) + (−22.216) = −6.19 ± 0.01 eV. It becomes −6.19 − (−17.98) + (−11.05) = 0.73 eV when F-rich and −6.19 − (−6.88) + (0.04) = 0.73 eV when F-poor.

##### Its transition levels

Only charge 0 counts as a state of its own, so no level is found.

#### The Mg vacancy, on site Mg2

##### Charge 0

VASP printed this energy after each step of the relaxation, in eV, and then these last iterations.

```
   1 F= -.91316167E+03 E0= -.91315463E+03  d E =-.140818E-01  mag=     2.0000
   1 F= -.91350915E+03 E0= -.91350458E+03  d E =-.913509E+03  mag=     2.0000
   2 F= -.91321784E+03 E0= -.91321383E+03  d E =-.913218E+03  mag=     2.0000
   3 F= -.91360086E+03 E0= -.91359656E+03  d E =-.913601E+03  mag=     2.0000
   4 F= -.91339954E+03 E0= -.91339652E+03  d E =-.913400E+03  mag=     2.0000
   5 F= -.91366881E+03 E0= -.91366473E+03  d E =-.913669E+03  mag=     2.0000
   6 F= -.91361807E+03 E0= -.91361511E+03  d E =-.913618E+03  mag=     2.0000
   7 F= -.91339468E+03 E0= -.91339468E+03  d E =-.913395E+03  mag=     2.0000
   8 F= -.91371962E+03 E0= -.91371951E+03  d E =-.913720E+03  mag=     2.0000
   9 F= -.91359778E+03 E0= -.91359778E+03  d E =-.913598E+03  mag=     2.0000
  10 F= -.91379551E+03 E0= -.91379551E+03  d E =-.913796E+03  mag=     2.0000
  11 F= -.91382579E+03 E0= -.91382579E+03  d E =-.913826E+03  mag=     2.0000
  12 F= -.91388460E+03 E0= -.91388460E+03  d E =-.913885E+03  mag=     2.0000
  13 F= -.91390006E+03 E0= -.91390006E+03  d E =-.913900E+03  mag=     2.0000
  14 F= -.91392165E+03 E0= -.91392165E+03  d E =-.913922E+03  mag=     2.0000
  15 F= -.91358796E+03 E0= -.91358796E+03  d E =-.913588E+03  mag=     2.0000
  16 F= -.91393929E+03 E0= -.91393929E+03  d E =-.913939E+03  mag=     2.0000
  17 F= -.91368880E+03 E0= -.91368880E+03  d E =-.913689E+03  mag=     2.0000
  18 F= -.91393931E+03 E0= -.91393931E+03  d E =-.913939E+03  mag=     2.0000
  19 F= -.91390245E+03 E0= -.91390245E+03  d E =-.913902E+03  mag=     2.0000
  20 F= -.91394173E+03 E0= -.91394173E+03  d E =-.913942E+03  mag=     2.0000
  21 F= -.91394509E+03 E0= -.91394509E+03  d E =-.913945E+03  mag=     2.0000
  22 F= -.91395531E+03 E0= -.91395531E+03  d E =-.913955E+03  mag=     2.0000
  23 F= -.91369826E+03 E0= -.91369826E+03  d E =-.913698E+03  mag=     2.0000
  24 F= -.91396711E+03 E0= -.91396711E+03  d E =-.913967E+03  mag=     2.0000
  25 F= -.91371938E+03 E0= -.91371938E+03  d E =-.913719E+03  mag=     2.0000
  26 F= -.91395728E+03 E0= -.91395728E+03  d E =-.913957E+03  mag=     2.0000
  27 F= -.91390119E+03 E0= -.91390119E+03  d E =-.913901E+03  mag=     2.0000
  28 F= -.91395388E+03 E0= -.91395388E+03  d E =-.913954E+03  mag=     2.0000
  29 F= -.91395655E+03 E0= -.91395655E+03  d E =-.913957E+03  mag=     2.0000
  30 F= -.91395584E+03 E0= -.91395584E+03  d E =-.913956E+03  mag=     2.0000
  31 F= -.91397478E+03 E0= -.91397478E+03  d E =-.913975E+03  mag=     2.0000
  32 F= -.91382161E+03 E0= -.91382161E+03  d E =-.913822E+03  mag=     2.0000
  33 F= -.91399888E+03 E0= -.91399888E+03  d E =-.913999E+03  mag=     2.0000
  34 F= -.91389864E+03 E0= -.91389864E+03  d E =-.913899E+03  mag=     2.0000
  35 F= -.91399850E+03 E0= -.91399850E+03  d E =-.913998E+03  mag=     2.0000
  36 F= -.91396718E+03 E0= -.91396718E+03  d E =-.913967E+03  mag=     2.0000
  37 F= -.91399859E+03 E0= -.91399859E+03  d E =-.913999E+03  mag=     2.0000
  38 F= -.91400239E+03 E0= -.91400239E+03  d E =-.914002E+03  mag=     2.0000
  39 F= -.91384031E+03 E0= -.91384031E+03  d E =-.913840E+03  mag=     2.0000
  40 F= -.91399720E+03 E0= -.91399720E+03  d E =-.913997E+03  mag=     2.0000
   1 F= -.91399800E+03 E0= -.91399800E+03  d E =-.495972E-19  mag=     2.0000

       N       E                     dE             d eps       ncg     rms          rms(c)
DAV:   1    -0.913998000226E+03   -0.91400E+03   -0.40891E-05   784   0.312E-02    0.191E-02
DAV:   2    -0.913998000165E+03    0.61846E-07   -0.13491E-05   784   0.146E-02    0.104E-02
DAV:   3    -0.913997999979E+03    0.18600E-06   -0.57887E-06   736   0.105E-02
   1 F= -.91399800E+03 E0= -.91399800E+03  d E =-.495972E-19  mag=     2.0000

  free  energy   TOTEN  =      -913.99799998 eV
  energy  without entropy=     -913.99799998  energy(sigma->0) =     -913.99799998
```

It has 2 holes more than the nominal charges would give. It started from PET-OMat's structure, slightly shaken. In 42 steps F fell by 0.84 eV, E0 ended at −913.9980 eV, and the largest force ended at 0.145 eV/Å. The cell's moment is 2.00 μB. The relaxation and the second sampling of k took 189 min of wall time on 16 CPU cores.

Its atoms are F 1 to 66, Mg 67 to 71, Sc 72 to 77, In 78 to 83 and Sm 84 to 89. These are the relaxed atoms nearest to the defect, and any others that moved far or hold much spin, with the moments that VASP found in their spheres.

| Atom | From the defect (Å) | Offset x, y, z (Å) | Moved (Å) | Moment (μB) |
|---|---|---|---|---|
| F35 | 1.77 | −1.15 −0.30 −1.31 | 0.45 | 0.53 |
| F25 | 2.11 | −1.02 1.32 1.29 | 0.10 | 0.00 |
| F33 | 2.17 | 0.50 −1.29 −1.67 | 0.64 | 0.37 |
| F65 | 2.22 | −0.96 −1.36 1.46 | 0.20 | 0.00 |
| F56 | 2.32 | 2.29 −0.03 0.36 | 0.92 | 0.51 |
| F39 | 2.53 | 0.76 1.53 −1.87 | 0.64 | 0.00 |
| In80 | 3.32 | −2.27 0.00 2.42 | 0.08 | 0.00 |
| F40 | 3.38 | −0.28 −3.37 −0.06 | 0.03 | 0.00 |
| F7 | 3.40 | −0.15 3.40 −0.08 | 0.05 | 0.00 |
| Sm87 | 3.54 | 2.23 0.05 −2.74 | 0.17 | −0.01 |
| F23 | 3.76 | −3.64 0.05 0.92 | 0.19 | 0.00 |
| Sc72 | 3.88 | 1.24 −3.43 −1.31 | 0.07 | 0.00 |
| Sc74 | 3.88 | −1.30 3.30 1.58 | 0.08 | 0.00 |
| Sc75 | 3.89 | 1.39 3.38 −1.35 | 0.04 | 0.00 |
| F2 | 3.92 | 3.81 −0.19 −0.93 | 0.24 | 0.41 |
| F9 | 4.83 | 0.27 3.76 −3.02 | 0.40 | 0.00 |

These pairs are much closer than any of their kind in the perfect crystal: F–F at 1.96 Å.

VASP's levels round the last filled one were these, in eV.

```
 spin component 1
 k-point     1 :       0.2300    0.2280   -0.4580
  band No.  band energies     occupation
    337      -2.2203      1.00000
    338      -2.2157      1.00000
    339      -2.2006      1.00000
    340      -2.1193      1.00000
    341      -2.0895      1.00000
    342      -1.9679      1.00000
    343       4.2782      0.00000
    344       4.5127      0.00000
    345       4.8536      0.00000
    346       4.9388      0.00000
    347       5.0469      0.00000
    348       5.1166      0.00000
 spin component 2
 k-point     1 :       0.2300    0.2280   -0.4580
  band No.  band energies     occupation
    335      -2.2130      1.00000
    336      -2.2011      1.00000
    337      -2.1438      1.00000
    338      -2.0857      1.00000
    339      -2.0552      1.00000
    340      -1.9511      1.00000
    341      -0.9442      0.00000
    342       0.0379      0.00000
    343       4.2910      0.00000
    344       4.5550      0.00000
    345       4.8538      0.00000
    346       4.9428      0.00000
```

The mean potential at the atoms differs from the perfect cell's so that +0.146 eV is added to each, and the perfect cell's highest filled level, −1.898 eV, is taken away. The shares are from VASP's projections on the atoms.

| Spin | Band | Level (eV) | Filling | Atoms spanned | Largest shares |
|---|---|---|---|---|---|
| up | 342 | 0.08 | 1.00 | 4.8 | F65 36%, F25 25%, F61 9% |
| up | 343 | 6.32 | 0.00 | 13.3 | In83 15%, In79 12%, In81 12% |
| down | 340 | 0.09 | 1.00 | 5.2 | F65 36%, F25 22%, F61 8% |
| down | 341 | 1.10 | 0.00 | 2.1 | F56 53%, F2 43% |
| down | 342 | 2.08 | 0.00 | 2.3 | F35 54%, F33 38%, F26 3% |

E_defect − E_perfect = −913.9980 − (−931.5438) = 17.546 eV.

With the second sampling of k the same atoms gave this.

```
   1 F= -.91397626E+03 E0= -.91397626E+03  d E =-.105704E-18  mag=     2.0000
```

There the difference is −913.9763 − (−931.5224) = 17.546 eV. The error bar is √(0.000² + 0.010²), which is rounded to 0.01 eV.

Against the pure elements, with E_F = 0, E_f = 17.546 + (−4.028) = 13.52 ± 0.01 eV. It becomes 13.52 + (−11.56) = 1.96 eV when F-rich and 13.52 + (−4.16) = 9.35 eV when F-poor.

##### Charge −1

VASP printed this energy after each step of the relaxation, in eV, and then these last iterations.

```
   1 F= -.91367611E+03 E0= -.91367611E+03  d E =-.139280E-30  mag=     1.0000
   1 F= -.91449414E+03 E0= -.91449414E+03  d E =-.914494E+03  mag=     1.0000
   2 F= -.91509909E+03 E0= -.91509909E+03  d E =-.915099E+03  mag=     1.0000
   3 F= -.91518084E+03 E0= -.91518084E+03  d E =-.915181E+03  mag=     1.0000
   4 F= -.91528026E+03 E0= -.91528026E+03  d E =-.915280E+03  mag=     1.0000
   5 F= -.91532509E+03 E0= -.91532509E+03  d E =-.915325E+03  mag=     1.0000
   6 F= -.91536042E+03 E0= -.91536042E+03  d E =-.915360E+03  mag=     1.0000
   7 F= -.91538481E+03 E0= -.91538481E+03  d E =-.915385E+03  mag=     1.0000
   8 F= -.91539491E+03 E0= -.91539491E+03  d E =-.915395E+03  mag=     1.0000
   9 F= -.91540511E+03 E0= -.91540511E+03  d E =-.915405E+03  mag=     1.0000
  10 F= -.91528129E+03 E0= -.91528129E+03  d E =-.915281E+03  mag=     1.0000
  11 F= -.91541335E+03 E0= -.91541335E+03  d E =-.915413E+03  mag=     1.0000
  12 F= -.91531664E+03 E0= -.91531664E+03  d E =-.915317E+03  mag=     1.0000
  13 F= -.91540990E+03 E0= -.91540990E+03  d E =-.915410E+03  mag=     1.0000
  14 F= -.91537643E+03 E0= -.91537643E+03  d E =-.915376E+03  mag=     1.0000
  15 F= -.91541209E+03 E0= -.91541209E+03  d E =-.915412E+03  mag=     1.0000
  16 F= -.91541784E+03 E0= -.91541784E+03  d E =-.915418E+03  mag=     1.0000
  17 F= -.91540417E+03 E0= -.91540417E+03  d E =-.915404E+03  mag=     1.0000
  18 F= -.91542168E+03 E0= -.91542168E+03  d E =-.915422E+03  mag=     1.0000
  19 F= -.91524444E+03 E0= -.91524444E+03  d E =-.915244E+03  mag=     1.0000
  20 F= -.91542220E+03 E0= -.91542220E+03  d E =-.915422E+03  mag=     1.0000
  21 F= -.91535700E+03 E0= -.91535700E+03  d E =-.915357E+03  mag=     1.0000
  22 F= -.91542047E+03 E0= -.91542047E+03  d E =-.915420E+03  mag=     1.0000
  23 F= -.91542344E+03 E0= -.91542344E+03  d E =-.915423E+03  mag=     1.0000
   1 F= -.91542428E+03 E0= -.91542428E+03  d E =-.273772E-12  mag=     1.0000
   1 F= -.91484131E+03 E0= -.91484131E+03  d E =-.106213E-29  mag=     1.0000
   1 F= -.91503140E+03 E0= -.91503140E+03  d E =-.251155E-40  mag=     1.0000
   1 F= -.91503140E+03 E0= -.91503140E+03  d E =-.444085E-25  mag=     1.0000
   1 F= -.91508121E+03 E0= -.91508121E+03  d E =-.915081E+03  mag=     1.0000
   2 F= -.91539097E+03 E0= -.91539097E+03  d E =-.915391E+03  mag=     1.0000
   3 F= -.91540104E+03 E0= -.91540104E+03  d E =-.915401E+03  mag=     1.0000
   4 F= -.91542030E+03 E0= -.91542030E+03  d E =-.915420E+03  mag=     1.0000
   5 F= -.91530039E+03 E0= -.91530039E+03  d E =-.915300E+03  mag=     1.0000
   6 F= -.91542356E+03 E0= -.91542356E+03  d E =-.915424E+03  mag=     1.0000
   7 F= -.91539141E+03 E0= -.91539141E+03  d E =-.915391E+03  mag=     1.0000
   8 F= -.91542608E+03 E0= -.91542608E+03  d E =-.915426E+03  mag=     1.0000
   9 F= -.91542629E+03 E0= -.91542629E+03  d E =-.915426E+03  mag=     1.0000
  10 F= -.91531121E+03 E0= -.91531121E+03  d E =-.915311E+03  mag=     1.0000
  11 F= -.91542540E+03 E0= -.91542540E+03  d E =-.915425E+03  mag=     1.0000
  12 F= -.91542783E+03 E0= -.91542783E+03  d E =-.915428E+03  mag=     1.0000
  13 F= -.91525580E+03 E0= -.91525580E+03  d E =-.915256E+03  mag=     1.0000
   1 F= -.91542906E+03 E0= -.91542906E+03  d E =-.489704E-45  mag=     1.0000

       N       E                     dE             d eps       ncg     rms          rms(c)
DAV:   1    -0.915429050688E+03   -0.91543E+03   -0.14743E-04   820   0.445E-02    0.133E-02
DAV:   2    -0.915429057774E+03   -0.70860E-05   -0.52902E-05   832   0.361E-02    0.124E-02
DAV:   3    -0.915429061046E+03   -0.32721E-05   -0.25570E-05   832   0.194E-02
   1 F= -.91542906E+03 E0= -.91542906E+03  d E =-.489704E-45  mag=     1.0000

  free  energy   TOTEN  =      -915.42906105 eV
  energy  without entropy=     -915.42906105  energy(sigma->0) =     -915.42906105
```

It has 1 hole more than the nominal charges would give. It started from the perfect crystal's positions, with the bonds round one or two ions bent to hold the extra charge, slightly shaken. In 42 steps F fell by 1.75 eV, E0 ended at −915.4291 eV, and the largest force ended at 0.218 eV/Å. The cell's moment is 1.00 μB. The last 15 of those steps, a run of their own, and the second sampling of k took 48 min of wall time on 16 CPU cores.

Its atoms are F 1 to 66, Mg 67 to 71, Sc 72 to 77, In 78 to 83 and Sm 84 to 89. These are the relaxed atoms nearest to the defect, and any others that moved far or hold much spin, with the moments that VASP found in their spheres.

| Atom | From the defect (Å) | Offset x, y, z (Å) | Moved (Å) | Moment (μB) |
|---|---|---|---|---|
| F35 | 1.81 | −1.23 −0.60 −1.19 | 0.56 | 0.51 |
| F25 | 2.12 | −1.07 1.33 1.26 | 0.10 | 0.00 |
| F56 | 2.17 | 2.10 0.01 0.53 | 0.67 | 0.00 |
| F65 | 2.22 | −0.98 −1.37 1.45 | 0.19 | 0.00 |
| F33 | 2.24 | 0.49 −1.38 −1.69 | 0.70 | 0.39 |
| F39 | 2.47 | 0.72 1.48 −1.85 | 0.63 | 0.00 |
| In80 | 3.31 | −2.27 0.01 2.41 | 0.08 | 0.00 |
| F7 | 3.39 | −0.23 3.38 −0.13 | 0.07 | 0.00 |
| F40 | 3.40 | −0.38 −3.37 −0.16 | 0.13 | 0.00 |
| Sm87 | 3.41 | 2.34 0.04 −2.49 | 0.17 | 0.00 |
| In83 | 3.83 | 3.06 0.00 2.31 | 0.14 | 0.00 |
| Sc75 | 3.85 | 1.35 3.34 −1.35 | 0.09 | 0.00 |
| Sc72 | 3.90 | 1.22 −3.47 −1.30 | 0.13 | 0.00 |
| Sc74 | 3.91 | −1.33 3.32 1.58 | 0.09 | 0.00 |
| F2 | 4.42 | 4.20 −0.21 −1.35 | 0.36 | 0.00 |
| F59 | 4.64 | −2.99 −2.32 −2.68 | 0.32 | 0.00 |
| F9 | 4.78 | 0.13 3.77 −2.93 | 0.43 | 0.00 |
| F42 | 4.84 | 0.33 −3.70 −3.10 | 0.37 | 0.00 |

These pairs are much closer than any of their kind in the perfect crystal: F–F at 1.95 Å.

VASP's levels round the last filled one were these, in eV.

```
 spin component 1
 k-point     1 :       0.2300    0.2280   -0.4580
  band No.  band energies     occupation
    337      -2.0219      1.00000
    338      -1.9273      1.00000
    339      -1.8990      1.00000
    340      -1.8607      1.00000
    341      -1.3977      1.00000
    342      -1.2438      1.00000
    343       4.1422      0.00000
    344       4.6644      0.00000
    345       4.9695      0.00000
    346       5.0068      0.00000
    347       5.0446      0.00000
    348       5.0685      0.00000
 spin component 2
 k-point     1 :       0.2300    0.2280   -0.4580
  band No.  band energies     occupation
    336      -1.9894      1.00000
    337      -1.9205      1.00000
    338      -1.8866      1.00000
    339      -1.8498      1.00000
    340      -1.3947      1.00000
    341      -1.2432      1.00000
    342      -0.0015      0.00000
    343       4.1423      0.00000
    344       4.6644      0.00000
    345       4.9715      0.00000
    346       5.0097      0.00000
    347       5.0446      0.00000
```

The mean potential at the atoms differs from the perfect cell's so that +0.124 eV is added to each, and the perfect cell's highest filled level, −1.898 eV, is taken away. The shares are from VASP's projections on the atoms.

| Spin | Band | Level (eV) | Filling | Atoms spanned | Largest shares |
|---|---|---|---|---|---|
| up | 339 | 0.12 | 1.00 | 7.4 | F65 27%, F25 20%, F2 8% |
| up | 340 | 0.16 | 1.00 | 6.6 | F2 33%, F56 13%, F66 8% |
| up | 341 | 0.62 | 1.00 | 1.2 | F56 91% |
| up | 342 | 0.78 | 1.00 | 1.4 | F56 82%, F2 12% |
| up | 343 | 6.16 | 0.00 | 10.5 | In79 16%, In81 16%, In82 16% |
| down | 337 | 0.10 | 1.00 | 2.9 | F2 57%, F56 5%, F38 5% |
| down | 338 | 0.14 | 1.00 | 9 | F65 24%, F25 14%, F2 11% |
| down | 339 | 0.17 | 1.00 | 8.7 | F2 24%, F65 17%, F56 10% |
| down | 340 | 0.63 | 1.00 | 1.2 | F56 91% |
| down | 341 | 0.78 | 1.00 | 1.4 | F56 83%, F2 12% |
| down | 342 | 2.02 | 0.00 | 2.3 | F35 52%, F33 40%, F26 3% |
| down | 343 | 6.16 | 0.00 | 10.5 | In81 16%, In79 16%, In82 15% |

VASP's potentials at the atoms were these, in eV.

```
       1 -81.6082       2 -81.2038       3 -82.7682       4 -82.8831       5 -82.6562
       6 -82.5826       7 -82.1297       8 -82.2870       9 -81.9908      10 -82.2361
      11 -82.1624      12 -82.1887      13 -81.7037      14 -82.8458      15 -82.7977
      16 -82.5956      17 -82.5391      18 -82.4382      19 -81.9396      20 -82.5082
      21 -82.6959      22 -82.6551      23 -81.6970      24 -82.4978      25 -81.6186
      26 -82.8894      27 -82.2811      28 -82.4593      29 -81.9895      30 -82.3705
      31 -81.8268      32 -82.2380      33 -82.8837      34 -82.1545      35 -82.6649
      36 -82.9188      37 -82.8463      38 -82.2391      39 -81.8401      40 -82.4104
      41 -82.2568      42 -82.5301      43 -82.1178      44 -82.4662      45 -81.9670
      46 -81.8984      47 -82.7366      48 -82.8398      49 -82.5554      50 -82.6256
      51 -82.7409      52 -82.0258      53 -82.6097      54 -82.6915      55 -82.6948
      56 -80.7117      57 -82.2683      58 -82.2123      59 -82.8817      60 -82.5214
      61 -82.2743      62 -82.1690      63 -82.2080      64 -81.7026      65 -81.6533
      66 -82.1213      67 -41.5574      68 -41.5057      69 -41.5892      70 -41.1121
      71 -41.4907      72 -54.0313      73 -54.1411      74 -53.7305      75 -53.7289
      76 -54.0961      77 -53.7500      78-104.9451      79-105.0119      80-104.3761
      81-105.0221      82-105.0168      83-104.5548      84 -40.5454      85 -40.3617
      86 -40.3167      87 -40.0105      88 -40.4667      89 -40.3406
```

The point-charge model gives +0.179 eV for the images. Beyond 4.31 Å the 66 far atoms' potentials differ from the model's by +0.078 V, with a scatter of 0.142 V. So E_corr = 0.179 − (−1)(0.078) = +0.257 eV.

E_defect − E_perfect = −915.4291 − (−931.5438) = 16.115 eV.

With the second sampling of k the same atoms gave this.

```
   1 F= -.91540688E+03 E0= -.91540688E+03  d E =-.138475E-21  mag=     1.0000
```

There the difference is −915.4069 − (−931.5224) = 16.115 eV. The error bar is √(0.001² + 0.142² + 0.006²), which is rounded to 0.14 eV.

Against the pure elements, with E_F = 0, E_f = 16.115 + (0.257) + (−4.028) + (−1)(−3.012) = 15.36 ± 0.14 eV. It becomes 15.36 + (−11.56) = 3.80 eV when F-rich and 15.36 + (−4.16) = 11.19 eV when F-poor.

##### Charge −2

VASP printed this energy after each step of the relaxation, in eV, and then these last iterations.

```
   1 F= -.91371883E+03 E0= -.91371883E+03  d E =-.272254E-14
   1 F= -.91545625E+03 E0= -.91545625E+03  d E =-.915456E+03
   2 F= -.91579351E+03 E0= -.91579351E+03  d E =-.915794E+03
   3 F= -.91596488E+03 E0= -.91596488E+03  d E =-.915965E+03
   4 F= -.91604356E+03 E0= -.91604356E+03  d E =-.916044E+03
   5 F= -.91608510E+03 E0= -.91608510E+03  d E =-.916085E+03
   6 F= -.91612908E+03 E0= -.91612908E+03  d E =-.916129E+03
   7 F= -.91613394E+03 E0= -.91613394E+03  d E =-.916134E+03
   8 F= -.91617957E+03 E0= -.91617957E+03  d E =-.916180E+03
   9 F= -.91619897E+03 E0= -.91619897E+03  d E =-.916199E+03
  10 F= -.91622497E+03 E0= -.91622497E+03  d E =-.916225E+03
  11 F= -.91624261E+03 E0= -.91624261E+03  d E =-.916243E+03
  12 F= -.91626057E+03 E0= -.91626057E+03  d E =-.916261E+03
  13 F= -.91629481E+03 E0= -.91629481E+03  d E =-.916295E+03
  14 F= -.91632436E+03 E0= -.91632436E+03  d E =-.916324E+03
  15 F= -.91637416E+03 E0= -.91637416E+03  d E =-.916374E+03
  16 F= -.91636823E+03 E0= -.91636823E+03  d E =-.916368E+03
  17 F= -.91639796E+03 E0= -.91639796E+03  d E =-.916398E+03
  18 F= -.91640610E+03 E0= -.91640610E+03  d E =-.916406E+03
  19 F= -.91641029E+03 E0= -.91641029E+03  d E =-.916410E+03
  20 F= -.91641404E+03 E0= -.91641404E+03  d E =-.916414E+03
   1 F= -.91641615E+03 E0= -.91641615E+03  d E =-.608921E-33

       N       E                     dE             d eps       ncg     rms          rms(c)
...
DAV:   5    -0.916417420627E+03   -0.79419E-03   -0.17613E-02   976   0.356E-01    0.239E-01
DAV:   6    -0.916416643631E+03    0.77700E-03   -0.39565E-03   912   0.180E-01    0.106E-01
DAV:   7    -0.916416501524E+03    0.14211E-03   -0.28949E-03   952   0.183E-01    0.113E-01
DAV:   8    -0.916416051716E+03    0.44981E-03   -0.11273E-03   688   0.204E-01    0.563E-02
DAV:   9    -0.916416261901E+03   -0.21018E-03   -0.33830E-03   872   0.161E-01    0.103E-01
DAV:  10    -0.916416146713E+03    0.11519E-03   -0.30513E-04   440   0.788E-02
   1 F= -.91641615E+03 E0= -.91641615E+03  d E =-.608921E-33

  free  energy   TOTEN  =      -916.41614671 eV
  energy  without entropy=     -916.41614671  energy(sigma->0) =     -916.41614671
```

At this charge every ion could keep its nominal one. It started from the perfect crystal's positions, slightly shaken. In 22 steps F fell by 2.70 eV, E0 ended at −916.4162 eV, and the largest force ended at 0.041 eV/Å. Its electrons are even in number, and this run had no unpaired spins. The relaxation and the second sampling of k took 37 min of wall time on 16 CPU cores.

Its atoms are F 1 to 66, Mg 67 to 71, Sc 72 to 77, In 78 to 83 and Sm 84 to 89. These are the relaxed atoms nearest to the defect, and any others that moved far.

| Atom | From the defect (Å) | Offset x, y, z (Å) | Moved (Å) |
|---|---|---|---|
| F56 | 2.11 | 2.06 −0.06 0.46 | 0.69 |
| F25 | 2.12 | −0.77 1.38 1.42 | 0.30 |
| F39 | 2.17 | 0.53 1.47 −1.50 | 0.44 |
| F35 | 2.19 | −2.16 −0.11 −0.33 | 1.04 |
| F33 | 2.19 | 0.48 −1.59 −1.43 | 0.61 |
| F65 | 2.26 | −0.79 −1.48 1.51 | 0.37 |
| Sm87 | 2.89 | 2.05 −0.11 −2.03 | 0.73 |
| In80 | 3.03 | −2.21 −0.03 2.08 | 0.36 |
| F7 | 3.46 | −0.21 3.45 −0.11 | 0.05 |
| F40 | 3.58 | −0.32 −3.56 −0.07 | 0.23 |
| Sm84 | 3.77 | −2.90 −0.10 −2.41 | 0.32 |
| In83 | 3.79 | 3.03 −0.03 2.28 | 0.17 |
| Sc75 | 3.84 | 1.34 3.33 −1.36 | 0.10 |
| Sc74 | 3.91 | −1.30 3.33 1.58 | 0.08 |
| F1 | 4.19 | 0.98 −0.14 −4.07 | 0.39 |
| F38 | 4.26 | 2.68 2.04 −2.61 | 0.44 |
| F23 | 4.33 | −4.11 0.06 1.37 | 0.49 |
| F42 | 4.79 | 0.19 −3.71 −3.02 | 0.34 |
| F9 | 4.81 | 0.32 3.69 −3.07 | 0.31 |
| F34 | 6.06 | −4.49 −0.20 −4.07 | 0.34 |
| F43 | 6.29 | 3.19 1.39 −5.24 | 0.63 |

VASP's levels round the last filled one were these, in eV.

```
 k-point     1 :       0.2300    0.2280   -0.4580
  band No.  band energies     occupation
    337      -1.9106      2.00000
    338      -1.8481      2.00000
    339      -1.7252      2.00000
    340      -1.6412      2.00000
    341      -1.3258      2.00000
    342      -1.1362      2.00000
    343       4.0197      0.00000
    344       4.5372      0.00000
    345       4.8335      0.00000
    346       4.9207      0.00000
    347       5.0120      0.00000
    348       5.0559      0.00000
```

The mean potential at the atoms differs from the perfect cell's so that +0.083 eV is added to each, and the perfect cell's highest filled level, −1.898 eV, is taken away. The shares are from VASP's projections on the atoms.

| Band | Level (eV) | Filling | Atoms spanned | Largest shares |
|---|---|---|---|---|
| 338 | 0.13 | 1.00 | 5.5 | F29 38%, F35 13%, F24 9% |
| 339 | 0.26 | 1.00 | 2.7 | F56 52%, F2 31% |
| 340 | 0.34 | 1.00 | 5.3 | F35 36%, F23 18%, F29 10% |
| 341 | 0.65 | 1.00 | 1.6 | F35 77%, F25 6%, F65 6% |
| 342 | 0.84 | 1.00 | 1.9 | F35 70%, F23 17% |
| 343 | 6.00 | 0.00 | 10.4 | In82 17%, In79 16%, In81 14% |

VASP's potentials at the atoms were these, in eV.

```
       1 -81.6015       2 -81.3095       3 -82.7852       4 -82.8085       5 -82.4918
       6 -82.3451       7 -82.1971       8 -82.3632       9 -82.3238      10 -81.9456
      11 -81.6905      12 -82.0380      13 -81.6871      14 -82.9085      15 -82.9570
      16 -82.7117      17 -82.5825      18 -82.5376      19 -82.0849      20 -82.5803
      21 -82.8563      22 -82.6178      23 -81.4986      24 -82.0958      25 -81.6917
      26 -82.7754      27 -82.2901      28 -82.6327      29 -81.5223      30 -82.3275
      31 -81.9105      32 -82.4108      33 -81.5923      34 -81.4435      35 -80.6040
      36 -82.6652      37 -82.8729      38 -82.5816      39 -81.7784      40 -82.2711
      41 -82.1652      42 -82.2520      43 -81.5899      44 -82.4061      45 -81.8921
      46 -81.4237      47 -82.9172      48 -82.9165      49 -82.7124      50 -82.4528
      51 -82.5716      52 -82.1798      53 -82.6377      54 -82.6801      55 -82.8376
      56 -81.4050      57 -82.2476      58 -82.4181      59 -82.6053      60 -82.6442
      61 -82.3774      62 -82.4409      63 -82.2959      64 -81.8584      65 -81.6814
      66 -82.2412      67 -41.6993      68 -41.6884      69 -41.6705      70 -41.1004
      71 -41.6827      72 -53.6715      73 -54.2912      74 -53.6985      75 -53.7614
      76 -54.0412      77 -53.7292      78-105.0612      79-105.1827      80-104.5436
      81-105.0586      82-105.2028      83-104.8407      84 -40.2470      85 -40.5492
      86 -40.4193      87 -39.7895      88 -40.2650      89 -40.2970
```

The point-charge model gives +0.715 eV for the images. Beyond 4.31 Å the 64 far atoms' potentials differ from the model's by −0.025 V, with a scatter of 0.218 V. So E_corr = 0.715 − (−2)(−0.025) = +0.665 eV.

E_defect − E_perfect = −916.4162 − (−931.5438) = 15.128 eV.

With the second sampling of k the same atoms gave this.

```
   1 F= -.91639542E+03 E0= -.91639542E+03  d E =-.761643E-11
```

There the difference is −916.3954 − (−931.5224) = 15.127 eV. The error bar is √(0.001² + 0.437² + 0.002²), which is rounded to 0.44 eV.

Against the pure elements, with E_F = 0, E_f = 15.128 + (0.665) + (−4.028) + (−2)(−3.012) = 17.79 ± 0.44 eV. It becomes 17.79 + (−11.56) = 6.23 eV when F-rich and 17.79 + (−4.16) = 13.62 eV when F-poor.

##### Its transition levels

Its lowest states cross where E_F = (15.36 − (13.52))/1 = 1.84 eV, from 0 to −1 and E_F = (17.79 − (15.36))/1 = 2.43 eV, from −1 to −2.

#### The Mg interstitial, from void 5

##### Charge +2

VASP printed this energy after each step of the relaxation, in eV, and then these last iterations.

```
   1 F= -.93650519E+03 E0= -.93649819E+03  d E =-.139996E-01
   1 F= -.93919242E+03 E0= -.93919242E+03  d E =-.939192E+03
   2 F= -.94073884E+03 E0= -.94073884E+03  d E =-.940739E+03
   3 F= -.94124420E+03 E0= -.94124420E+03  d E =-.941244E+03
   4 F= -.94158158E+03 E0= -.94158158E+03  d E =-.941582E+03
   5 F= -.94181428E+03 E0= -.94181428E+03  d E =-.941814E+03
   6 F= -.94192856E+03 E0= -.94192856E+03  d E =-.941929E+03
   7 F= -.94201022E+03 E0= -.94201022E+03  d E =-.942010E+03
   8 F= -.94219546E+03 E0= -.94219546E+03  d E =-.942195E+03
   9 F= -.94247782E+03 E0= -.94247782E+03  d E =-.942478E+03
  10 F= -.94260567E+03 E0= -.94260567E+03  d E =-.942606E+03
  11 F= -.94274634E+03 E0= -.94274634E+03  d E =-.942746E+03
  12 F= -.94285257E+03 E0= -.94285257E+03  d E =-.942853E+03
  13 F= -.94290430E+03 E0= -.94290430E+03  d E =-.942904E+03
  14 F= -.94296599E+03 E0= -.94296599E+03  d E =-.942966E+03
  15 F= -.94299096E+03 E0= -.94299096E+03  d E =-.942991E+03
  16 F= -.94300842E+03 E0= -.94300842E+03  d E =-.943008E+03
  17 F= -.94301707E+03 E0= -.94301707E+03  d E =-.943017E+03
  18 F= -.94255690E+03 E0= -.94255690E+03  d E =-.942557E+03
  19 F= -.94301652E+03 E0= -.94301652E+03  d E =-.943017E+03
  20 F= -.94295705E+03 E0= -.94295705E+03  d E =-.942957E+03
  21 F= -.94302051E+03 E0= -.94302051E+03  d E =-.943021E+03
  22 F= -.94302777E+03 E0= -.94302777E+03  d E =-.943028E+03
  23 F= -.94294416E+03 E0= -.94294416E+03  d E =-.942944E+03
  24 F= -.94303364E+03 E0= -.94303364E+03  d E =-.943034E+03
  25 F= -.94303212E+03 E0= -.94303212E+03  d E =-.943032E+03
  26 F= -.94292079E+03 E0= -.94292079E+03  d E =-.942921E+03
  27 F= -.94303139E+03 E0= -.94303139E+03  d E =-.943031E+03
  28 F= -.94303723E+03 E0= -.94303723E+03  d E =-.943037E+03
  29 F= -.94274998E+03 E0= -.94274998E+03  d E =-.942750E+03
  30 F= -.94303235E+03 E0= -.94303235E+03  d E =-.943032E+03
  31 F= -.94303893E+03 E0= -.94303893E+03  d E =-.943039E+03
   1 F= -.94303966E+03 E0= -.94303966E+03  d E =-.265688E-33
   1 F= -.94298094E+03 E0= -.94298094E+03  d E =-.217000E-60
   1 F= -.94303844E+03 E0= -.94303844E+03  d E =-.576858E-16
   1 F= -.94304464E+03 E0= -.94304464E+03  d E =-.260495E-23
   1 F= -.94305184E+03 E0= -.94305184E+03  d E =-.259476E-23
   1 F= -.94305619E+03 E0= -.94305619E+03  d E =-.120944E-27

       N       E                     dE             d eps       ncg     rms          rms(c)
DAV:   1    -0.943056188798E+03   -0.94306E+03   -0.10664E-04   392   0.377E-02    0.120E-02
DAV:   2    -0.943056192790E+03   -0.39917E-05   -0.27350E-05   368   0.276E-02    0.603E-03
DAV:   3    -0.943056194258E+03   -0.14684E-05   -0.12260E-05   356   0.139E-02
   1 F= -.94305619E+03 E0= -.94305619E+03  d E =-.120944E-27

  free  energy   TOTEN  =      -943.05619426 eV
  energy  without entropy=     -943.05619426  energy(sigma->0) =     -943.05619426
```

At this charge every ion could keep its nominal one. It started from PET-OMat's structure, slightly shaken. In 38 steps F fell by 6.55 eV, E0 ended at −943.0562 eV, and the largest force ended at 0.362 eV/Å. Its electrons are even in number, and this run had no unpaired spins. The relaxation and the second sampling of k took 106 min of wall time on 16 CPU cores.

Its atoms are F 1 to 66, Mg 67 to 73, Sc 74 to 79, In 80 to 85 and Sm 86 to 91. These are the relaxed atoms nearest to the defect, and any others that moved far.

| Atom | From the defect (Å) | Offset x, y, z (Å) | Moved (Å) |
|---|---|---|---|
| Mg73 (the defect's) | 0.00 | 0.00 0.00 0.00 |  |
| F16 | 1.90 | −1.30 0.62 −1.24 | 0.37 |
| F8 | 1.94 | −1.35 0.50 1.30 | 0.73 |
| F13 | 1.97 | −0.21 −1.95 −0.14 | 0.62 |
| F20 | 1.97 | 1.28 0.38 −1.45 | 0.43 |
| F3 | 1.99 | 1.29 −0.42 1.46 | 0.62 |
| F4 | 2.12 | 1.04 1.73 0.65 | 0.41 |
| In83 | 2.96 | 2.88 0.67 0.13 | 0.24 |
| F51 | 3.11 | 2.75 −1.45 −0.17 | 0.19 |
| F21 | 3.13 | −0.67 −1.47 −2.69 | 0.09 |
| In80 | 3.16 | −3.09 0.66 −0.03 | 0.33 |
| In81 | 3.18 | −0.22 0.66 −3.10 | 0.26 |
| F18 | 3.22 | −2.84 −1.46 −0.38 | 0.08 |
| F10 | 3.24 | −0.42 −1.68 2.74 | 0.20 |
| F11 | 3.84 | −0.16 2.72 2.71 | 0.73 |
| F50 | 4.27 | 3.23 2.79 −0.02 | 0.39 |
| F41 | 4.41 | 3.96 0.52 1.87 | 0.51 |
| F1 | 4.66 | 2.89 −2.31 2.84 | 0.81 |
| F42 | 5.01 | −2.90 0.61 4.03 | 0.47 |
| F44 | 5.13 | 0.64 −3.89 3.28 | 0.38 |
| F26 | 5.37 | −0.65 1.77 5.03 | 0.32 |
| F43 | 5.94 | 0.42 5.02 3.14 | 0.91 |

These pairs are much closer than any of their kind in the perfect crystal: Mg–Mg at 3.49 Å.

VASP's levels round the last filled one were these, in eV.

```
 k-point     1 :       0.2300    0.2280   -0.4580
  band No.  band energies     occupation
    337      -1.8695      2.00000
    338      -1.8508      2.00000
    339      -1.6844      2.00000
    340      -1.6393      2.00000
    341      -1.6144      2.00000
    342      -1.5376      2.00000
    343       4.0601      0.00000
    344       4.6008      0.00000
    345       5.2406      0.00000
    346       5.3535      0.00000
    347       5.3819      0.00000
    348       5.4427      0.00000
```

The mean potential at the atoms differs from the perfect cell's so that −0.092 eV is added to each, and the perfect cell's highest filled level, −1.898 eV, is taken away. The shares are from VASP's projections on the atoms.

| Band | Level (eV) | Filling | Atoms spanned | Largest shares |
|---|---|---|---|---|
| 339 | 0.12 | 1.00 | 3.2 | F35 55%, F2 8%, F65 7% |
| 340 | 0.17 | 1.00 | 5.4 | F2 30%, F35 26%, F56 13% |
| 341 | 0.19 | 1.00 | 5.6 | F35 32%, F2 22%, F23 13% |
| 342 | 0.27 | 1.00 | 2.3 | F2 65%, F38 5%, F66 5% |
| 343 | 5.87 | 0.00 | 7.7 | In83 31%, In81 12%, In80 10% |

VASP's potentials at the atoms were these, in eV.

```
       1 -81.8436       2 -80.9253       3 -83.3879       4 -82.8353       5 -82.4712
       6 -82.0185       7 -81.9060       8 -82.9934       9 -82.0696      10 -82.2549
      11 -82.0473      12 -81.6620      13 -82.6124      14 -82.4537      15 -82.5002
      16 -83.3373      17 -82.5985      18 -82.4030      19 -81.6281      20 -82.9128
      21 -82.4042      22 -82.2505      23 -81.3228      24 -81.9202      25 -81.9851
      26 -82.4069      27 -82.0265      28 -82.0369      29 -81.6257      30 -82.2347
      31 -81.5695      32 -81.9934      33 -81.9415      34 -81.6018      35 -80.9821
      36 -82.9474      37 -82.7472      38 -82.1884      39 -81.9180      40 -81.9753
      41 -82.2954      42 -82.2525      43 -82.0294      44 -82.0483      45 -81.6042
      46 -81.4437      47 -82.3939      48 -82.3401      49 -82.6098      50 -82.5490
      51 -82.3229      52 -81.7017      53 -82.5167      54 -82.1910      55 -82.2505
      56 -81.3187      57 -81.8943      58 -82.0234      59 -82.4207      60 -82.1014
      61 -82.1208      62 -81.6961      63 -81.9225      64 -81.4364      65 -81.9952
      66 -81.8209      67 -41.5452      68 -40.6940      69 -40.9290      70 -41.2482
      71 -40.5997      72 -40.9739      73 -42.2719      74 -53.6734      75 -53.6077
      76 -53.4737      77 -53.5337      78 -53.5602      79 -53.5089      80-105.0830
      81-104.8479      82-104.1139      83-105.1861      84-104.5254      85-104.1280
      86 -39.7464      87 -40.4522      88 -40.3113      89 -39.7588      90 -40.1808
      91 -40.2895
```

The point-charge model gives +0.715 eV for the images. Beyond 4.31 Å the 68 far atoms' potentials differ from the model's by −0.040 V, with a scatter of 0.152 V. So E_corr = 0.715 − (+2)(−0.040) = +0.794 eV.

E_defect − E_perfect = −943.0562 − (−931.5438) = −11.512 eV.

With the second sampling of k the same atoms gave this.

```
   1 F= -.94303527E+03 E0= -.94303527E+03  d E =-.767770E-45
```

There the difference is −943.0353 − (−931.5224) = −11.513 eV. The error bar is √(0.001² + 0.305² + 0.016²), which is rounded to 0.31 eV.

Against the pure elements, with E_F = 0, E_f = −11.512 + (0.794) − (−4.028) + (+2)(−3.012) = −12.71 ± 0.31 eV. It becomes −12.71 − (−11.56) = −1.15 eV when F-rich and −12.71 − (−4.16) = −8.55 eV when F-poor.

##### Charge +1

VASP printed this energy after each step of the relaxation, in eV, and then these last iterations.

```
   1 F= -.93738336E+03 E0= -.93738336E+03  d E =-.140108E-60  mag=     1.0000
   1 F= -.93888432E+03 E0= -.93888432E+03  d E =-.938884E+03  mag=     1.0000
   2 F= -.93931360E+03 E0= -.93931360E+03  d E =-.939314E+03  mag=     1.0000
   3 F= -.93940513E+03 E0= -.93940513E+03  d E =-.939405E+03  mag=     1.0000
   4 F= -.93944607E+03 E0= -.93944607E+03  d E =-.939446E+03  mag=     1.0000
   5 F= -.93948344E+03 E0= -.93948344E+03  d E =-.939483E+03  mag=     1.0000
   6 F= -.93943329E+03 E0= -.93943329E+03  d E =-.939433E+03  mag=     1.0000
   7 F= -.93952192E+03 E0= -.93952192E+03  d E =-.939522E+03  mag=     1.0000
   8 F= -.93954077E+03 E0= -.93954077E+03  d E =-.939541E+03  mag=     1.0000
   9 F= -.93957102E+03 E0= -.93957102E+03  d E =-.939571E+03  mag=     1.0000
  10 F= -.93958173E+03 E0= -.93958173E+03  d E =-.939582E+03  mag=     1.0000
  11 F= -.93960764E+03 E0= -.93960764E+03  d E =-.939608E+03  mag=     1.0000
  12 F= -.93961571E+03 E0= -.93961571E+03  d E =-.939616E+03  mag=     1.0000
  13 F= -.93962393E+03 E0= -.93962393E+03  d E =-.939624E+03  mag=     1.0000
  14 F= -.93943112E+03 E0= -.93943112E+03  d E =-.939431E+03  mag=     1.0000
  15 F= -.93962561E+03 E0= -.93962561E+03  d E =-.939626E+03  mag=     1.0000
  16 F= -.93962266E+03 E0= -.93962266E+03  d E =-.939623E+03  mag=     1.0000
  17 F= -.93958630E+03 E0= -.93958630E+03  d E =-.939586E+03  mag=     1.0000
  18 F= -.93962785E+03 E0= -.93962785E+03  d E =-.939628E+03  mag=     1.0000
  19 F= -.93963499E+03 E0= -.93963499E+03  d E =-.939635E+03  mag=     1.0000
  20 F= -.93955843E+03 E0= -.93955843E+03  d E =-.939558E+03  mag=     1.0000
  21 F= -.93964604E+03 E0= -.93964604E+03  d E =-.939646E+03  mag=     1.0000
  22 F= -.93964996E+03 E0= -.93964996E+03  d E =-.939650E+03  mag=     1.0000
  23 F= -.93966702E+03 E0= -.93966702E+03  d E =-.939667E+03  mag=     1.0000
  24 F= -.93959503E+03 E0= -.93959503E+03  d E =-.939595E+03  mag=     1.0000
  25 F= -.93968922E+03 E0= -.93968922E+03  d E =-.939689E+03  mag=     1.0000
  26 F= -.93969773E+03 E0= -.93969773E+03  d E =-.939698E+03  mag=     1.0000
  27 F= -.93971209E+03 E0= -.93971209E+03  d E =-.939712E+03  mag=     1.0000
  28 F= -.93961340E+03 E0= -.93961340E+03  d E =-.939613E+03  mag=     1.0000
  29 F= -.93971599E+03 E0= -.93971599E+03  d E =-.939716E+03  mag=     1.0000
  30 F= -.93971498E+03 E0= -.93971498E+03  d E =-.939715E+03  mag=     1.0000
  31 F= -.93971286E+03 E0= -.93971286E+03  d E =-.939713E+03  mag=     1.0000
  32 F= -.93972592E+03 E0= -.93972592E+03  d E =-.939726E+03  mag=     1.0000
  33 F= -.93963825E+03 E0= -.93963825E+03  d E =-.939638E+03  mag=     1.0000
  34 F= -.93973225E+03 E0= -.93973225E+03  d E =-.939732E+03  mag=     1.0000
  35 F= -.93974112E+03 E0= -.93974112E+03  d E =-.939741E+03  mag=     1.0000
  36 F= -.93974557E+03 E0= -.93974557E+03  d E =-.939746E+03  mag=     1.0000
  37 F= -.93974906E+03 E0= -.93974906E+03  d E =-.939749E+03  mag=     1.0000
  38 F= -.93975392E+03 E0= -.93975392E+03  d E =-.939754E+03  mag=     1.0000
  39 F= -.93965537E+03 E0= -.93965537E+03  d E =-.939655E+03  mag=     1.0000
  40 F= -.93975600E+03 E0= -.93975600E+03  d E =-.939756E+03  mag=     1.0000
  41 F= -.93975211E+03 E0= -.93975211E+03  d E =-.939752E+03  mag=     1.0000
  42 F= -.93975696E+03 E0= -.93975696E+03  d E =-.939757E+03  mag=     1.0000
  43 F= -.93936142E+03 E0= -.93936142E+03  d E =-.939361E+03  mag=     1.0000
  44 F= -.93974047E+03 E0= -.93974047E+03  d E =-.939740E+03  mag=     1.0000
  45 F= -.93975156E+03 E0= -.93975156E+03  d E =-.939752E+03  mag=     1.0000
   1 F= -.93975207E+03 E0= -.93975207E+03  d E =-.118805E-25  mag=     1.0000

       N       E                     dE             d eps       ncg     rms          rms(c)
DAV:   1    -0.939752068197E+03   -0.93975E+03   -0.53817E-06   784   0.773E-03    0.216E-03
DAV:   2    -0.939752068121E+03    0.75801E-07   -0.14885E-06   736   0.619E-03    0.190E-03
DAV:   3    -0.939752068203E+03   -0.81956E-07   -0.58563E-07   736   0.272E-03
   1 F= -.93975207E+03 E0= -.93975207E+03  d E =-.118805E-25  mag=     1.0000

  free  energy   TOTEN  =      -939.75206820 eV
  energy  without entropy=     -939.75206820  energy(sigma->0) =     -939.75206820
```

It has 1 electron more than the nominal charges would give. It started from PET-OMat's structure, with the bonds round one or two ions bent to hold the extra charge, slightly shaken. In 47 steps F fell by 2.37 eV, E0 ended at −939.7521 eV, and the largest force ended at 0.187 eV/Å. The cell's moment is 1.00 μB. The relaxation and the second sampling of k took 106 min of wall time on 16 CPU cores.

Its atoms are F 1 to 66, Mg 67 to 73, Sc 74 to 79, In 80 to 85 and Sm 86 to 91. These are the relaxed atoms nearest to the defect, and any others that moved far or hold much spin, with the moments that VASP found in their spheres.

| Atom | From the defect (Å) | Offset x, y, z (Å) | Moved (Å) | Moment (μB) |
|---|---|---|---|---|
| Mg73 (the defect's) | 0.00 | 0.00 0.00 0.00 |  | 0.00 |
| F20 | 1.90 | 0.87 0.09 −1.69 | 0.36 | 0.01 |
| F3 | 1.99 | 0.90 −0.82 1.58 | 0.66 | 0.00 |
| F8 | 2.01 | −1.50 0.32 1.30 | 0.79 | 0.00 |
| F16 | 2.05 | −1.69 0.20 −1.14 | 0.41 | 0.00 |
| F13 | 2.05 | −0.44 −1.98 −0.29 | 1.09 | 0.00 |
| F4 | 2.10 | 1.49 1.40 0.48 | 1.12 | 0.02 |
| F46 | 3.05 | −0.64 2.98 −0.09 | 0.76 | 0.00 |
| F51 | 3.13 | 2.58 −1.79 −0.08 | 0.37 | 0.04 |
| In81 | 3.14 | −0.68 0.19 −3.06 | 0.36 | 0.00 |
| Sm88 | 3.34 | −0.30 0.08 3.33 | 0.24 | 0.00 |
| In80 | 3.40 | −3.39 0.10 0.22 | 0.22 | 0.00 |
| In83 | 3.40 | 3.39 0.24 0.10 | 1.13 | 0.30 |
| Sm87 | 3.51 | 0.64 −3.20 1.31 | 0.30 | 0.00 |
| F21 | 3.60 | −1.18 −1.95 −2.79 | 0.30 | 0.00 |
| F11 | 3.61 | −0.45 2.25 2.79 | 0.69 | 0.00 |
| F41 | 4.17 | 3.56 0.36 2.15 | 0.33 | 0.01 |
| F36 | 4.39 | −3.72 −1.02 2.09 | 0.36 | 0.00 |
| F50 | 4.56 | −1.45 −4.32 0.16 | 1.61 | 0.05 |
| F1 | 4.74 | 2.19 −3.04 2.91 | 0.60 | 0.00 |
| F34 | 4.89 | 2.20 3.09 3.08 | 0.36 | 0.00 |
| F49 | 5.38 | 5.28 −0.98 0.40 | 2.06 | 0.04 |
| F42 | 5.41 | −3.36 0.44 4.22 | 0.44 | 0.00 |
| F43 | 5.55 | −0.41 4.69 2.93 | 0.33 | 0.00 |
| In84 | 5.58 | 4.82 0.18 −2.82 | 0.13 | 0.10 |

These pairs are much closer than any of their kind in the perfect crystal: In–In at 3.25 Å.

VASP's levels round the last filled one were these, in eV.

```
 spin component 1
 k-point     1 :       0.2300    0.2280   -0.4580
  band No.  band energies     occupation
    338      -1.8695      1.00000
    339      -1.7795      1.00000
    340      -1.6679      1.00000
    341      -1.5906      1.00000
    342      -1.4890      1.00000
    343       0.9910      1.00000
    344       4.2836      0.00000
    345       4.8881      0.00000
    346       5.2061      0.00000
    347       5.2262      0.00000
    348       5.2817      0.00000
    349       5.3041      0.00000
 spin component 2
 k-point     1 :       0.2300    0.2280   -0.4580
  band No.  band energies     occupation
    337      -1.8975      1.00000
    338      -1.8394      1.00000
    339      -1.7794      1.00000
    340      -1.6677      1.00000
    341      -1.5905      1.00000
    342      -1.4890      1.00000
    343       2.2551      0.00000
    344       4.4731      0.00000
    345       4.9922      0.00000
    346       5.2196      0.00000
    347       5.2350      0.00000
    348       5.2882      0.00000
```

The mean potential at the atoms differs from the perfect cell's so that −0.120 eV is added to each, and the perfect cell's highest filled level, −1.898 eV, is taken away. The shares are from VASP's projections on the atoms.

| Spin | Band | Level (eV) | Filling | Atoms spanned | Largest shares |
|---|---|---|---|---|---|
| up | 340 | 0.11 | 1.00 | 2 | F35 70%, F23 5%, F33 4% |
| up | 341 | 0.19 | 1.00 | 3.1 | F2 45%, F35 34%, F38 3% |
| up | 342 | 0.29 | 1.00 | 3.4 | F35 45%, F2 29%, F38 5% |
| up | 343 | 2.77 | 1.00 | 4.9 | In83 40%, In84 14%, F50 7% |
| up | 344 | 6.06 | 0.00 | 7 | In84 30%, In83 17%, In80 14% |
| down | 340 | 0.11 | 1.00 | 2 | F35 70%, F23 5%, F33 4% |
| down | 341 | 0.19 | 1.00 | 3.1 | F2 45%, F35 34%, F38 3% |
| down | 342 | 0.29 | 1.00 | 3.4 | F35 45%, F2 29%, F38 5% |
| down | 343 | 4.03 | 0.00 | 4.7 | In83 41%, In84 17%, F50 6% |

VASP's potentials at the atoms were these, in eV.

```
       1 -81.6689       2 -80.9711       3 -82.2782       4 -82.0985       5 -82.5856
       6 -82.1349       7 -82.0704       8 -82.6207       9 -82.2116      10 -81.9984
      11 -82.0977      12 -81.6354      13 -82.0107      14 -82.3769      15 -82.4321
      16 -82.6899      17 -82.0266      18 -82.6819      19 -81.7953      20 -81.8880
      21 -82.3800      22 -82.2080      23 -81.5897      24 -81.9877      25 -82.2166
      26 -82.3688      27 -82.2528      28 -82.2386      29 -81.8035      30 -82.4369
      31 -81.7109      32 -82.2561      33 -82.0695      34 -81.3849      35 -80.8544
      36 -81.9869      37 -82.8015      38 -82.2104      39 -82.0459      40 -82.1451
      41 -81.9803      42 -82.4105      43 -82.3273      44 -81.9407      45 -81.5484
      46 -81.3230      47 -82.4332      48 -82.3104      49 -81.6804      50 -81.9349
      51 -81.8124      52 -81.8047      53 -82.3813      54 -82.3378      55 -82.4774
      56 -81.3970      57 -81.9494      58 -82.2512      59 -82.3004      60 -82.2790
      61 -82.3211      62 -81.8679      63 -82.1990      64 -81.7337      65 -82.2201
      66 -82.0088      67 -41.6151      68 -40.8507      69 -41.1186      70 -41.1540
      71 -40.8836      72 -41.1079      73 -41.8236      74 -53.7699      75 -53.6220
      76 -53.6573      77 -53.6135      78 -53.8053      79 -53.6982      80-104.9556
      81-104.5651      82-104.3583      83-104.7621      84-104.8567      85-104.3449
      86 -39.7664      87 -40.3493      88 -40.1554      89 -40.0285      90 -40.0493
      91 -40.1176
```

The point-charge model gives +0.179 eV for the images. Beyond 4.31 Å the 66 far atoms' potentials differ from the model's by −0.062 V, with a scatter of 0.192 V. So E_corr = 0.179 − (+1)(−0.062) = +0.241 eV.

E_defect − E_perfect = −939.7521 − (−931.5438) = −8.208 eV.

With the second sampling of k the same atoms gave this.

```
   1 F= -.93973142E+03 E0= -.93973142E+03  d E =-.267918E-14  mag=     1.0000
```

There the difference is −939.7314 − (−931.5224) = −8.209 eV. The error bar is √(0.001² + 0.192² + 0.011²), which is rounded to 0.19 eV.

Against the pure elements, with E_F = 0, E_f = −8.208 + (0.241) − (−4.028) + (+1)(−3.012) = −6.95 ± 0.19 eV. It becomes −6.95 − (−11.56) = 4.61 eV when F-rich and −6.95 − (−4.16) = −2.79 eV when F-poor.

##### Charge 0

VASP printed this energy after each step of the relaxation, in eV, and then these last iterations.

```
   1 F= -.93753184E+03 E0= -.93753184E+03  d E =-.130056E-52
   1 F= -.93790697E+03 E0= -.93790697E+03  d E =-.937907E+03
   2 F= -.93803854E+03 E0= -.93803854E+03  d E =-.938039E+03
   3 F= -.93811216E+03 E0= -.93811216E+03  d E =-.938112E+03
   4 F= -.93814046E+03 E0= -.93814046E+03  d E =-.938140E+03
   5 F= -.93816747E+03 E0= -.93816747E+03  d E =-.938167E+03
   6 F= -.93819946E+03 E0= -.93819946E+03  d E =-.938199E+03
   7 F= -.93822557E+03 E0= -.93822557E+03  d E =-.938226E+03
   8 F= -.93826150E+03 E0= -.93826150E+03  d E =-.938261E+03
   9 F= -.93830002E+03 E0= -.93830002E+03  d E =-.938300E+03
  10 F= -.93831182E+03 E0= -.93831182E+03  d E =-.938312E+03
  11 F= -.93831451E+03 E0= -.93831451E+03  d E =-.938315E+03
  12 F= -.93831368E+03 E0= -.93831368E+03  d E =-.938314E+03
  13 F= -.93832819E+03 E0= -.93832819E+03  d E =-.938328E+03
  14 F= -.93832874E+03 E0= -.93832874E+03  d E =-.938329E+03
  15 F= -.93833077E+03 E0= -.93833077E+03  d E =-.938331E+03
  16 F= -.93833427E+03 E0= -.93833427E+03  d E =-.938334E+03
  17 F= -.93833569E+03 E0= -.93833569E+03  d E =-.938336E+03
  18 F= -.93833672E+03 E0= -.93833672E+03  d E =-.938337E+03
   1 F= -.93833804E+03 E0= -.93833804E+03  d E =-.161510E-20

       N       E                     dE             d eps       ncg     rms          rms(c)
...
DAV:   6    -0.938338575258E+03    0.75942E-03   -0.13353E-02   784   0.335E-01    0.158E-01
DAV:   7    -0.938338704935E+03   -0.12968E-03   -0.57916E-03   872   0.234E-01    0.165E-01
DAV:   8    -0.938337980412E+03    0.72452E-03   -0.23249E-03   832   0.244E-01    0.575E-02
DAV:   9    -0.938338314670E+03   -0.33426E-03   -0.43615E-03   880   0.173E-01    0.117E-01
DAV:  10    -0.938338070349E+03    0.24432E-03   -0.85076E-04   624   0.105E-01    0.447E-02
DAV:  11    -0.938338042090E+03    0.28258E-04   -0.32448E-04   412   0.596E-02
   1 F= -.93833804E+03 E0= -.93833804E+03  d E =-.161510E-20

  free  energy   TOTEN  =      -938.33804209 eV
  energy  without entropy=     -938.33804209  energy(sigma->0) =     -938.33804209
```

It has 2 electrons more than the nominal charges would give. It started from PET-OMat's structure, slightly shaken. In 20 steps F fell by 0.81 eV, E0 ended at −938.3380 eV, and the largest force ended at 0.027 eV/Å. Its electrons are even in number, and this run had no unpaired spins. The relaxation and the second sampling of k took 31 min of wall time on 16 CPU cores.

Its atoms are F 1 to 66, Mg 67 to 73, Sc 74 to 79, In 80 to 85 and Sm 86 to 91. These are the relaxed atoms nearest to the defect, and any others that moved far.

| Atom | From the defect (Å) | Offset x, y, z (Å) | Moved (Å) |
|---|---|---|---|
| Mg73 (the defect's) | 0.00 | 0.00 0.00 0.00 |  |
| F20 | 1.90 | 1.00 0.25 −1.59 | 0.30 |
| F8 | 1.95 | −1.49 0.31 1.22 | 0.83 |
| F3 | 1.95 | 1.05 −0.77 1.46 | 0.62 |
| F16 | 1.99 | −1.55 0.32 −1.20 | 0.37 |
| F4 | 2.05 | 0.85 1.48 1.13 | 0.17 |
| F13 | 2.14 | −0.37 −2.09 −0.24 | 0.79 |
| Sm88 | 3.13 | −0.13 0.38 3.11 | 0.07 |
| In81 | 3.14 | −0.50 0.33 −3.08 | 0.29 |
| F46 | 3.26 | −0.36 3.23 −0.31 | 0.70 |
| F51 | 3.29 | 2.72 −1.84 −0.07 | 0.41 |
| F10 | 3.37 | −0.77 −1.91 2.67 | 0.14 |
| In80 | 3.38 | −3.36 0.28 0.12 | 0.30 |
| F21 | 3.45 | −1.02 −1.77 −2.78 | 0.21 |
| In83 | 3.62 | 3.60 0.24 −0.22 | 1.30 |
| F11 | 3.80 | −0.87 2.47 2.75 | 1.10 |
| F41 | 4.03 | 3.56 0.39 1.85 | 0.34 |
| F50 | 4.04 | 3.08 2.61 0.07 | 0.53 |
| F36 | 4.19 | −3.60 −0.71 2.04 | 0.41 |
| F1 | 4.61 | 2.34 −2.51 3.07 | 0.92 |
| F34 | 5.03 | 2.29 3.22 3.11 | 0.41 |
| F26 | 5.34 | −0.89 1.50 5.04 | 0.31 |
| F49 | 5.50 | −5.40 −0.94 0.42 | 2.24 |
| F43 | 5.60 | −0.05 4.75 2.97 | 0.62 |

These pairs are much closer than any of their kind in the perfect crystal: In–In at 2.79 Å.

VASP's levels round the last filled one were these, in eV.

```
 k-point     1 :       0.2300    0.2280   -0.4580
  band No.  band energies     occupation
    338      -1.8427      2.00000
    339      -1.8389      2.00000
    340      -1.8242      2.00000
    341      -1.6866      2.00000
    342      -1.5032      2.00000
    343       0.6188      2.00000
    344       4.3875      0.00000
    345       4.9755      0.00000
    346       5.2010      0.00000
    347       5.2125      0.00000
    348       5.2380      0.00000
    349       5.2866      0.00000
```

The mean potential at the atoms differs from the perfect cell's so that −0.140 eV is added to each, and the perfect cell's highest filled level, −1.898 eV, is taken away. The shares are from VASP's projections on the atoms.

| Band | Level (eV) | Filling | Atoms spanned | Largest shares |
|---|---|---|---|---|
| 342 | 0.26 | 1.00 | 3.5 | F46 45%, F4 24%, F49 13% |
| 343 | 2.38 | 1.00 | 5 | In83 38%, In84 19%, F50 6% |
| 344 | 6.15 | 0.00 | 6.5 | In84 29%, In83 24%, In80 7% |

E_defect − E_perfect = −938.3380 − (−931.5438) = −6.794 eV.

With the second sampling of k the same atoms gave this.

```
   1 F= -.93831655E+03 E0= -.93831655E+03  d E =-.114222E-17
```

There the difference is −938.3166 − (−931.5224) = −6.794 eV. The error bar is √(0.000² + 0.001²), which is rounded to 0.01 eV.

Against the pure elements, with E_F = 0, E_f = −6.794 − (−4.028) = −2.77 ± 0.01 eV. It becomes −2.77 − (−11.56) = 8.79 eV when F-rich and −2.77 − (−4.16) = 1.40 eV when F-poor.

##### Its transition levels

Its lowest states cross where E_F = (−2.77 − (−12.71))/2 = 4.97 eV, from +2 to 0.

#### The Mg-on-Sm antisite, on site Sm3

##### Charge +1

VASP printed this energy after each step of the relaxation, in eV, and then these last iterations.

```
   1 F= -.89505501E+03 E0= -.89504955E+03  d E =-.109229E-01  mag=     1.9999
   1 F= -.89518891E+03 E0= -.89518294E+03  d E =-.895189E+03  mag=     1.9836
   2 F= -.89438325E+03 E0= -.89437862E+03  d E =-.894383E+03  mag=     2.0000
   3 F= -.89592243E+03 E0= -.89591835E+03  d E =-.895922E+03  mag=     2.0000
   4 F= -.89601942E+03 E0= -.89601441E+03  d E =-.896019E+03  mag=     2.0000
   5 F= -.89621386E+03 E0= -.89620864E+03  d E =-.896214E+03  mag=     2.0000
   6 F= -.89575988E+03 E0= -.89575451E+03  d E =-.895760E+03  mag=     2.0000
   7 F= -.89637140E+03 E0= -.89636647E+03  d E =-.896371E+03  mag=     2.0000
   8 F= -.89621168E+03 E0= -.89620647E+03  d E =-.896212E+03  mag=     2.0000
   9 F= -.89396857E+03 E0= -.89396279E+03  d E =-.893969E+03  mag=     0.8293
  10 F= -.89399013E+03 E0= -.89398343E+03  d E =-.893990E+03  mag=     1.3622
  11 F= -.89346908E+03 E0= -.89346403E+03  d E =-.893469E+03  mag=     2.0000
  12 F= -.89503506E+03 E0= -.89503027E+03  d E =-.895035E+03  mag=     2.0000
  13 F= -.89548364E+03 E0= -.89547969E+03  d E =-.895484E+03  mag=     2.0000
  14 F= -.89567009E+03 E0= -.89566534E+03  d E =-.895670E+03  mag=     2.0000
   1 F= -.89567933E+03 E0= -.89567397E+03  d E =-.107180E-01  mag=     2.0000
   1 F= -.89625593E+03 E0= -.89625070E+03  d E =-.896256E+03  mag=     2.0000
   2 F= -.89597134E+03 E0= -.89596693E+03  d E =-.895971E+03  mag=     2.0000
   3 F= -.89622072E+03 E0= -.89621600E+03  d E =-.896221E+03  mag=     2.0000
   4 F= -.89630998E+03 E0= -.89630478E+03  d E =-.896310E+03  mag=     2.0000
   5 F= -.89630079E+03 E0= -.89629580E+03  d E =-.896301E+03  mag=     2.0000
   6 F= -.89602560E+03 E0= -.89602034E+03  d E =-.896026E+03  mag=     2.0000
   7 F= -.89483480E+03 E0= -.89482872E+03  d E =-.894835E+03  mag=     2.0000
   8 F= -.89563936E+03 E0= -.89563406E+03  d E =-.895639E+03  mag=     2.0000
   9 F= -.89593983E+03 E0= -.89593447E+03  d E =-.895940E+03  mag=     2.0000
  10 F= -.89574556E+03 E0= -.89574037E+03  d E =-.895746E+03  mag=     2.0000
  11 F= -.89464096E+03 E0= -.89463567E+03  d E =-.894641E+03  mag=     1.9973
  12 F= -.88967524E+03 E0= -.88966871E+03  d E =-.889675E+03  mag=     2.0000
   1 F= -.89152666E+03 E0= -.89152029E+03  d E =-.127263E-01  mag=     2.0000
   1 F= -.89631628E+03 E0= -.89630977E+03  d E =-.130108E-01  mag=     0.9702

       N       E                     dE             d eps       ncg     rms          rms(c)
DAV:   1    -0.896322240449E+03   -0.89632E+03   -0.62615E-03  1048   0.198E-01    0.294E+00
DAV:   2    -0.896311009182E+03    0.11231E-01   -0.56649E-03   968   0.217E-01    0.860E-01
DAV:   3    -0.896316965932E+03   -0.59568E-02   -0.24730E-03   880   0.149E-01    0.101E+00
DAV:   4    -0.896316278049E+03    0.68788E-03   -0.40440E-04   800   0.859E-02
   1 F= -.89631628E+03 E0= -.89630977E+03  d E =-.130108E-01  mag=     0.9702

  free  energy   TOTEN  =      -896.31627805 eV
  energy  without entropy=     -896.30326727  energy(sigma->0) =     -896.30977266
```

It has 2 holes more than the nominal charges would give. It started from the perfect crystal's positions, with the bonds round one or two ions bent to hold the extra charge, slightly shaken. In 30 steps F fell by 1.26 eV, E0 ended at −896.3098 eV, and the largest force ended at 0.384 eV/Å. The relaxation hadn't ended, with about 0.07 eV still to gain, so the energy is an upper bound. The cell's moment is 0.92 μB. The last 15 of those steps, a run of their own, and the second sampling of k took 245 min of wall time on 16 CPU cores.

Its atoms are F 1 to 66, Mg 67 to 73, Sc 74 to 79, In 80 to 85 and Sm 86 to 90. These are the relaxed atoms nearest to the defect, and any others that moved far or hold much spin, with the moments that VASP found in their spheres.

| Atom | From the defect (Å) | Offset x, y, z (Å) | Moved (Å) | Moment (μB) |
|---|---|---|---|---|
| Mg67 (the defect's) | 0.00 | 0.00 0.00 0.00 | 0.30 | 0.00 |
| F9 | 1.96 | 1.58 −0.19 1.15 | 0.32 | −0.05 |
| F26 | 2.01 | −1.24 0.88 1.31 | 0.39 | 0.01 |
| F8 | 2.05 | −1.57 0.32 −1.28 | 0.35 | 0.23 |
| F11 | 2.16 | 0.57 2.07 0.19 | 0.45 | −0.03 |
| F4 | 2.20 | 0.76 0.69 −1.94 | 0.12 | 0.06 |
| F10 | 2.24 | −0.44 −2.01 −0.90 | 0.63 | 0.49 |
| F5 | 2.29 | −1.02 −1.39 1.51 | 0.34 | −0.01 |
| F3 | 2.35 | 1.42 −1.54 −1.05 | 0.29 | 0.41 |
| F41 | 3.62 | 3.41 −0.16 −1.19 | 0.35 | 0.03 |
| Sc74 | 3.63 | −2.41 −0.23 2.70 | 0.12 | 0.00 |
| Sm88 | 3.69 | −1.39 3.14 1.36 | 0.11 | 0.00 |
| Sm89 | 3.74 | 1.22 3.04 −1.79 | 0.07 | 0.00 |
| In83 | 3.81 | 2.36 −0.29 −2.98 | 0.05 | 0.00 |
| F1 | 3.82 | −2.48 2.84 −0.60 | 0.49 | 0.04 |
| F34 | 4.40 | 3.22 2.92 −0.68 | 0.74 | 0.02 |

These pairs are much closer than any of their kind in the perfect crystal: F–F at 1.92 Å.

VASP's levels round the last filled one were these, in eV.

```
 spin component 1
 k-point     1 :       0.2300    0.2280   -0.4580
  band No.  band energies     occupation
    332      -2.2331      1.00000
    333      -2.2287      1.00000
    334      -2.2003      1.00000
    335      -2.1936      1.00000
    336      -2.1826      0.99997
    337      -2.1478      0.93646
    338      -2.1271      0.52438
    339       4.1716      0.00000
    340       4.6788      0.00000
    341       4.9277      0.00000
    342       4.9997      0.00000
    343       5.0577      0.00000
 spin component 2
 k-point     1 :       0.2300    0.2280   -0.4580
  band No.  band energies     occupation
    332      -2.2432      1.00000
    333      -2.2304      1.00000
    334      -2.2251      1.00000
    335      -2.2130      1.00000
    336      -2.1850      0.99998
    337      -2.1276      0.53921
    338      -0.3614      0.00000
    339       4.1849      0.00000
    340       4.6945      0.00000
    341       4.9279      0.00000
    342       4.9963      0.00000
    343       5.0575      0.00000
```

The mean potential at the atoms differs from the perfect cell's so that +0.139 eV is added to each, and the perfect cell's highest filled level, −1.898 eV, is taken away. The shares are from VASP's projections on the atoms.

| Spin | Band | Level (eV) | Filling | Atoms spanned | Largest shares |
|---|---|---|---|---|---|
| up | 337 | −0.11 | 0.94 | 15.2 | F52 19%, F46 10%, F2 6% |
| up | 338 | −0.09 | 0.52 | 17.1 | F2 14%, F9 11%, F11 7% |
| down | 337 | −0.09 | 0.54 | 3.4 | F8 52%, F4 13%, F1 9% |
| down | 338 | 1.68 | 0.00 | 2.3 | F10 50%, F3 42%, F41 3% |

Some of these orbitals are only partly filled, so a further distortion or another spin state could lower the energy.

VASP's potentials at the atoms were these, in eV.

```
       1 -81.8948       2 -81.8109       3 -83.6110       4 -82.7917       5 -82.2011
       6 -82.4065       7 -82.2378       8 -82.7705       9 -82.0884      10 -83.4591
      11 -81.9858      12 -81.9036      13 -81.6922      14 -82.5005      15 -82.5699
      16 -82.4914      17 -82.5543      18 -82.4863      19 -81.8204      20 -82.4106
      21 -82.5304      22 -82.4838      23 -81.9424      24 -82.3041      25 -82.4559
      26 -82.4807      27 -82.5187      28 -82.4980      29 -82.0489      30 -82.2772
      31 -81.8007      32 -82.4682      33 -82.2462      34 -81.9415      35 -81.7354
      36 -82.6089      37 -82.9437      38 -82.7014      39 -82.3752      40 -82.0538
      41 -82.4177      42 -82.3272      43 -82.3882      44 -82.3517      45 -81.9731
      46 -81.6374      47 -82.5009      48 -82.5483      49 -82.2945      50 -82.6111
      51 -82.8201      52 -81.8220      53 -82.1087      54 -82.5811      55 -82.4834
      56 -81.9163      57 -82.3702      58 -82.5645      59 -82.9523      60 -82.4956
      61 -82.4823      62 -82.0268      63 -82.1681      64 -81.8008      65 -82.4853
      66 -82.4246      67 -42.2468      68 -41.2578      69 -41.3777      70 -41.5589
      71 -41.3412      72 -41.3877      73 -41.5829      74 -53.8976      75 -53.8932
      76 -53.9352      77 -54.0151      78 -53.8784      79 -53.9770      80-104.9889
      81-104.7730      82-104.6270      83-104.9459      84-104.7164      85-104.6179
      86 -40.2890      87 -40.2124      88 -40.3367      89 -40.2165      90 -40.3389
```

The point-charge model gives +0.179 eV for the images. Beyond 4.31 Å the 67 far atoms' potentials differ from the model's by +0.185 V, with a scatter of 0.115 V. So E_corr = 0.179 − (+1)(0.185) = −0.006 eV.

E_defect − E_perfect = −896.3098 − (−931.5438) = 35.234 eV.

With the second sampling of k the same atoms gave this.

```
   1 F= -.89630135E+03 E0= -.89629450E+03  d E =-.136956E-01  mag=     1.0000
```

There the difference is −896.2945 − (−931.5224) = 35.228 eV. The error bar is √(0.006² + 0.115² + 0.069²), which is rounded to 0.14 eV.

Against the pure elements, with E_F = 0, E_f = 35.234 + (−0.006) + (−29.495) − (−4.028) + (+1)(−3.012) = 6.75 ± 0.14 eV. It becomes 6.75 + (−17.98) − (−11.56) = 0.33 eV when F-rich and 6.75 + (−6.88) − (−4.16) = 4.03 eV when F-poor.

##### Charge 0

VASP printed this energy after each step of the relaxation, in eV, and then these last iterations.

```
   1 F= -.89786102E+03 E0= -.89785700E+03  d E =-.803870E-02  mag=     1.0000
   1 F= -.89851583E+03 E0= -.89851340E+03  d E =-.898516E+03  mag=     1.0000
   2 F= -.89669986E+03 E0= -.89669942E+03  d E =-.896700E+03  mag=     1.0000
   3 F= -.89846275E+03 E0= -.89846005E+03  d E =-.898463E+03  mag=     1.0000
   4 F= -.89855726E+03 E0= -.89855393E+03  d E =-.898557E+03  mag=     1.0000
   5 F= -.89859656E+03 E0= -.89859400E+03  d E =-.898597E+03  mag=     1.0000
   6 F= -.89853830E+03 E0= -.89853663E+03  d E =-.898538E+03  mag=     1.0000
   7 F= -.89868217E+03 E0= -.89868005E+03  d E =-.898682E+03  mag=     1.0000
   8 F= -.89877926E+03 E0= -.89877903E+03  d E =-.898779E+03  mag=     1.0000
   9 F= -.89893220E+03 E0= -.89893220E+03  d E =-.898932E+03  mag=     1.0000
  10 F= -.89902738E+03 E0= -.89902738E+03  d E =-.899027E+03  mag=     1.0000
  11 F= -.89909669E+03 E0= -.89909669E+03  d E =-.899097E+03  mag=     1.0000
  12 F= -.89916629E+03 E0= -.89916629E+03  d E =-.899166E+03  mag=     1.0000
  13 F= -.89919803E+03 E0= -.89919803E+03  d E =-.899198E+03  mag=     1.0000
  14 F= -.89922409E+03 E0= -.89922409E+03  d E =-.899224E+03  mag=     1.0000
  15 F= -.89923679E+03 E0= -.89923679E+03  d E =-.899237E+03  mag=     1.0000
  16 F= -.89924543E+03 E0= -.89924543E+03  d E =-.899245E+03  mag=     1.0000
  17 F= -.89924764E+03 E0= -.89924764E+03  d E =-.899248E+03  mag=     1.0000
  18 F= -.89912654E+03 E0= -.89912654E+03  d E =-.899127E+03  mag=     1.0000
  19 F= -.89924582E+03 E0= -.89924582E+03  d E =-.899246E+03  mag=     1.0000
  20 F= -.89916686E+03 E0= -.89916686E+03  d E =-.899167E+03  mag=     1.0000
  21 F= -.89924338E+03 E0= -.89924338E+03  d E =-.899243E+03  mag=     1.0000
  22 F= -.89922673E+03 E0= -.89922673E+03  d E =-.899227E+03  mag=     1.0000
  23 F= -.89924401E+03 E0= -.89924401E+03  d E =-.899244E+03  mag=     1.0000
   1 F= -.89924481E+03 E0= -.89924481E+03  d E =-.892211E-15  mag=     1.0000

       N       E                     dE             d eps       ncg     rms          rms(c)
DAV:   1    -0.899244811804E+03   -0.89924E+03   -0.14082E-05   752   0.123E-02    0.847E-03
DAV:   2    -0.899244813151E+03   -0.13464E-05   -0.31098E-06   752   0.826E-03    0.819E-03
DAV:   3    -0.899244813324E+03   -0.17350E-06   -0.12798E-06   752   0.427E-03
   1 F= -.89924481E+03 E0= -.89924481E+03  d E =-.892211E-15  mag=     1.0000

  free  energy   TOTEN  =      -899.24481332 eV
  energy  without entropy=     -899.24481332  energy(sigma->0) =     -899.24481332
```

It has 1 hole more than the nominal charges would give. It started from PET-OMat's structure, with the bonds round one or two ions bent to hold the extra charge, slightly shaken. In 25 steps F fell by 1.38 eV, E0 ended at −899.2448 eV, and the largest force ended at 0.090 eV/Å. The cell's moment is 1.00 μB. The relaxation and the second sampling of k took 119 min of wall time on 16 CPU cores.

Its atoms are F 1 to 66, Mg 67 to 73, Sc 74 to 79, In 80 to 85 and Sm 86 to 90. These are the relaxed atoms nearest to the defect, and any others that moved far or hold much spin, with the moments that VASP found in their spheres.

| Atom | From the defect (Å) | Offset x, y, z (Å) | Moved (Å) | Moment (μB) |
|---|---|---|---|---|
| Mg67 (the defect's) | 0.00 | 0.00 0.00 0.00 | 0.30 | 0.00 |
| F8 | 2.01 | −1.67 −0.02 −1.12 | 0.27 | 0.01 |
| F9 | 2.03 | 1.51 −0.28 1.33 | 0.33 | 0.00 |
| F11 | 2.04 | 0.28 2.00 0.29 | 0.20 | 0.00 |
| F10 | 2.07 | −0.73 −1.83 0.63 | 1.09 | 0.43 |
| F26 | 2.10 | −1.28 0.61 1.55 | 0.45 | 0.00 |
| F3 | 2.11 | 1.00 −1.42 −1.21 | 0.50 | 0.01 |
| F4 | 2.15 | 0.68 0.88 −1.84 | 0.13 | 0.00 |
| F5 | 3.11 | −0.72 −1.57 2.58 | 0.62 | 0.46 |
| In83 | 3.56 | 2.20 −0.23 −2.79 | 0.15 | 0.00 |
| F41 | 3.60 | 3.42 −0.03 −1.13 | 0.21 | 0.00 |
| Sm88 | 3.67 | −1.33 3.00 1.64 | 0.18 | 0.00 |
| Sm89 | 3.69 | 1.15 3.12 −1.59 | 0.07 | 0.00 |
| Sc74 | 3.89 | −2.50 −0.26 2.96 | 0.07 | −0.01 |
| F34 | 4.14 | 2.77 3.08 −0.03 | 0.36 | 0.00 |
| F59 | 4.37 | 3.98 0.81 1.60 | 0.42 | 0.00 |
| F35 | 5.19 | 0.13 −4.11 3.17 | 0.39 | 0.00 |

VASP's levels round the last filled one were these, in eV.

```
 spin component 1
 k-point     1 :       0.2300    0.2280   -0.4580
  band No.  band energies     occupation
    333      -2.2132      1.00000
    334      -2.1883      1.00000
    335      -2.1712      1.00000
    336      -2.1492      1.00000
    337      -2.0729      1.00000
    338      -1.9141      1.00000
    339       4.3304      0.00000
    340       4.8641      0.00000
    341       4.8701      0.00000
    342       4.8988      0.00000
    343       4.9951      0.00000
    344       5.0065      0.00000
 spin component 2
 k-point     1 :       0.2300    0.2280   -0.4580
  band No.  band energies     occupation
    332      -2.2087      1.00000
    333      -2.1787      1.00000
    334      -2.1633      1.00000
    335      -2.1345      1.00000
    336      -2.0621      1.00000
    337      -1.8950      1.00000
    338      -0.6347      0.00000
    339       4.3322      0.00000
    340       4.8659      0.00000
    341       4.8714      0.00000
    342       4.9064      0.00000
    343       4.9963      0.00000
```

The mean potential at the atoms differs from the perfect cell's so that +0.118 eV is added to each, and the perfect cell's highest filled level, −1.898 eV, is taken away. The shares are from VASP's projections on the atoms.

| Spin | Band | Level (eV) | Filling | Atoms spanned | Largest shares |
|---|---|---|---|---|---|
| up | 338 | 0.10 | 1.00 | 1.7 | F8 75%, F4 9%, F36 4% |
| up | 339 | 6.35 | 0.00 | 11.1 | In84 16%, In81 15%, In80 14% |
| down | 337 | 0.12 | 1.00 | 1.7 | F8 75%, F4 9%, F36 4% |
| down | 338 | 1.38 | 0.00 | 2.3 | F5 48%, F10 45%, F30 3% |

E_defect − E_perfect = −899.2448 − (−931.5438) = 32.299 eV.

With the second sampling of k the same atoms gave this.

```
   1 F= -.89922267E+03 E0= -.89922267E+03  d E =-.105524E-29  mag=     1.0000
```

There the difference is −899.2227 − (−931.5224) = 32.300 eV. The error bar is √(0.001² + 0.009²), which is rounded to 0.01 eV.

Against the pure elements, with E_F = 0, E_f = 32.299 + (−29.495) − (−4.028) = 6.83 ± 0.01 eV. It becomes 6.83 + (−17.98) − (−11.56) = 0.42 eV when F-rich and 6.83 + (−6.88) − (−4.16) = 4.11 eV when F-poor.

##### Charge −1

VASP printed this energy after each step of the relaxation, in eV, and then these last iterations.

```
   1 F= -.89924767E+03 E0= -.89924767E+03  d E =-.314050E-32
   1 F= -.89960030E+03 E0= -.89960030E+03  d E =-.899600E+03
   2 F= -.90015694E+03 E0= -.90015694E+03  d E =-.900157E+03
   3 F= -.90019446E+03 E0= -.90019446E+03  d E =-.900194E+03
   4 F= -.90025948E+03 E0= -.90025948E+03  d E =-.900259E+03
   5 F= -.90035073E+03 E0= -.90035073E+03  d E =-.900351E+03
   6 F= -.90040503E+03 E0= -.90040503E+03  d E =-.900405E+03
   7 F= -.90048235E+03 E0= -.90048235E+03  d E =-.900482E+03
   8 F= -.90054002E+03 E0= -.90054002E+03  d E =-.900540E+03
   9 F= -.90057976E+03 E0= -.90057976E+03  d E =-.900580E+03
  10 F= -.90053285E+03 E0= -.90053285E+03  d E =-.900533E+03
  11 F= -.90061525E+03 E0= -.90061525E+03  d E =-.900615E+03
  12 F= -.90062433E+03 E0= -.90062433E+03  d E =-.900624E+03
  13 F= -.90042171E+03 E0= -.90042171E+03  d E =-.900422E+03
  14 F= -.90062540E+03 E0= -.90062540E+03  d E =-.900625E+03
  15 F= -.90063385E+03 E0= -.90063385E+03  d E =-.900634E+03
  16 F= -.90043348E+03 E0= -.90043348E+03  d E =-.900433E+03
  17 F= -.90063672E+03 E0= -.90063672E+03  d E =-.900637E+03
  18 F= -.90063848E+03 E0= -.90063848E+03  d E =-.900638E+03
  19 F= -.90057176E+03 E0= -.90057176E+03  d E =-.900572E+03
  20 F= -.90064224E+03 E0= -.90064224E+03  d E =-.900642E+03
  21 F= -.90064705E+03 E0= -.90064705E+03  d E =-.900647E+03
  22 F= -.90057928E+03 E0= -.90057928E+03  d E =-.900579E+03
  23 F= -.90065192E+03 E0= -.90065192E+03  d E =-.900652E+03
  24 F= -.90065564E+03 E0= -.90065564E+03  d E =-.900656E+03
  25 F= -.90063064E+03 E0= -.90063064E+03  d E =-.900631E+03
  26 F= -.90065870E+03 E0= -.90065870E+03  d E =-.900659E+03
  27 F= -.90066447E+03 E0= -.90066447E+03  d E =-.900664E+03
  28 F= -.90049363E+03 E0= -.90049363E+03  d E =-.900494E+03
  29 F= -.90066589E+03 E0= -.90066589E+03  d E =-.900666E+03
  30 F= -.90066479E+03 E0= -.90066479E+03  d E =-.900665E+03
  31 F= -.89989984E+03 E0= -.89989984E+03  d E =-.899900E+03
  32 F= -.90064443E+03 E0= -.90064443E+03  d E =-.900644E+03
  33 F= -.90064242E+03 E0= -.90064242E+03  d E =-.900642E+03
  34 F= -.90024431E+03 E0= -.90024431E+03  d E =-.900244E+03
   1 F= -.90064317E+03 E0= -.90064317E+03  d E =-.310302E-42
   1 F= -.90066634E+03 E0= -.90066634E+03  d E =-.308178E-36

       N       E                     dE             d eps       ncg     rms          rms(c)
DAV:   1    -0.900666328360E+03   -0.90067E+03   -0.18365E-04   392   0.619E-02    0.153E-02
DAV:   2    -0.900666334091E+03   -0.57317E-05   -0.62271E-05   400   0.367E-02    0.114E-02
DAV:   3    -0.900666336525E+03   -0.24333E-05   -0.29124E-05   400   0.233E-02
   1 F= -.90066634E+03 E0= -.90066634E+03  d E =-.308178E-36

  free  energy   TOTEN  =      -900.66633652 eV
  energy  without entropy=     -900.66633652  energy(sigma->0) =     -900.66633652
```

At this charge every ion could keep its nominal one. It started from the perfect crystal's positions, slightly shaken. In 37 steps F fell by 1.42 eV, E0 ended at −900.6663 eV, and the largest force ended at 0.095 eV/Å. Its electrons are even in number, and this run had no unpaired spins. The relaxation and the second sampling of k took 51 min of wall time on 16 CPU cores.

Its atoms are F 1 to 66, Mg 67 to 73, Sc 74 to 79, In 80 to 85 and Sm 86 to 90. These are the relaxed atoms nearest to the defect, and any others that moved far.

| Atom | From the defect (Å) | Offset x, y, z (Å) | Moved (Å) |
|---|---|---|---|
| Mg67 (the defect's) | 0.00 | 0.00 0.00 0.00 | 0.05 |
| F8 | 1.99 | −1.55 0.18 −1.24 | 0.30 |
| F26 | 2.01 | −1.17 0.78 1.44 | 0.49 |
| F9 | 2.02 | 1.55 −0.13 1.28 | 0.41 |
| F3 | 2.02 | 1.20 −0.89 −1.37 | 0.54 |
| F10 | 2.04 | −0.39 −2.00 0.06 | 0.52 |
| F11 | 2.06 | 0.32 2.03 −0.02 | 0.32 |
| F4 | 2.89 | 0.67 1.30 −2.50 | 0.63 |
| F5 | 3.05 | −0.82 −1.39 2.59 | 0.70 |
| Sm88 | 3.68 | −1.17 3.16 1.49 | 0.30 |
| Sm87 | 3.72 | 1.01 −3.21 −1.58 | 0.28 |
| Sc74 | 3.74 | −2.36 −0.11 2.89 | 0.13 |
| In83 | 3.75 | 2.31 0.08 −2.95 | 0.19 |
| F41 | 3.84 | 3.61 0.19 −1.31 | 0.20 |
| F34 | 4.30 | 2.77 3.29 −0.10 | 0.30 |
| F59 | 4.37 | 3.99 1.03 1.46 | 0.52 |
| F35 | 5.01 | 0.20 −3.94 3.09 | 0.46 |
| F46 | 5.03 | −0.33 3.86 −3.21 | 0.32 |

VASP's levels round the last filled one were these, in eV.

```
 k-point     1 :       0.2300    0.2280   -0.4580
  band No.  band energies     occupation
    333      -2.0761      2.00000
    334      -2.0406      2.00000
    335      -2.0203      2.00000
    336      -1.9130      2.00000
    337      -1.8546      2.00000
    338      -1.7523      2.00000
    339       4.3156      0.00000
    340       4.7753      0.00000
    341       4.8662      0.00000
    342       4.9333      0.00000
    343       4.9965      0.00000
    344       4.9991      0.00000
```

The mean potential at the atoms differs from the perfect cell's so that +0.076 eV is added to each, and the perfect cell's highest filled level, −1.898 eV, is taken away. The shares are from VASP's projections on the atoms.

| Band | Level (eV) | Filling | Atoms spanned | Largest shares |
|---|---|---|---|---|
| 337 | 0.12 | 1.00 | 4.5 | F5 43%, F6 14%, F35 10% |
| 338 | 0.22 | 1.00 | 2.9 | F8 54%, F4 21%, F50 5% |
| 339 | 6.29 | 0.00 | 11 | In84 20%, In81 15%, In80 12% |

VASP's potentials at the atoms were these, in eV.

```
       1 -82.0822       2 -81.6279       3 -82.4087       4 -81.7336       5 -81.6464
       6 -82.1689       7 -82.3990       8 -81.3678       9 -81.5370      10 -81.7314
      11 -81.8596      12 -82.0841      13 -81.7023      14 -82.7547      15 -82.8353
      16 -82.3489      17 -82.1382      18 -82.1456      19 -82.0415      20 -82.3693
      21 -82.7330      22 -82.6385      23 -82.1510      24 -82.6341      25 -82.5978
      26 -82.3224      27 -82.8269      28 -82.7199      29 -82.2883      30 -82.2351
      31 -82.0202      32 -82.7007      33 -82.1782      34 -81.6471      35 -81.3909
      36 -82.5662      37 -82.4064      38 -82.3236      39 -82.0782      40 -82.3425
      41 -82.0587      42 -82.0043      43 -82.1926      44 -82.2079      45 -82.1360
      46 -81.4112      47 -82.8570      48 -82.7959      49 -82.2998      50 -82.2673
      51 -82.3716      52 -81.9403      53 -82.1751      54 -82.6440      55 -82.6958
      56 -82.0602      57 -82.6680      58 -82.7581      59 -82.5555      60 -82.7781
      61 -82.8302      62 -82.3070      63 -82.1618      64 -81.9743      65 -82.6882
      66 -81.9316      67 -41.4545      68 -41.3686      69 -41.4058      70 -41.7585
      71 -41.4927      72 -41.3315      73 -41.7638      74 -53.6847      75 -54.1399
      76 -54.0751      77 -53.8622      78 -54.1695      79 -54.1439      80-104.6294
      81-104.9106      82-104.9552      83-104.5500      84-104.9392      85-104.9218
      86 -39.8558      87 -40.3366      88 -40.2635      89 -39.9307      90 -40.1509
```

The point-charge model gives +0.179 eV for the images. Beyond 4.31 Å the 67 far atoms' potentials differ from the model's by +0.049 V, with a scatter of 0.122 V. So E_corr = 0.179 − (−1)(0.049) = +0.228 eV.

E_defect − E_perfect = −900.6663 − (−931.5438) = 30.877 eV.

With the second sampling of k the same atoms gave this.

```
   1 F= -.90064578E+03 E0= -.90064578E+03  d E =-.330985E-36
```

There the difference is −900.6458 − (−931.5224) = 30.877 eV. The error bar is √(0.001² + 0.122² + 0.005²), which is rounded to 0.12 eV.

Against the pure elements, with E_F = 0, E_f = 30.877 + (0.228) + (−29.495) − (−4.028) + (−1)(−3.012) = 8.65 ± 0.12 eV. It becomes 8.65 + (−17.98) − (−11.56) = 2.23 eV when F-rich and 8.65 + (−6.88) − (−4.16) = 5.93 eV when F-poor.

##### Its transition levels

Its lowest states cross where E_F = (6.83 − (6.75))/1 = 0.08 eV, from +1 to 0 and E_F = (8.65 − (6.83))/1 = 1.82 eV, from 0 to −1.

#### The Mg-on-Sc antisite, on site Sc1

##### Charge +1

VASP printed this energy after each step of the relaxation, in eV, and then these last iterations.

```
   1 F= -.91439465E+03 E0= -.91439081E+03  d E =-.768765E-02  mag=     2.0000
   1 F= -.91538201E+03 E0= -.91537718E+03  d E =-.915382E+03  mag=     2.0000
   2 F= -.91508052E+03 E0= -.91507784E+03  d E =-.915081E+03  mag=     1.9999
   3 F= -.91558725E+03 E0= -.91558394E+03  d E =-.915587E+03  mag=     1.9999
   4 F= -.91560716E+03 E0= -.91560408E+03  d E =-.915607E+03  mag=     1.9999
   5 F= -.91472800E+03 E0= -.91472649E+03  d E =-.914728E+03  mag=     1.9999
   6 F= -.91554360E+03 E0= -.91554121E+03  d E =-.915544E+03  mag=     1.9995
   7 F= -.91480431E+03 E0= -.91480340E+03  d E =-.914804E+03  mag=     2.0000
   8 F= -.91535169E+03 E0= -.91535000E+03  d E =-.915352E+03  mag=     1.9999
   9 F= -.91556628E+03 E0= -.91556442E+03  d E =-.915566E+03  mag=     1.9997
  10 F= -.91541503E+03 E0= -.91541316E+03  d E =-.915415E+03  mag=     2.0000
  11 F= -.91557031E+03 E0= -.91556861E+03  d E =-.915570E+03  mag=     1.9999
  12 F= -.91557326E+03 E0= -.91557084E+03  d E =-.915573E+03  mag=     1.9996
   1 F= -.91558107E+03 E0= -.91557855E+03  d E =-.504488E-02  mag=     1.9999
   1 F= -.91563338E+03 E0= -.91563021E+03  d E =-.634809E-02  mag=     1.9999

       N       E                     dE             d eps       ncg     rms          rms(c)
DAV:   1    -0.915639763833E+03   -0.91564E+03   -0.29350E-02  1648   0.417E-01    0.225E+00
DAV:   2    -0.915634773081E+03    0.49908E-02   -0.42657E-03   904   0.206E-01    0.192E+00
DAV:   3    -0.915633384325E+03    0.13888E-02   -0.84673E-04   808   0.134E-01
   1 F= -.91563338E+03 E0= -.91563021E+03  d E =-.634809E-02  mag=     1.9999

  free  energy   TOTEN  =      -915.63338433 eV
  energy  without entropy=     -915.62703624  energy(sigma->0) =     -915.63021028
```

It has 2 holes more than the nominal charges would give. It started from the perfect crystal's positions, with the bonds round one or two ions bent to hold the extra charge, slightly shaken. In 15 steps F fell by 1.24 eV, E0 ended at −915.6302 eV, and the largest force ended at 0.519 eV/Å. The relaxation hadn't ended, with about 0.08 eV still to gain, so the energy is an upper bound. The cell's moment is 2.00 μB. The relaxation and the second sampling of k took 190 min of wall time on 16 CPU cores.

Its atoms are F 1 to 66, Mg 67 to 73, Sc 74 to 78, In 79 to 84 and Sm 85 to 90. These are the relaxed atoms nearest to the defect, and any others that moved far or hold much spin, with the moments that VASP found in their spheres.

| Atom | From the defect (Å) | Offset x, y, z (Å) | Moved (Å) | Moment (μB) |
|---|---|---|---|---|
| Mg67 (the defect's) | 0.00 | 0.00 0.00 0.00 | 0.18 | 0.00 |
| F30 | 1.88 | 1.05 0.08 1.56 | 0.04 | 0.01 |
| F26 | 1.98 | 1.07 1.11 −1.24 | 0.15 | 0.06 |
| F40 | 2.00 | −1.64 0.02 1.14 | 0.11 | 0.19 |
| F42 | 2.00 | −1.24 −0.36 −1.53 | 0.47 | 0.33 |
| F6 | 2.13 | −0.69 −2.01 −0.09 | 0.05 | 0.32 |
| F33 | 2.14 | −0.67 2.03 0.08 | 0.19 | 0.22 |
| F5 | 2.21 | 1.55 −1.22 −1.02 | 0.18 | 0.06 |
| Sm87 | 3.72 | 2.28 0.01 −2.94 | 0.03 | 0.00 |
| F23 | 3.75 | 0.14 −3.08 2.12 | 0.18 | 0.06 |
| Sm85 | 3.77 | 0.85 −3.35 −1.51 | 0.08 | −0.01 |
| Sm88 | 3.81 | 0.90 3.40 −1.45 | 0.04 | 0.00 |
| Sc75 | 3.84 | 2.58 0.08 2.84 | 0.04 | 0.00 |
| Mg72 | 3.92 | −1.58 −3.36 1.26 | 0.07 | 0.00 |
| F35 | 4.25 | 2.42 −3.49 0.12 | 0.07 | 0.24 |

VASP's levels round the last filled one were these, in eV.

```
 spin component 1
 k-point     1 :       0.2300    0.2280   -0.4580
  band No.  band energies     occupation
    333      -2.2297      1.00000
    334      -2.2250      1.00000
    335      -2.2040      1.00000
    336      -2.1770      1.00000
    337      -2.1567      1.00000
    338      -2.1327      0.99970
    339       4.4355      0.00000
    340       4.8649      0.00000
    341       4.9660      0.00000
    342       4.9819      0.00000
    343       5.0709      0.00000
    344       5.2239      0.00000
 spin component 2
 k-point     1 :       0.2300    0.2280   -0.4580
  band No.  band energies     occupation
    331      -2.2042      1.00000
    332      -2.1727      1.00000
    333      -2.1566      1.00000
    334      -2.1464      0.99999
    335      -2.1080      0.95448
    336      -2.1041      0.92132
    337      -2.0678      0.12450
    338      -1.9844      0.00000
    339       4.4389      0.00000
    340       4.8779      0.00000
    341       4.9676      0.00000
    342       4.9827      0.00000
```

The mean potential at the atoms differs from the perfect cell's so that +0.103 eV is added to each, and the perfect cell's highest filled level, −1.898 eV, is taken away. The shares are from VASP's projections on the atoms.

| Spin | Band | Level (eV) | Filling | Atoms spanned | Largest shares |
|---|---|---|---|---|---|
| up | 338 | −0.13 | 1.00 | 9.7 | F46 20%, F52 19%, F54 9% |
| up | 339 | 6.44 | 0.00 | 11.7 | In82 14%, In80 14%, In79 14% |
| down | 336 | −0.10 | 0.92 | 9.9 | F52 22%, F46 17%, F54 9% |
| down | 337 | −0.07 | 0.12 | 8.5 | F35 20%, F42 19%, F6 16% |

VASP's potentials at the atoms were these, in eV.

```
       1 -81.7792       2 -81.7990       3 -82.5608       4 -82.5921       5 -82.2850
       6 -83.5244       7 -82.3678       8 -82.0268       9 -82.2269      10 -82.1061
      11 -82.1976      12 -81.8318      13 -81.5730      14 -82.4341      15 -82.4597
      16 -82.2039      17 -82.2279      18 -82.3505      19 -81.8180      20 -82.1292
      21 -82.3896      22 -82.3754      23 -82.4364      24 -82.3078      25 -82.6640
      26 -82.5772      27 -82.6222      28 -82.5473      29 -82.1013      30 -81.8884
      31 -81.7971      32 -82.7175      33 -82.8121      34 -81.8792      35 -82.3918
      36 -82.5668      37 -82.5734      38 -82.5610      39 -82.4568      40 -82.8940
      41 -82.0728      42 -83.2860      43 -82.1005      44 -82.3369      45 -81.8878
      46 -81.5525      47 -82.4656      48 -82.4426      49 -82.1696      50 -82.2509
      51 -82.3533      52 -81.7241      53 -82.1008      54 -82.3862      55 -82.3153
      56 -82.1436      57 -82.4263      58 -82.6973      59 -82.7069      60 -82.6775
      61 -82.5732      62 -81.9832      63 -82.4681      64 -81.9701      65 -82.7389
      66 -82.2859      67 -41.6366      68 -41.1106      69 -41.4196      70 -41.3720
      71 -41.1333      72 -41.4198      73 -41.4025      74 -53.7676      75 -53.8896
      76 -53.9736      77 -53.8116      78 -54.0098      79-104.6302      80-104.5951
      81-104.8215      82-104.6395      83-104.5761      84-104.6954      85 -40.2897
      86 -40.1253      87 -40.2231      88 -40.2019      89 -40.1168      90 -40.4438
```

The point-charge model gives +0.179 eV for the images. Beyond 4.31 Å the 65 far atoms' potentials differ from the model's by +0.116 V, with a scatter of 0.062 V. So E_corr = 0.179 − (+1)(0.116) = +0.063 eV.

E_defect − E_perfect = −915.6302 − (−931.5438) = 15.914 eV.

With the second sampling of k the same atoms gave this.

```
   1 F= -.91560331E+03 E0= -.91560072E+03  d E =-.519031E-02  mag=     2.0000
```

There the difference is −915.6007 − (−931.5224) = 15.922 eV. The error bar is √(0.008² + 0.062² + 0.084²), which is rounded to 0.11 eV.

Against the pure elements, with E_F = 0, E_f = 15.914 + (0.063) − (−4.028) + (−11.084) + (+1)(−3.012) = 5.91 ± 0.11 eV. It becomes 5.91 − (−11.56) + (−16.88) = 0.59 eV when F-rich and 5.91 − (−4.16) + (−5.78) = 4.29 eV when F-poor.

##### Charge 0

VASP printed this energy after each step of the relaxation, in eV, and then these last iterations.

```
   1 F= -.91699497E+03 E0= -.91698789E+03  d E =-.141679E-01  mag=     1.0000
   1 F= -.91764174E+03 E0= -.91763857E+03  d E =-.917642E+03  mag=     1.0000
   2 F= -.91739327E+03 E0= -.91739013E+03  d E =-.917393E+03  mag=     1.0000
   3 F= -.91774038E+03 E0= -.91773689E+03  d E =-.917740E+03  mag=     1.0000
   4 F= -.91773175E+03 E0= -.91772811E+03  d E =-.917732E+03  mag=     1.0000
   5 F= -.91649711E+03 E0= -.91649520E+03  d E =-.916497E+03  mag=     1.0000
   6 F= -.91767544E+03 E0= -.91767338E+03  d E =-.917675E+03  mag=     1.0000
   7 F= -.91777019E+03 E0= -.91776752E+03  d E =-.917770E+03  mag=     1.0000
   8 F= -.91779656E+03 E0= -.91779515E+03  d E =-.917797E+03  mag=     1.0000
   9 F= -.91740695E+03 E0= -.91740686E+03  d E =-.917407E+03  mag=     1.0000
  10 F= -.91782533E+03 E0= -.91782491E+03  d E =-.917825E+03  mag=     1.0000
  11 F= -.91779893E+03 E0= -.91779889E+03  d E =-.917799E+03  mag=     1.0000
  12 F= -.91784499E+03 E0= -.91784482E+03  d E =-.917845E+03  mag=     1.0000
  13 F= -.91785709E+03 E0= -.91785694E+03  d E =-.917857E+03  mag=     1.0000
  14 F= -.91776819E+03 E0= -.91776797E+03  d E =-.917768E+03  mag=     1.0000
  15 F= -.91786989E+03 E0= -.91786965E+03  d E =-.917870E+03  mag=     1.0000
  16 F= -.91788508E+03 E0= -.91788483E+03  d E =-.917885E+03  mag=     1.0000
  17 F= -.91777258E+03 E0= -.91777234E+03  d E =-.917773E+03  mag=     1.0000
  18 F= -.91789538E+03 E0= -.91789524E+03  d E =-.917895E+03  mag=     1.0000
  19 F= -.91790475E+03 E0= -.91790467E+03  d E =-.917905E+03  mag=     1.0000
  20 F= -.91785151E+03 E0= -.91785151E+03  d E =-.917852E+03  mag=     1.0000
  21 F= -.91792941E+03 E0= -.91792939E+03  d E =-.917929E+03  mag=     1.0000
  22 F= -.91794109E+03 E0= -.91794109E+03  d E =-.917941E+03  mag=     1.0000
  23 F= -.91796894E+03 E0= -.91796894E+03  d E =-.917969E+03  mag=     1.0000
  24 F= -.91794563E+03 E0= -.91794563E+03  d E =-.917946E+03  mag=     1.0000
  25 F= -.91801236E+03 E0= -.91801236E+03  d E =-.918012E+03  mag=     1.0000
  26 F= -.91800570E+03 E0= -.91800570E+03  d E =-.918006E+03  mag=     1.0000
  27 F= -.91805658E+03 E0= -.91805658E+03  d E =-.918057E+03  mag=     1.0000
  28 F= -.91809121E+03 E0= -.91809121E+03  d E =-.918091E+03  mag=     1.0000
  29 F= -.91813659E+03 E0= -.91813659E+03  d E =-.918137E+03  mag=     1.0000
  30 F= -.91816706E+03 E0= -.91816706E+03  d E =-.918167E+03  mag=     1.0000
  31 F= -.91819869E+03 E0= -.91819869E+03  d E =-.918199E+03  mag=     1.0000
  32 F= -.91822207E+03 E0= -.91822207E+03  d E =-.918222E+03  mag=     1.0000
  33 F= -.91824615E+03 E0= -.91824615E+03  d E =-.918246E+03  mag=     1.0000
  34 F= -.91824581E+03 E0= -.91824581E+03  d E =-.918246E+03  mag=     1.0000
  35 F= -.91824885E+03 E0= -.91824885E+03  d E =-.918249E+03  mag=     1.0000
  36 F= -.91826342E+03 E0= -.91826342E+03  d E =-.918263E+03  mag=     1.0000
  37 F= -.91825463E+03 E0= -.91825463E+03  d E =-.918255E+03  mag=     1.0000
  38 F= -.91827554E+03 E0= -.91827554E+03  d E =-.918276E+03  mag=     1.0000
  39 F= -.91827892E+03 E0= -.91827892E+03  d E =-.918279E+03  mag=     1.0000
  40 F= -.91828342E+03 E0= -.91828342E+03  d E =-.918283E+03  mag=     1.0000
  41 F= -.91789819E+03 E0= -.91789819E+03  d E =-.917898E+03  mag=     1.0000
  42 F= -.91828077E+03 E0= -.91828077E+03  d E =-.918281E+03  mag=     1.0000
  43 F= -.91820098E+03 E0= -.91820098E+03  d E =-.918201E+03  mag=     1.0000
  44 F= -.91827424E+03 E0= -.91827424E+03  d E =-.918274E+03  mag=     1.0000
  45 F= -.91827867E+03 E0= -.91827867E+03  d E =-.918279E+03  mag=     1.0000
  46 F= -.91761050E+03 E0= -.91761050E+03  d E =-.917610E+03  mag=     1.0000
   1 F= -.91827964E+03 E0= -.91827964E+03  d E =-.395781E-47  mag=     1.0000

       N       E                     dE             d eps       ncg     rms          rms(c)
DAV:   1    -0.918279624644E+03   -0.91828E+03   -0.18865E-04   800   0.709E-02    0.168E-02
DAV:   2    -0.918279632007E+03   -0.73632E-05   -0.62117E-05   800   0.323E-02    0.153E-02
DAV:   3    -0.918279635230E+03   -0.32234E-05   -0.27333E-05   800   0.252E-02
   1 F= -.91827964E+03 E0= -.91827964E+03  d E =-.395781E-47  mag=     1.0000

  free  energy   TOTEN  =      -918.27963523 eV
  energy  without entropy=     -918.27963523  energy(sigma->0) =     -918.27963523
```

It has 1 hole more than the nominal charges would give. It started from PET-OMat's structure, with the bonds round one or two ions bent to hold the extra charge, slightly shaken. In 48 steps F fell by 1.28 eV, E0 ended at −918.2796 eV, and the largest force ended at 0.094 eV/Å. The cell's moment is 1.00 μB. The relaxation and the second sampling of k took 143 min of wall time on 16 CPU cores.

Its atoms are F 1 to 66, Mg 67 to 73, Sc 74 to 78, In 79 to 84 and Sm 85 to 90. These are the relaxed atoms nearest to the defect, and any others that moved far or hold much spin, with the moments that VASP found in their spheres.

| Atom | From the defect (Å) | Offset x, y, z (Å) | Moved (Å) | Moment (μB) |
|---|---|---|---|---|
| Mg67 (the defect's) | 0.00 | 0.00 0.00 0.00 | 0.22 | 0.00 |
| F40 | 1.89 | −1.47 −0.08 1.18 | 0.13 | 0.00 |
| F42 | 1.96 | −1.09 −0.01 −1.63 | 0.21 | 0.00 |
| F30 | 1.97 | 1.33 −0.04 1.46 | 0.09 | 0.00 |
| F26 | 2.02 | 1.45 0.74 −1.20 | 0.37 | 0.00 |
| F33 | 2.03 | −0.24 2.02 0.14 | 0.13 | 0.00 |
| F6 | 2.04 | −0.06 −2.04 −0.09 | 0.28 | 0.00 |
| Sm88 | 3.58 | 1.15 3.15 −1.23 | 0.31 | 0.00 |
| F5 | 3.73 | 2.74 −1.86 −1.73 | 1.36 | 0.44 |
| Mg72 | 3.74 | −1.15 −3.33 1.24 | 0.08 | 0.00 |
| Mg69 | 3.75 | −1.13 3.32 1.32 | 0.12 | 0.00 |
| Sc78 | 3.78 | −2.50 −0.03 2.83 | 0.05 | 0.00 |
| F10 | 3.83 | 1.30 −1.84 −3.10 | 0.85 | 0.45 |
| F65 | 3.91 | −2.01 2.09 2.63 | 0.14 | 0.00 |
| F38 | 4.43 | −3.99 −1.34 −1.38 | 0.42 | 0.00 |
| F43 | 5.50 | −3.36 −2.08 −3.82 | 0.42 | 0.00 |
| F3 | 5.95 | 3.74 −1.31 −4.43 | 0.48 | 0.00 |

VASP's levels round the last filled one were these, in eV.

```
 spin component 1
 k-point     1 :       0.2300    0.2280   -0.4580
  band No.  band energies     occupation
    333      -2.1039      1.00000
    334      -2.0829      1.00000
    335      -2.0556      1.00000
    336      -2.0486      1.00000
    337      -1.9771      1.00000
    338      -1.9458      1.00000
    339       4.2852      0.00000
    340       4.8066      0.00000
    341       5.0067      0.00000
    342       5.0902      0.00000
    343       5.1850      0.00000
    344       5.2333      0.00000
 spin component 2
 k-point     1 :       0.2300    0.2280   -0.4580
  band No.  band energies     occupation
    332      -2.0944      1.00000
    333      -2.0618      1.00000
    334      -2.0479      1.00000
    335      -2.0159      1.00000
    336      -1.9724      1.00000
    337      -1.9418      1.00000
    338      -0.9393      0.00000
    339       4.2869      0.00000
    340       4.8078      0.00000
    341       5.0073      0.00000
    342       5.0909      0.00000
    343       5.1853      0.00000
```

The mean potential at the atoms differs from the perfect cell's so that +0.082 eV is added to each, and the perfect cell's highest filled level, −1.898 eV, is taken away. The shares are from VASP's projections on the atoms.

| Spin | Band | Level (eV) | Filling | Atoms spanned | Largest shares |
|---|---|---|---|---|---|
| up | 338 | 0.03 | 1.00 | 5.7 | F42 35%, F30 17%, F40 11% |
| up | 339 | 6.27 | 0.00 | 10.8 | In82 16%, In80 15%, In83 14% |
| down | 337 | 0.04 | 1.00 | 6.1 | F42 34%, F30 14%, F35 12% |
| down | 338 | 1.04 | 0.00 | 2.4 | F10 46%, F5 46% |

E_defect − E_perfect = −918.2796 − (−931.5438) = 13.264 eV.

With the second sampling of k the same atoms gave this.

```
   1 F= -.91825807E+03 E0= -.91825807E+03  d E =-.164169E-12  mag=     1.0000
```

There the difference is −918.2581 − (−931.5224) = 13.264 eV. The error bar is √(0.000² + 0.010²), which is rounded to 0.01 eV.

Against the pure elements, with E_F = 0, E_f = 13.264 − (−4.028) + (−11.084) = 6.21 ± 0.01 eV. It becomes 6.21 − (−11.56) + (−16.88) = 0.89 eV when F-rich and 6.21 − (−4.16) + (−5.78) = 4.59 eV when F-poor.

##### Charge 0, another start, from the atoms of charge −1

VASP printed this energy after each step of the relaxation, in eV, and then these last iterations.

```
   1 F= -.91767285E+03 E0= -.91766643E+03  d E =-.128370E-01  mag=     1.0000
   1 F= -.91779325E+03 E0= -.91778907E+03  d E =-.917793E+03  mag=     1.0000
   2 F= -.91614783E+03 E0= -.91614707E+03  d E =-.916148E+03  mag=     1.0000
   3 F= -.91778727E+03 E0= -.91778367E+03  d E =-.917787E+03  mag=     1.0000
   4 F= -.91744982E+03 E0= -.91744847E+03  d E =-.917450E+03  mag=     1.0000
   5 F= -.91777080E+03 E0= -.91776825E+03  d E =-.917771E+03  mag=     1.0000
   6 F= -.91780915E+03 E0= -.91780755E+03  d E =-.917809E+03  mag=     1.0000
   7 F= -.91751018E+03 E0= -.91750913E+03  d E =-.917510E+03  mag=     1.0000
   8 F= -.91785878E+03 E0= -.91785741E+03  d E =-.917859E+03  mag=     1.0000
   9 F= -.91796868E+03 E0= -.91796868E+03  d E =-.917969E+03  mag=     1.0000
  10 F= -.91801472E+03 E0= -.91801472E+03  d E =-.918015E+03  mag=     1.0000
  11 F= -.91807019E+03 E0= -.91807019E+03  d E =-.918070E+03  mag=     1.0000
  12 F= -.91810032E+03 E0= -.91810032E+03  d E =-.918100E+03  mag=     1.0000
  13 F= -.91811505E+03 E0= -.91811505E+03  d E =-.918115E+03  mag=     1.0000
  14 F= -.91809730E+03 E0= -.91809730E+03  d E =-.918097E+03  mag=     1.0000
  15 F= -.91813119E+03 E0= -.91813119E+03  d E =-.918131E+03  mag=     1.0000
  16 F= -.91813863E+03 E0= -.91813863E+03  d E =-.918139E+03  mag=     1.0000
  17 F= -.91802988E+03 E0= -.91802988E+03  d E =-.918030E+03  mag=     1.0000
  18 F= -.91815537E+03 E0= -.91815537E+03  d E =-.918155E+03  mag=     1.0000
  19 F= -.91815123E+03 E0= -.91815123E+03  d E =-.918151E+03  mag=     1.0000
  20 F= -.91817612E+03 E0= -.91817612E+03  d E =-.918176E+03  mag=     1.0000
  21 F= -.91818296E+03 E0= -.91818296E+03  d E =-.918183E+03  mag=     1.0000
  22 F= -.91777459E+03 E0= -.91777459E+03  d E =-.917775E+03  mag=     1.0000
  23 F= -.91818461E+03 E0= -.91818461E+03  d E =-.918185E+03  mag=     1.0000
  24 F= -.91816070E+03 E0= -.91816070E+03  d E =-.918161E+03  mag=     1.0000
  25 F= -.91819144E+03 E0= -.91819144E+03  d E =-.918191E+03  mag=     1.0000
  26 F= -.91819713E+03 E0= -.91819713E+03  d E =-.918197E+03  mag=     1.0000
  27 F= -.91761219E+03 E0= -.91761219E+03  d E =-.917612E+03  mag=     1.0000
  28 F= -.91816765E+03 E0= -.91816765E+03  d E =-.918168E+03  mag=     1.0000
  29 F= -.91820198E+03 E0= -.91820198E+03  d E =-.918202E+03  mag=     1.0000
  30 F= -.91820157E+03 E0= -.91820157E+03  d E =-.918202E+03  mag=     1.0000
  31 F= -.91820452E+03 E0= -.91820452E+03  d E =-.918205E+03  mag=     1.0000
  32 F= -.91788126E+03 E0= -.91788126E+03  d E =-.917881E+03  mag=     1.0000
  33 F= -.91819557E+03 E0= -.91819557E+03  d E =-.918196E+03  mag=     1.0000
  34 F= -.91819233E+03 E0= -.91819233E+03  d E =-.918192E+03  mag=     1.0000
  35 F= -.91818360E+03 E0= -.91818360E+03  d E =-.918184E+03  mag=     1.0000
  36 F= -.91820540E+03 E0= -.91820540E+03  d E =-.918205E+03  mag=     1.0000
   1 F= -.91820588E+03 E0= -.91820588E+03  d E =-.303515E-55  mag=     1.0000

       N       E                     dE             d eps       ncg     rms          rms(c)
DAV:   1    -0.918205880376E+03   -0.91821E+03   -0.13802E-05   752   0.118E-02    0.809E-03
DAV:   2    -0.918205881436E+03   -0.10600E-05   -0.34014E-06   752   0.921E-03    0.738E-03
DAV:   3    -0.918205881539E+03   -0.10357E-06   -0.15140E-06   752   0.406E-03
   1 F= -.91820588E+03 E0= -.91820588E+03  d E =-.303515E-55  mag=     1.0000

  free  energy   TOTEN  =      -918.20588154 eV
  energy  without entropy=     -918.20588154  energy(sigma->0) =     -918.20588154
```

It has 1 hole more than the nominal charges would give. It started from an earlier relaxed structure of charge −1, whose atoms had ended in other places. In 38 steps F fell by 0.53 eV, E0 ended at −918.2059 eV, and the largest force ended at 0.106 eV/Å. The cell's moment is 1.00 μB. The relaxation and the second sampling of k took 97 min of wall time on 16 CPU cores.

Its atoms are F 1 to 66, Mg 67 to 73, Sc 74 to 78, In 79 to 84 and Sm 85 to 90. These are the relaxed atoms nearest to the defect, and any others that moved far or hold much spin, with the moments that VASP found in their spheres.

| Atom | From the defect (Å) | Offset x, y, z (Å) | Moved (Å) | Moment (μB) |
|---|---|---|---|---|
| Mg67 (the defect's) | 0.00 | 0.00 0.00 0.00 | 0.23 | 0.00 |
| F40 | 1.90 | −1.55 −0.07 1.10 | 0.14 | 0.00 |
| F30 | 1.96 | 1.27 −0.06 1.49 | 0.08 | 0.00 |
| F42 | 1.97 | −1.03 0.00 −1.67 | 0.17 | 0.00 |
| F26 | 2.00 | 1.48 0.68 −1.17 | 0.36 | 0.03 |
| F33 | 2.05 | −0.19 2.04 0.09 | 0.07 | 0.01 |
| F6 | 2.07 | −0.17 −2.06 −0.12 | 0.20 | 0.00 |
| F5 | 3.12 | 2.49 −1.69 −0.81 | 0.92 | 0.50 |
| Sm88 | 3.66 | 1.21 3.18 −1.36 | 0.16 | 0.00 |
| Mg69 | 3.73 | −1.04 3.34 1.28 | 0.12 | 0.00 |
| Mg72 | 3.74 | −1.16 −3.35 1.19 | 0.12 | 0.00 |
| Sc78 | 3.77 | −2.55 −0.04 2.77 | 0.04 | 0.00 |
| F65 | 3.84 | −2.11 2.09 2.43 | 0.08 | 0.01 |
| Sm85 | 3.91 | 1.01 −3.47 −1.49 | 0.13 | −0.01 |
| F10 | 3.93 | 1.31 −1.96 −3.15 | 0.81 | 0.01 |
| F35 | 4.12 | −2.52 3.26 −0.06 | 0.19 | 0.39 |
| F1 | 4.45 | −0.26 3.25 −3.03 | 0.39 | 0.00 |
| F34 | 5.21 | −0.33 −4.17 −3.10 | 0.33 | 0.00 |
| F3 | 5.98 | 3.76 −1.43 −4.42 | 0.46 | 0.00 |

VASP's levels round the last filled one were these, in eV.

```
 spin component 1
 k-point     1 :       0.2300    0.2280   -0.4580
  band No.  band energies     occupation
    333      -2.1703      1.00000
    334      -2.1452      1.00000
    335      -2.1058      1.00000
    336      -2.0877      1.00000
    337      -2.0156      1.00000
    338      -1.9694      1.00000
    339       4.2891      0.00000
    340       4.8192      0.00000
    341       4.9828      0.00000
    342       5.1466      0.00000
    343       5.2052      0.00000
    344       5.2297      0.00000
 spin component 2
 k-point     1 :       0.2300    0.2280   -0.4580
  band No.  band energies     occupation
    332      -2.1661      1.00000
    333      -2.1438      1.00000
    334      -2.1040      1.00000
    335      -2.0859      1.00000
    336      -2.0128      1.00000
    337      -1.9648      1.00000
    338      -0.6316      0.00000
    339       4.2895      0.00000
    340       4.8194      0.00000
    341       4.9840      0.00000
    342       5.1469      0.00000
    343       5.2052      0.00000
```

The mean potential at the atoms differs from the perfect cell's so that +0.073 eV is added to each, and the perfect cell's highest filled level, −1.898 eV, is taken away. The shares are from VASP's projections on the atoms.

| Spin | Band | Level (eV) | Filling | Atoms spanned | Largest shares |
|---|---|---|---|---|---|
| up | 338 | 0.00 | 1.00 | 4.7 | F30 32%, F42 27%, F40 17% |
| up | 339 | 6.26 | 0.00 | 10.8 | In80 16%, In79 15%, In83 14% |
| down | 337 | 0.01 | 1.00 | 4.7 | F30 32%, F42 27%, F40 17% |
| down | 338 | 1.34 | 0.00 | 2.3 | F5 52%, F35 41%, F26 3% |

E_defect − E_perfect = −918.2059 − (−931.5438) = 13.338 eV.

With the second sampling of k the same atoms gave this.

```
   1 F= -.91818221E+03 E0= -.91818221E+03  d E =-.112894E-44  mag=     1.0000
```

There the difference is −918.1822 − (−931.5224) = 13.340 eV. The error bar is √(0.002² + 0.006²), which is rounded to 0.01 eV.

Against the pure elements, with E_F = 0, E_f = 13.338 − (−4.028) + (−11.084) = 6.28 ± 0.01 eV. It becomes 6.28 − (−11.56) + (−16.88) = 0.96 eV when F-rich and 6.28 − (−4.16) + (−5.78) = 4.66 eV when F-poor. The first start shown for this charge has a formation energy lower by 0.074 eV, and that one counts.

##### Charge −1, from the atoms of charge 0

VASP printed this energy after each step of the relaxation, in eV, and then these last iterations.

```
   1 F= -.91762051E+03 E0= -.91762051E+03  d E =-.552388E-44
   1 F= -.91914137E+03 E0= -.91914137E+03  d E =-.919141E+03
   2 F= -.91939672E+03 E0= -.91939672E+03  d E =-.919397E+03
   3 F= -.91947394E+03 E0= -.91947394E+03  d E =-.919474E+03
   4 F= -.91951014E+03 E0= -.91951014E+03  d E =-.919510E+03
   5 F= -.91953148E+03 E0= -.91953148E+03  d E =-.919531E+03
   6 F= -.91929055E+03 E0= -.91929055E+03  d E =-.919291E+03
   7 F= -.91954568E+03 E0= -.91954568E+03  d E =-.919546E+03
   8 F= -.91950296E+03 E0= -.91950296E+03  d E =-.919503E+03
   9 F= -.91956663E+03 E0= -.91956663E+03  d E =-.919567E+03
  10 F= -.91958022E+03 E0= -.91958022E+03  d E =-.919580E+03
  11 F= -.91947145E+03 E0= -.91947145E+03  d E =-.919471E+03
  12 F= -.91959646E+03 E0= -.91959646E+03  d E =-.919596E+03
  13 F= -.91960281E+03 E0= -.91960281E+03  d E =-.919603E+03
  14 F= -.91934576E+03 E0= -.91934576E+03  d E =-.919346E+03
  15 F= -.91960284E+03 E0= -.91960284E+03  d E =-.919603E+03
  16 F= -.91960520E+03 E0= -.91960520E+03  d E =-.919605E+03
  17 F= -.91957924E+03 E0= -.91957924E+03  d E =-.919579E+03
  18 F= -.91961449E+03 E0= -.91961449E+03  d E =-.919614E+03
  19 F= -.91961988E+03 E0= -.91961988E+03  d E =-.919620E+03
  20 F= -.91962956E+03 E0= -.91962956E+03  d E =-.919630E+03
  21 F= -.91950586E+03 E0= -.91950586E+03  d E =-.919506E+03
  22 F= -.91964004E+03 E0= -.91964004E+03  d E =-.919640E+03
  23 F= -.91963880E+03 E0= -.91963880E+03  d E =-.919639E+03
  24 F= -.91966009E+03 E0= -.91966009E+03  d E =-.919660E+03
  25 F= -.91966715E+03 E0= -.91966715E+03  d E =-.919667E+03
  26 F= -.91970768E+03 E0= -.91970768E+03  d E =-.919708E+03
  27 F= -.91972456E+03 E0= -.91972456E+03  d E =-.919725E+03
  28 F= -.91949220E+03 E0= -.91949220E+03  d E =-.919492E+03
  29 F= -.91972762E+03 E0= -.91972762E+03  d E =-.919728E+03
  30 F= -.91973579E+03 E0= -.91973579E+03  d E =-.919736E+03
  31 F= -.91975217E+03 E0= -.91975217E+03  d E =-.919752E+03
  32 F= -.91971816E+03 E0= -.91971816E+03  d E =-.919718E+03
  33 F= -.91976134E+03 E0= -.91976134E+03  d E =-.919761E+03
  34 F= -.91976347E+03 E0= -.91976347E+03  d E =-.919763E+03
  35 F= -.91960268E+03 E0= -.91960268E+03  d E =-.919603E+03
  36 F= -.91975243E+03 E0= -.91975243E+03  d E =-.919752E+03
  37 F= -.91976098E+03 E0= -.91976098E+03  d E =-.919761E+03
  38 F= -.91898766E+03 E0= -.91898766E+03  d E =-.918988E+03
  39 F= -.91976522E+03 E0= -.91976522E+03  d E =-.919765E+03
  40 F= -.91975961E+03 E0= -.91975961E+03  d E =-.919760E+03
   1 F= -.91976014E+03 E0= -.91976014E+03  d E =-.161131E-13

       N       E                     dE             d eps       ncg     rms          rms(c)
DAV:   1    -0.919760142409E+03   -0.91976E+03   -0.55912E-06   376   0.801E-03    0.268E-03
DAV:   2    -0.919760142735E+03   -0.32558E-06   -0.14024E-06   376   0.572E-03    0.197E-03
DAV:   3    -0.919760142759E+03   -0.24738E-07   -0.58820E-07   376   0.278E-03
   1 F= -.91976014E+03 E0= -.91976014E+03  d E =-.161131E-13

  free  energy   TOTEN  =      -919.76014276 eV
  energy  without entropy=     -919.76014276  energy(sigma->0) =     -919.76014276
```

At this charge every ion could keep its nominal one. It started from an earlier relaxed structure of charge 0, whose atoms had ended in other places. In 42 steps F fell by 2.14 eV, E0 ended at −919.7601 eV, and the largest force ended at 0.194 eV/Å. Its electrons are even in number, and this run had no unpaired spins. The relaxation and the second sampling of k took 61 min of wall time on 16 CPU cores.

Its atoms are F 1 to 66, Mg 67 to 73, Sc 74 to 78, In 79 to 84 and Sm 85 to 90. These are the relaxed atoms nearest to the defect, and any others that moved far.

| Atom | From the defect (Å) | Offset x, y, z (Å) | Moved (Å) |
|---|---|---|---|
| Mg67 (the defect's) | 0.00 | 0.00 0.00 0.00 | 0.15 |
| F40 | 1.92 | −1.51 −0.03 1.17 | 0.05 |
| F42 | 1.95 | −1.04 −0.13 −1.64 | 0.13 |
| F30 | 1.95 | 1.25 −0.02 1.50 | 0.07 |
| F26 | 2.00 | 1.37 0.82 −1.21 | 0.25 |
| F33 | 2.06 | −0.26 2.04 0.08 | 0.01 |
| F6 | 2.09 | −0.18 −2.08 −0.01 | 0.23 |
| F5 | 3.00 | 2.27 −1.56 −1.18 | 0.69 |
| Sm88 | 3.63 | 1.15 3.16 −1.38 | 0.17 |
| Mg69 | 3.73 | −1.20 3.30 1.25 | 0.04 |
| Mg72 | 3.77 | −1.22 −3.35 1.21 | 0.10 |
| Sc78 | 3.81 | −2.57 −0.03 2.80 | 0.03 |
| Sm87 | 3.86 | 2.51 −0.17 −2.92 | 0.10 |
| Sm85 | 3.89 | 1.14 −3.47 −1.34 | 0.10 |
| F35 | 4.10 | −2.82 2.96 0.33 | 0.34 |

VASP's levels round the last filled one were these, in eV.

```
 k-point     1 :       0.2300    0.2280   -0.4580
  band No.  band energies     occupation
    333      -2.0457      2.00000
    334      -1.9977      2.00000
    335      -1.9524      2.00000
    336      -1.9163      2.00000
    337      -1.8276      2.00000
    338      -1.7211      2.00000
    339       4.2014      0.00000
    340       4.7256      0.00000
    341       4.8869      0.00000
    342       5.0281      0.00000
    343       5.0476      0.00000
    344       5.1188      0.00000
```

The mean potential at the atoms differs from the perfect cell's so that +0.037 eV is added to each, and the perfect cell's highest filled level, −1.898 eV, is taken away. The shares are from VASP's projections on the atoms.

| Band | Level (eV) | Filling | Atoms spanned | Largest shares |
|---|---|---|---|---|
| 337 | 0.11 | 1.00 | 3.2 | F35 54%, F33 11%, F5 5% |
| 338 | 0.21 | 1.00 | 2.2 | F35 66%, F5 12%, F33 3% |
| 339 | 6.14 | 0.00 | 10.5 | In80 18%, In83 17%, In82 13% |

VASP's potentials at the atoms were these, in eV.

```
       1 -81.7061       2 -81.4021       3 -82.5995       4 -82.6539       5 -81.5626
       6 -81.7810       7 -82.2421       8 -81.9306       9 -81.9259      10 -81.6759
      11 -82.1500      12 -82.2239      13 -81.7079      14 -82.8248      15 -82.8151
      16 -82.5265      17 -82.3687      18 -82.4451      19 -81.9990      20 -82.4190
      21 -82.7006      22 -82.7271      23 -81.9303      24 -82.5939      25 -82.5553
      26 -81.9636      27 -82.6601      28 -82.6641      29 -82.2585      30 -81.6613
      31 -81.7585      32 -82.4807      33 -81.7774      34 -81.6818      35 -81.1006
      36 -82.5930      37 -82.6529      38 -82.3631      39 -82.0849      40 -81.7518
      41 -81.9758      42 -81.3674      43 -81.8499      44 -82.1597      45 -82.1882
      46 -81.6776      47 -82.8099      48 -82.7986      49 -82.5026      50 -82.3599
      51 -82.5211      52 -81.9635      53 -82.4014      54 -82.7130      55 -82.6980
      56 -81.9720      57 -82.6728      58 -82.5546      59 -82.4149      60 -82.6249
      61 -82.6405      62 -82.2559      63 -82.2825      64 -81.9016      65 -82.5201
      66 -81.9086      67 -40.9852      68 -41.4520      69 -41.1043      70 -41.6631
      71 -41.4598      72 -41.2421      73 -41.6899      74 -54.1307      75 -53.8755
      76 -53.7274      77 -54.1222      78 -53.8472      79-104.8109      80-105.0074
      81-104.8042      82-104.8373      83-104.9916      84-104.8169      85 -39.7438
      86 -40.1245      87 -39.8033      88 -39.9430      89 -40.1984      90 -39.9522
```

The point-charge model gives +0.179 eV for the images. Beyond 4.31 Å the 65 far atoms' potentials differ from the model's by +0.026 V, with a scatter of 0.087 V. So E_corr = 0.179 − (−1)(0.026) = +0.205 eV.

E_defect − E_perfect = −919.7601 − (−931.5438) = 11.784 eV.

With the second sampling of k the same atoms gave this.

```
   1 F= -.91973798E+03 E0= -.91973798E+03  d E =-.519583E-16
```

There the difference is −919.7380 − (−931.5224) = 11.784 eV. The error bar is √(0.001² + 0.087² + 0.011²), which is rounded to 0.09 eV.

Against the pure elements, with E_F = 0, E_f = 11.784 + (0.205) − (−4.028) + (−11.084) + (−1)(−3.012) = 7.94 ± 0.09 eV. It becomes 7.94 − (−11.56) + (−16.88) = 2.63 eV when F-rich and 7.94 − (−4.16) + (−5.78) = 6.32 eV when F-poor.

##### Charge −1, another start

VASP printed this energy after each step of the relaxation, in eV, and then these last iterations.

```
   1 F= -.91910794E+03 E0= -.91910794E+03  d E =-.154953E-12
   1 F= -.91892878E+03 E0= -.91892878E+03  d E =-.918929E+03
   2 F= -.91961629E+03 E0= -.91961629E+03  d E =-.919616E+03
   3 F= -.91963427E+03 E0= -.91963427E+03  d E =-.919634E+03
   4 F= -.91969022E+03 E0= -.91969022E+03  d E =-.919690E+03
   5 F= -.91970274E+03 E0= -.91970274E+03  d E =-.919703E+03
   6 F= -.91963356E+03 E0= -.91963356E+03  d E =-.919634E+03
   7 F= -.91971447E+03 E0= -.91971447E+03  d E =-.919714E+03
   8 F= -.91971875E+03 E0= -.91971875E+03  d E =-.919719E+03
   9 F= -.91972764E+03 E0= -.91972764E+03  d E =-.919728E+03
  10 F= -.91945910E+03 E0= -.91945910E+03  d E =-.919459E+03
  11 F= -.91973406E+03 E0= -.91973406E+03  d E =-.919734E+03
  12 F= -.91972469E+03 E0= -.91972469E+03  d E =-.919725E+03
  13 F= -.91973571E+03 E0= -.91973571E+03  d E =-.919736E+03
  14 F= -.91895171E+03 E0= -.91895171E+03  d E =-.918952E+03
  15 F= -.91974223E+03 E0= -.91974223E+03  d E =-.919742E+03
  16 F= -.91957619E+03 E0= -.91957619E+03  d E =-.919576E+03
  17 F= -.91973877E+03 E0= -.91973877E+03  d E =-.919739E+03
  18 F= -.91974023E+03 E0= -.91974023E+03  d E =-.919740E+03
  19 F= -.91916484E+03 E0= -.91916484E+03  d E =-.919165E+03
  20 F= -.91972689E+03 E0= -.91972689E+03  d E =-.919727E+03
  21 F= -.91973040E+03 E0= -.91973040E+03  d E =-.919730E+03
  22 F= -.91973148E+03 E0= -.91973148E+03  d E =-.919731E+03
   1 F= -.91973191E+03 E0= -.91973191E+03  d E =-.445431E-61

       N       E                     dE             d eps       ncg     rms          rms(c)
DAV:   1    -0.919731909923E+03   -0.91973E+03   -0.60355E-06   376   0.952E-03    0.610E-03
DAV:   2    -0.919731910235E+03   -0.31170E-06   -0.26679E-06   376   0.752E-03    0.233E-03
DAV:   3    -0.919731910425E+03   -0.18960E-06   -0.13464E-06   376   0.379E-03
   1 F= -.91973191E+03 E0= -.91973191E+03  d E =-.445431E-61

  free  energy   TOTEN  =      -919.73191042 eV
  energy  without entropy=     -919.73191042  energy(sigma->0) =     -919.73191042
```

At this charge every ion could keep its nominal one. It started from the perfect crystal's positions, slightly shaken. In 24 steps F fell by 0.62 eV, E0 ended at −919.7319 eV, and the largest force ended at 0.446 eV/Å. Its electrons are even in number, and this run had no unpaired spins. The relaxation and the second sampling of k took 37 min of wall time on 16 CPU cores.

Its atoms are F 1 to 66, Mg 67 to 73, Sc 74 to 78, In 79 to 84 and Sm 85 to 90. These are the relaxed atoms nearest to the defect, and any others that moved far.

| Atom | From the defect (Å) | Offset x, y, z (Å) | Moved (Å) |
|---|---|---|---|
| Mg67 (the defect's) | 0.00 | 0.00 0.00 0.00 | 0.10 |
| F40 | 1.93 | −1.54 −0.03 1.16 | 0.03 |
| F30 | 1.95 | 1.21 −0.02 1.52 | 0.05 |
| F42 | 1.95 | −1.02 −0.12 −1.66 | 0.12 |
| F26 | 2.02 | 1.36 0.93 −1.17 | 0.16 |
| F33 | 2.10 | −0.31 2.07 0.10 | 0.03 |
| F6 | 2.12 | −0.31 −2.09 0.00 | 0.15 |
| F5 | 2.69 | 2.02 −1.41 −1.07 | 0.45 |
| Sm88 | 3.66 | 1.10 3.22 −1.34 | 0.14 |
| Mg69 | 3.76 | −1.25 3.32 1.25 | 0.04 |
| Sm87 | 3.78 | 2.45 −0.09 −2.88 | 0.08 |
| Mg72 | 3.80 | −1.29 −3.36 1.23 | 0.07 |
| Sm85 | 3.81 | 1.04 −3.41 −1.34 | 0.07 |
| Sc78 | 3.82 | −2.59 −0.03 2.80 | 0.06 |

VASP's levels round the last filled one were these, in eV.

```
 k-point     1 :       0.2300    0.2280   -0.4580
  band No.  band energies     occupation
    333      -2.0327      2.00000
    334      -2.0150      2.00000
    335      -1.9455      2.00000
    336      -1.8631      2.00000
    337      -1.7798      2.00000
    338      -1.6532      2.00000
    339       4.1906      0.00000
    340       4.7144      0.00000
    341       4.8904      0.00000
    342       5.0122      0.00000
    343       5.0337      0.00000
    344       5.1185      0.00000
```

The mean potential at the atoms differs from the perfect cell's so that +0.034 eV is added to each, and the perfect cell's highest filled level, −1.898 eV, is taken away. The shares are from VASP's projections on the atoms.

| Band | Level (eV) | Filling | Atoms spanned | Largest shares |
|---|---|---|---|---|
| 337 | 0.15 | 1.00 | 4.6 | F35 40%, F5 18%, F33 11% |
| 338 | 0.28 | 1.00 | 2.4 | F35 62%, F5 17%, F33 5% |
| 339 | 6.12 | 0.00 | 10.5 | In80 17%, In83 17%, In79 12% |

VASP's potentials at the atoms were these, in eV.

```
       1 -81.6573       2 -81.4420       3 -82.4851       4 -82.6494       5 -81.4115
       6 -81.7310       7 -82.2480       8 -81.9870       9 -82.0007      10 -81.6645
      11 -82.2096      12 -82.1134      13 -81.7056      14 -82.8102      15 -82.8300
      16 -82.4915      17 -82.4174      18 -82.4310      19 -82.0196      20 -82.4088
      21 -82.7043      22 -82.7011      23 -82.0061      24 -82.7225      25 -82.5662
      26 -82.0038      27 -82.6375      28 -82.6542      29 -82.2477      30 -81.7148
      31 -81.7448      32 -82.4938      33 -81.6417      34 -81.6989      35 -81.0732
      36 -82.5594      37 -82.6637      38 -82.3503      39 -82.0857      40 -81.7044
      41 -81.8966      42 -81.3937      43 -81.8275      44 -82.0416      45 -82.1482
      46 -81.6410      47 -82.8315      48 -82.8322      49 -82.4858      50 -82.3969
      51 -82.5083      52 -81.9476      53 -82.4466      54 -82.7318      55 -82.7063
      56 -81.9813      57 -82.6807      58 -82.6065      59 -82.4733      60 -82.5895
      61 -82.6019      62 -82.2400      63 -82.2633      64 -81.9495      65 -82.5034
      66 -82.0262      67 -41.0743      68 -41.4664      69 -41.0486      70 -41.6737
      71 -41.4969      72 -41.1838      73 -41.6753      74 -54.1374      75 -53.8535
      76 -53.7231      77 -54.1413      78 -53.8396      79-104.8327      80-105.0092
      81-104.8042      82-104.8198      83-105.0059      84-104.8191      85 -39.7164
      86 -40.1494      87 -39.8151      88 -39.8923      89 -40.2082      90 -40.0007
```

The point-charge model gives +0.179 eV for the images. Beyond 4.31 Å the 64 far atoms' potentials differ from the model's by +0.022 V, with a scatter of 0.085 V. So E_corr = 0.179 − (−1)(0.022) = +0.201 eV.

E_defect − E_perfect = −919.7319 − (−931.5438) = 11.812 eV.

With the second sampling of k the same atoms gave this.

```
   1 F= -.91970975E+03 E0= -.91970975E+03  d E =-.275111E-13
```

There the difference is −919.7097 − (−931.5224) = 11.813 eV. The error bar is √(0.001² + 0.085² + 0.016²), which is rounded to 0.09 eV.

Against the pure elements, with E_F = 0, E_f = 11.812 + (0.201) − (−4.028) + (−11.084) + (−1)(−3.012) = 7.97 ± 0.09 eV. It becomes 7.97 − (−11.56) + (−16.88) = 2.65 eV when F-rich and 7.97 − (−4.16) + (−5.78) = 6.35 eV when F-poor. The first start shown for this charge has a formation energy lower by 0.024 eV, and that one counts.

##### Its transition levels

Its lowest states cross where E_F = (6.21 − (5.91))/1 = 0.30 eV, from +1 to 0 and E_F = (7.94 − (6.21))/1 = 1.74 eV, from 0 to −1.

#### The Mg-on-In antisite, on site In1

##### Charge −1

VASP printed this energy after each step of the relaxation, in eV, and then these last iterations.

```
   1 F= -.91376310E+03 E0= -.91376310E+03  d E =-.156505E-19
   1 F= -.91380066E+03 E0= -.91380066E+03  d E =-.913801E+03
   2 F= -.91435772E+03 E0= -.91435772E+03  d E =-.914358E+03
   3 F= -.91437578E+03 E0= -.91437578E+03  d E =-.914376E+03
   4 F= -.91440650E+03 E0= -.91440650E+03  d E =-.914406E+03
   5 F= -.91428474E+03 E0= -.91428474E+03  d E =-.914285E+03
   6 F= -.91442103E+03 E0= -.91442103E+03  d E =-.914421E+03
   7 F= -.91441996E+03 E0= -.91441996E+03  d E =-.914420E+03
   8 F= -.91444025E+03 E0= -.91444025E+03  d E =-.914440E+03
   9 F= -.91442509E+03 E0= -.91442509E+03  d E =-.914425E+03
  10 F= -.91447456E+03 E0= -.91447456E+03  d E =-.914475E+03
  11 F= -.91447911E+03 E0= -.91447911E+03  d E =-.914479E+03
  12 F= -.91449394E+03 E0= -.91449394E+03  d E =-.914494E+03
  13 F= -.91450190E+03 E0= -.91450190E+03  d E =-.914502E+03
  14 F= -.91453901E+03 E0= -.91453901E+03  d E =-.914539E+03
  15 F= -.91448172E+03 E0= -.91448172E+03  d E =-.914482E+03
  16 F= -.91456309E+03 E0= -.91456309E+03  d E =-.914563E+03
  17 F= -.91457433E+03 E0= -.91457433E+03  d E =-.914574E+03
  18 F= -.91457959E+03 E0= -.91457959E+03  d E =-.914580E+03
  19 F= -.91452278E+03 E0= -.91452278E+03  d E =-.914523E+03
  20 F= -.91458947E+03 E0= -.91458947E+03  d E =-.914589E+03
  21 F= -.91460065E+03 E0= -.91460065E+03  d E =-.914601E+03
  22 F= -.91458997E+03 E0= -.91458997E+03  d E =-.914590E+03
  23 F= -.91460259E+03 E0= -.91460259E+03  d E =-.914603E+03
  24 F= -.91445306E+03 E0= -.91445306E+03  d E =-.914453E+03
  25 F= -.91460422E+03 E0= -.91460422E+03  d E =-.914604E+03
  26 F= -.91460082E+03 E0= -.91460082E+03  d E =-.914601E+03
  27 F= -.91402501E+03 E0= -.91402501E+03  d E =-.914025E+03
  28 F= -.91457005E+03 E0= -.91457005E+03  d E =-.914570E+03
   1 F= -.91460284E+03 E0= -.91460284E+03  d E =-.147148E-32

       N       E                     dE             d eps       ncg     rms          rms(c)
DAV:   1    -0.914602834290E+03   -0.91460E+03   -0.14527E-04   400   0.564E-02    0.109E-02
DAV:   2    -0.914602837675E+03   -0.33852E-05   -0.43895E-05   400   0.312E-02    0.925E-03
DAV:   3    -0.914602839338E+03   -0.16622E-05   -0.21028E-05   376   0.204E-02
   1 F= -.91460284E+03 E0= -.91460284E+03  d E =-.147148E-32

  free  energy   TOTEN  =      -914.60283934 eV
  energy  without entropy=     -914.60283934  energy(sigma->0) =     -914.60283934
```

At this charge every ion could keep its nominal one. It started from the perfect crystal's positions, slightly shaken. In 30 steps F fell by 0.84 eV, E0 ended at −914.6028 eV, and the largest force ended at 0.198 eV/Å. Its electrons are even in number, and this run had no unpaired spins. The relaxation and the second sampling of k took 54 min of wall time on 16 CPU cores.

Its atoms are F 1 to 66, Mg 67 to 73, Sc 74 to 79, In 80 to 84 and Sm 85 to 90. These are the relaxed atoms nearest to the defect, and any others that moved far.

| Atom | From the defect (Å) | Offset x, y, z (Å) | Moved (Å) |
|---|---|---|---|
| Mg68 (the defect's) | 0.00 | 0.00 0.00 0.00 | 0.22 |
| F16 | 1.91 | 1.60 −0.18 −1.02 | 0.09 |
| F8 | 1.98 | 1.03 0.17 1.68 | 0.18 |
| F37 | 1.98 | −1.53 0.63 1.09 | 0.36 |
| F53 | 1.99 | −1.14 −0.03 −1.63 | 0.07 |
| F17 | 2.04 | 0.17 2.02 −0.18 | 0.04 |
| F18 | 2.04 | −0.14 −2.04 −0.02 | 0.31 |
| F36 | 3.33 | −0.80 −1.73 2.73 | 1.01 |
| Sm86 | 3.59 | −1.30 3.11 1.24 | 0.16 |
| Mg67 | 3.66 | 0.93 −3.30 −1.29 | 0.21 |
| Mg71 | 3.74 | 1.11 3.29 −1.37 | 0.06 |
| In80 | 3.79 | 2.53 −0.08 −2.82 | 0.06 |
| Sm90 | 3.92 | −2.47 −0.19 3.04 | 0.13 |
| F49 | 3.93 | −3.82 −0.15 −0.95 | 0.08 |
| F1 | 4.35 | −0.08 3.04 3.11 | 0.34 |
| F44 | 4.38 | −2.51 2.11 2.90 | 0.32 |
| F42 | 4.58 | −0.79 0.24 4.50 | 0.42 |
| F34 | 5.18 | 0.06 −4.29 2.91 | 0.44 |

These pairs are much closer than any of their kind in the perfect crystal: Mg–Mg at 3.66 Å.

VASP's levels round the last filled one were these, in eV.

```
 k-point     1 :       0.2300    0.2280   -0.4580
  band No.  band energies     occupation
    332      -2.1190      2.00000
    333      -2.0626      2.00000
    334      -2.0395      2.00000
    335      -2.0066      2.00000
    336      -1.9582      2.00000
    337      -1.8083      2.00000
    338       4.4377      0.00000
    339       4.7204      0.00000
    340       4.7882      0.00000
    341       4.8091      0.00000
    342       4.8553      0.00000
    343       4.9010      0.00000
```

The mean potential at the atoms differs from the perfect cell's so that +0.134 eV is added to each, and the perfect cell's highest filled level, −1.898 eV, is taken away. The shares are from VASP's projections on the atoms.

| Band | Level (eV) | Filling | Atoms spanned | Largest shares |
|---|---|---|---|---|
| 337 | 0.22 | 1.00 | 4.3 | F8 36%, F36 27%, F43 16% |
| 338 | 6.47 | 0.00 | 13.4 | In80 16%, In82 12%, In83 12% |

VASP's potentials at the atoms were these, in eV.

```
       1 -82.0129       2 -81.5116       3 -82.5517       4 -82.6376       5 -82.5249
       6 -82.3779       7 -82.5626       8 -81.2978       9 -82.1338      10 -81.8542
      11 -82.2411      12 -82.1181      13 -81.8340      14 -82.8164      15 -82.7778
      16 -81.8309      17 -82.1144      18 -81.9553      19 -82.0407      20 -82.4086
      21 -82.6994      22 -82.7814      23 -82.2284      24 -82.6803      25 -82.8433
      26 -82.7442      27 -82.8757      28 -82.9120      29 -82.3841      30 -82.6160
      31 -82.2267      32 -82.8140      33 -82.1539      34 -81.5179      35 -81.3886
      36 -81.6275      37 -82.1038      38 -82.6096      39 -82.4518      40 -82.5205
      41 -81.8921      42 -82.0820      43 -81.7570      44 -82.1483      45 -82.2532
      46 -81.4299      47 -82.7609      48 -82.7989      49 -82.3535      50 -82.2350
      51 -82.3160      52 -81.9913      53 -81.6398      54 -82.6511      55 -82.5070
      56 -82.0574      57 -82.6708      58 -82.8153      59 -82.5899      60 -82.8951
      61 -82.8808      62 -82.2394      63 -82.5458      64 -82.1986      65 -82.8510
      66 -82.2851      67 -41.6137      68 -41.0666      69 -41.4633      70 -41.7839
      71 -41.3093      72 -41.5034      73 -41.8223      74 -53.9169      75 -54.1245
      76 -54.2736      77 -54.0271      78 -54.1788      79 -54.2327      80-104.8581
      81-105.0451      82-104.7155      83-104.7950      84-105.0075      85 -40.1222
      86 -40.3106      87 -40.1122      88 -40.1120      89 -39.9148      90 -39.8689
```

The point-charge model gives +0.179 eV for the images. Beyond 4.31 Å the 64 far atoms' potentials differ from the model's by +0.100 V, with a scatter of 0.111 V. So E_corr = 0.179 − (−1)(0.100) = +0.279 eV.

E_defect − E_perfect = −914.6028 − (−931.5438) = 16.941 eV.

With the second sampling of k the same atoms gave this.

```
   1 F= -.91458344E+03 E0= -.91458344E+03  d E =-.182395E-40
```

There the difference is −914.5834 − (−931.5224) = 16.939 eV. The error bar is √(0.002² + 0.111² + 0.005²), which is rounded to 0.11 eV.

Against the pure elements, with E_F = 0, E_f = 16.941 + (0.279) − (−4.028) + (−22.216) + (−1)(−3.012) = 2.04 ± 0.11 eV. It becomes 2.04 − (−11.56) + (−11.05) = 2.55 eV when F-rich and 2.04 − (−4.16) + (0.04) = 6.25 eV when F-poor.

#### The Sc vacancy, on site Sc2

##### Charge +1

VASP printed this energy after each step of the relaxation, in eV, and then these last iterations.

```
   1 F= -.89607722E+03 E0= -.89607591E+03  d E =-.261958E-02  mag=     3.9975
   1 F= -.89720017E+03 E0= -.89720017E+03  d E =-.897200E+03  mag=     4.0000
   2 F= -.89753160E+03 E0= -.89753034E+03  d E =-.897532E+03  mag=     3.9700
   3 F= -.89760880E+03 E0= -.89760864E+03  d E =-.897609E+03  mag=     3.9998
   4 F= -.89771386E+03 E0= -.89771385E+03  d E =-.897714E+03  mag=     4.0000
   5 F= -.89788384E+03 E0= -.89788384E+03  d E =-.897884E+03  mag=     4.0000
   6 F= -.89783387E+03 E0= -.89783387E+03  d E =-.897834E+03  mag=     4.0000
   7 F= -.89800147E+03 E0= -.89800147E+03  d E =-.898001E+03  mag=     4.0000
   8 F= -.89801384E+03 E0= -.89801384E+03  d E =-.898014E+03  mag=     4.0000
   9 F= -.89807899E+03 E0= -.89807899E+03  d E =-.898079E+03  mag=     4.0000
  10 F= -.89810435E+03 E0= -.89810435E+03  d E =-.898104E+03  mag=     4.0000
  11 F= -.89811878E+03 E0= -.89811878E+03  d E =-.898119E+03  mag=     4.0000
  12 F= -.89809906E+03 E0= -.89809906E+03  d E =-.898099E+03  mag=     4.0000
  13 F= -.89813148E+03 E0= -.89813148E+03  d E =-.898131E+03  mag=     4.0000
  14 F= -.89814169E+03 E0= -.89814169E+03  d E =-.898142E+03  mag=     4.0000
  15 F= -.89814723E+03 E0= -.89814723E+03  d E =-.898147E+03  mag=     4.0000
  16 F= -.89813489E+03 E0= -.89813489E+03  d E =-.898135E+03  mag=     4.0000
  17 F= -.89815363E+03 E0= -.89815363E+03  d E =-.898154E+03  mag=     4.0000
  18 F= -.89815965E+03 E0= -.89815965E+03  d E =-.898160E+03  mag=     4.0000
  19 F= -.89816097E+03 E0= -.89816097E+03  d E =-.898161E+03  mag=     4.0000
  20 F= -.89654645E+03 E0= -.89654524E+03  d E =-.896546E+03  mag=     4.0000
  21 F= -.89815103E+03 E0= -.89815103E+03  d E =-.898151E+03  mag=     4.0000
  22 F= -.89815494E+03 E0= -.89815494E+03  d E =-.898155E+03  mag=     4.0000
  23 F= -.89780498E+03 E0= -.89780498E+03  d E =-.897805E+03  mag=     4.0000
  24 F= -.89815283E+03 E0= -.89815283E+03  d E =-.898153E+03  mag=     4.0000
  25 F= -.89815792E+03 E0= -.89815792E+03  d E =-.898158E+03  mag=     4.0000
   1 F= -.89815852E+03 E0= -.89815852E+03  d E =-.221656E-39  mag=     4.0000

       N       E                     dE             d eps       ncg     rms          rms(c)
DAV:   1    -0.898158520976E+03   -0.89816E+03   -0.25410E-05   752   0.128E-02    0.268E-02
DAV:   2    -0.898158520140E+03    0.83531E-06   -0.55401E-06   752   0.107E-02    0.245E-02
DAV:   3    -0.898158520079E+03    0.61409E-07   -0.19359E-06   752   0.528E-03
   1 F= -.89815852E+03 E0= -.89815852E+03  d E =-.221656E-39  mag=     4.0000

  free  energy   TOTEN  =      -898.15852008 eV
  energy  without entropy=     -898.15852008  energy(sigma->0) =     -898.15852008
```

It has 4 holes more than the nominal charges would give. It started from the perfect crystal's positions, with the bonds round one or two ions bent to hold the extra charge, slightly shaken. In 27 steps F fell by 2.08 eV, E0 ended at −898.1585 eV, and the largest force ended at 0.190 eV/Å. The cell's moment is 4.00 μB. The relaxation and the second sampling of k took 86 min of wall time on 16 CPU cores.

Its atoms are F 1 to 66, Mg 67 to 72, Sc 73 to 77, In 78 to 83 and Sm 84 to 89. These are the relaxed atoms nearest to the defect, and any others that moved far or hold much spin, with the moments that VASP found in their spheres.

| Atom | From the defect (Å) | Offset x, y, z (Å) | Moved (Å) | Moment (μB) |
|---|---|---|---|---|
| F62 | 1.69 | 1.53 0.46 −0.53 | 1.20 | 0.85 |
| F24 | 1.84 | −1.49 0.25 −1.04 | 0.45 | 0.53 |
| F12 | 1.93 | 1.44 −0.27 1.26 | 0.22 | 0.64 |
| F48 | 2.15 | −0.12 −2.09 −0.48 | 0.45 | 0.38 |
| F14 | 2.20 | 0.49 2.11 −0.37 | 0.08 | 0.32 |
| F55 | 2.23 | −1.07 −1.35 1.42 | 0.26 | 0.39 |
| F21 | 2.32 | −1.77 1.29 0.75 | 0.63 | 0.36 |
| Mg67 | 3.30 | −2.40 0.04 2.27 | 0.13 | 0.00 |
| F13 | 3.50 | −0.86 0.29 3.38 | 0.27 | 0.07 |
| In79 | 3.55 | −0.83 3.33 0.90 | 0.09 | 0.00 |
| In82 | 3.74 | −0.94 −3.48 0.99 | 0.11 | −0.01 |
| Mg69 | 3.85 | 1.36 −3.32 −1.41 | 0.09 | 0.00 |
| Mg70 | 3.92 | 3.10 0.02 2.41 | 0.04 | 0.00 |
| In80 | 3.96 | −2.67 0.07 −2.92 | 0.13 | 0.00 |
| F56 | 4.32 | 1.14 0.15 −4.16 | 0.34 | 0.00 |

These pairs are much closer than any of their kind in the perfect crystal: F–F at 1.94 Å.

VASP's levels round the last filled one were these, in eV.

```
 spin component 1
 k-point     1 :       0.2300    0.2280   -0.4580
  band No.  band energies     occupation
    333      -2.1946      1.00000
    334      -2.1657      1.00000
    335      -2.1282      1.00000
    336      -2.1084      1.00000
    337      -2.0573      1.00000
    338      -2.0096      1.00000
    339       4.0594      0.00000
    340       4.3582      0.00000
    341       4.5651      0.00000
    342       4.7463      0.00000
    343       4.7854      0.00000
    344       4.8317      0.00000
 spin component 2
 k-point     1 :       0.2300    0.2280   -0.4580
  band No.  band energies     occupation
    329      -2.1929      1.00000
    330      -2.1636      1.00000
    331      -2.1265      1.00000
    332      -2.1074      1.00000
    333      -2.0561      1.00000
    334      -2.0085      1.00000
    335      -1.5807      0.00000
    336      -0.9930      0.00000
    337      -0.6152      0.00000
    338       0.1040      0.00000
    339       4.1135      0.00000
    340       4.4197      0.00000
```

The mean potential at the atoms differs from the perfect cell's so that +0.255 eV is added to each, and the perfect cell's highest filled level, −1.898 eV, is taken away. The shares are from VASP's projections on the atoms.

| Spin | Band | Level (eV) | Filling | Atoms spanned | Largest shares |
|---|---|---|---|---|---|
| up | 338 | 0.14 | 1.00 | 3.4 | F2 50%, F35 20%, F38 5% |
| up | 339 | 6.21 | 0.00 | 8.5 | In83 28%, In80 15%, In79 7% |
| down | 334 | 0.14 | 1.00 | 3.4 | F2 50%, F35 19%, F38 5% |
| down | 335 | 0.57 | 0.00 | 3 | F55 41%, F48 40%, F64 7% |
| down | 336 | 1.16 | 0.00 | 2.3 | F24 54%, F21 37% |
| down | 337 | 1.54 | 0.00 | 2.7 | F62 53%, F14 27%, F12 11% |
| down | 338 | 2.26 | 0.00 | 2.3 | F12 55%, F62 36%, F14 5% |

VASP's potentials at the atoms were these, in eV.

```
       1 -81.6850       2 -81.3319       3 -82.6164       4 -82.6408       5 -82.4797
       6 -82.3888       7 -82.3308       8 -82.0387       9 -82.1895      10 -82.0204
      11 -82.0954      12 -83.2057      13 -81.9315      14 -83.0714      15 -82.8673
      16 -82.5692      17 -82.5300      18 -82.3685      19 -82.0313      20 -82.2924
      21 -83.1379      22 -82.5367      23 -81.9006      24 -83.3140      25 -82.7917
      26 -82.6763      27 -82.9202      28 -82.8423      29 -82.4571      30 -82.4570
      31 -82.1236      32 -82.9758      33 -82.0901      34 -81.7691      35 -81.3622
      36 -82.6097      37 -82.5703      38 -82.4776      39 -82.3168      40 -82.4841
      41 -81.8905      42 -82.2266      43 -81.9385      44 -82.2020      45 -82.1874
      46 -81.6076      47 -82.7634      48 -83.2949      49 -82.5088      50 -82.2010
      51 -82.3637      52 -81.8575      53 -82.3125      54 -82.9832      55 -83.3121
      56 -82.4507      57 -82.9655      58 -82.9601      59 -82.5404      60 -83.0403
      61 -82.9124      62 -84.0943      63 -82.5839      64 -82.4930      65 -82.8056
      66 -82.1302      67 -41.5697      68 -41.3566      69 -41.9343      70 -41.4461
      71 -41.3613      72 -41.5683      73 -53.9459      74 -54.2286      75 -53.9189
      76 -54.1450      77 -54.3518      78-104.7505      79-105.0180      80-105.2166
      81-104.6723      82-104.7576      83-105.3950      84 -40.0230      85 -40.2967
      86 -40.1079      87 -40.0244      88 -40.0979      89 -40.0625
```

The point-charge model gives +0.179 eV for the images. Beyond 4.31 Å the 62 far atoms' potentials differ from the model's by +0.250 V, with a scatter of 0.127 V. So E_corr = 0.179 − (+1)(0.250) = −0.071 eV.

E_defect − E_perfect = −898.1585 − (−931.5438) = 33.385 eV.

With the second sampling of k the same atoms gave this.

```
   1 F= -.89813547E+03 E0= -.89813547E+03  d E =-.426515E-51  mag=     4.0000
```

There the difference is −898.1355 − (−931.5224) = 33.387 eV. The error bar is √(0.002² + 0.127² + 0.009²), which is rounded to 0.13 eV.

Against the pure elements, with E_F = 0, E_f = 33.385 + (−0.071) + (−11.084) + (+1)(−3.012) = 19.22 ± 0.13 eV. It becomes 19.22 + (−16.88) = 2.34 eV when F-rich and 19.22 + (−5.78) = 13.43 eV when F-poor.

##### Charge 0

VASP printed this energy after each step of the relaxation, in eV, and then these last iterations.

```
   1 F= -.89969533E+03 E0= -.89968988E+03  d E =-.108994E-01  mag=     3.0000
   1 F= -.89994682E+03 E0= -.89994284E+03  d E =-.899947E+03  mag=     3.0000
   2 F= -.89985486E+03 E0= -.89985095E+03  d E =-.899855E+03  mag=     3.0000
   3 F= -.90000631E+03 E0= -.90000221E+03  d E =-.900006E+03  mag=     3.0000
   4 F= -.89986530E+03 E0= -.89986129E+03  d E =-.899865E+03  mag=     3.0000
   5 F= -.90002403E+03 E0= -.90002000E+03  d E =-.900024E+03  mag=     3.0000
   6 F= -.89998469E+03 E0= -.89998090E+03  d E =-.899985E+03  mag=     3.0000
   7 F= -.89972299E+03 E0= -.89971960E+03  d E =-.899723E+03  mag=     3.0000
   8 F= -.89993600E+03 E0= -.89993258E+03  d E =-.899936E+03  mag=     3.0000
   9 F= -.89999341E+03 E0= -.89998985E+03  d E =-.899993E+03  mag=     3.0000
  10 F= -.89999842E+03 E0= -.89999475E+03  d E =-.899998E+03  mag=     3.0000
  11 F= -.89982284E+03 E0= -.89981926E+03  d E =-.899823E+03  mag=     2.9999
  12 F= -.89891959E+03 E0= -.89891619E+03  d E =-.898920E+03  mag=     3.0000
   1 F= -.89983397E+03 E0= -.89983088E+03  d E =-.617266E-02  mag=     3.0000
   1 F= -.90003234E+03 E0= -.90002849E+03  d E =-.768881E-02  mag=     3.0000

       N       E                     dE             d eps       ncg     rms          rms(c)
DAV:   1    -0.900033541553E+03   -0.90003E+03   -0.17293E-02  1040   0.193E-01    0.119E+00
DAV:   2    -0.900032850181E+03    0.69137E-03   -0.17324E-03   832   0.138E-01    0.101E+00
DAV:   3    -0.900032338100E+03    0.51208E-03   -0.16158E-03   800   0.917E-02
   1 F= -.90003234E+03 E0= -.90002849E+03  d E =-.768881E-02  mag=     3.0000

  free  energy   TOTEN  =      -900.03233810 eV
  energy  without entropy=     -900.02464929  energy(sigma->0) =     -900.02849369
```

It has 3 holes more than the nominal charges would give. It started from PET-OMat's structure, slightly shaken. In 15 steps F fell by 0.34 eV, E0 ended at −900.0285 eV, and the largest force ended at 0.369 eV/Å. The cell's moment is 3.00 μB. The relaxation and the second sampling of k took 151 min of wall time on 16 CPU cores.

Its atoms are F 1 to 66, Mg 67 to 72, Sc 73 to 77, In 78 to 83 and Sm 84 to 89. These are the relaxed atoms nearest to the defect, and any others that moved far or hold much spin, with the moments that VASP found in their spheres.

| Atom | From the defect (Å) | Offset x, y, z (Å) | Moved (Å) | Moment (μB) |
|---|---|---|---|---|
| F12 | 1.76 | 1.51 0.38 0.82 | 0.61 | 0.65 |
| F24 | 1.90 | −1.06 −0.16 −1.57 | 0.45 | 0.48 |
| F62 | 2.16 | 0.75 0.34 −2.00 | 0.70 | 0.50 |
| F14 | 2.22 | 0.70 2.11 −0.01 | 0.39 | 0.29 |
| F48 | 2.24 | 0.43 −2.18 −0.26 | 0.18 | 0.15 |
| F21 | 2.51 | −1.68 1.45 1.16 | 0.43 | 0.16 |
| F55 | 2.53 | −1.52 −1.38 1.49 | 0.34 | 0.19 |
| Mg67 | 3.37 | −2.41 0.10 2.35 | 0.08 | 0.00 |
| In82 | 3.56 | −0.86 −3.32 0.96 | 0.07 | −0.01 |
| In79 | 3.62 | −0.81 3.38 1.00 | 0.03 | −0.01 |
| F13 | 3.73 | −0.95 0.35 3.59 | 0.13 | 0.02 |
| Mg70 | 3.80 | 3.02 0.15 2.31 | 0.15 | 0.00 |
| Mg72 | 3.92 | 1.49 3.34 −1.41 | 0.07 | 0.00 |
| Mg69 | 3.94 | 1.37 −3.40 −1.44 | 0.03 | 0.00 |

These pairs are much closer than any of their kind in the perfect crystal: F–F at 1.93 Å.

VASP's levels round the last filled one were these, in eV.

```
 spin component 1
 k-point     1 :       0.2300    0.2280   -0.4580
  band No.  band energies     occupation
    333      -2.2595      1.00000
    334      -2.2509      1.00000
    335      -2.2387      1.00000
    336      -2.2266      1.00000
    337      -2.1773      1.00000
    338      -2.1165      1.00000
    339       4.2758      0.00000
    340       4.6118      0.00000
    341       4.7812      0.00000
    342       4.8083      0.00000
    343       4.8476      0.00000
    344       4.8673      0.00000
 spin component 2
 k-point     1 :       0.2300    0.2280   -0.4580
  band No.  band energies     occupation
    330      -2.1801      1.00000
    331      -2.1510      1.00000
    332      -2.1154      1.00000
    333      -2.0892      1.00000
    334      -2.0400      0.99999
    335      -1.9904      0.80948
    336      -1.9656      0.19053
    337      -0.5207      0.00000
    338      -0.1872      0.00000
    339       4.3096      0.00000
    340       4.6830      0.00000
    341       4.7829      0.00000
```

The mean potential at the atoms differs from the perfect cell's so that +0.227 eV is added to each, and the perfect cell's highest filled level, −1.898 eV, is taken away. The shares are from VASP's projections on the atoms.

| Spin | Band | Level (eV) | Filling | Atoms spanned | Largest shares |
|---|---|---|---|---|---|
| up | 338 | 0.01 | 1.00 | 4.4 | F2 35%, F35 31%, F66 4% |
| up | 339 | 6.40 | 0.00 | 12.5 | In79 17%, In81 13%, In78 13% |
| down | 335 | 0.14 | 0.81 | 8.1 | F62 28%, F56 12%, F14 9% |
| down | 336 | 0.16 | 0.19 | 7.1 | F55 24%, F21 20%, F48 18% |
| down | 337 | 1.60 | 0.00 | 1.8 | F12 70%, F14 25% |
| down | 338 | 1.94 | 0.00 | 2.5 | F24 47%, F62 43%, In83 3% |

Some of these orbitals are only partly filled, so a further distortion or another spin state could lower the energy.

E_defect − E_perfect = −900.0285 − (−931.5438) = 31.515 eV.

With the second sampling of k the same atoms gave this.

```
   1 F= -.90001246E+03 E0= -.90000846E+03  d E =-.800070E-02  mag=     3.0000
```

There the difference is −900.0085 − (−931.5224) = 31.514 eV. The error bar is √(0.001² + 0.029²), which is rounded to 0.03 eV.

Against the pure elements, with E_F = 0, E_f = 31.515 + (−11.084) = 20.43 ± 0.03 eV. It becomes 20.43 + (−16.88) = 3.55 eV when F-rich and 20.43 + (−5.78) = 14.65 eV when F-poor.

##### Charge −1

VASP printed this energy after each step of the relaxation, in eV, and then these last iterations.

```
   1 F= -.89894731E+03 E0= -.89894731E+03  d E =-.220111E-12  mag=     2.0000
   1 F= -.90048106E+03 E0= -.90048106E+03  d E =-.900481E+03  mag=     2.0000
   2 F= -.90117771E+03 E0= -.90117771E+03  d E =-.901178E+03  mag=     2.0000
   3 F= -.90129216E+03 E0= -.90129216E+03  d E =-.901292E+03  mag=     2.0000
   4 F= -.90136094E+03 E0= -.90136094E+03  d E =-.901361E+03  mag=     2.0000
   5 F= -.90141666E+03 E0= -.90141666E+03  d E =-.901417E+03  mag=     2.0000
   6 F= -.90143292E+03 E0= -.90143292E+03  d E =-.901433E+03  mag=     2.0000
   7 F= -.90144813E+03 E0= -.90144813E+03  d E =-.901448E+03  mag=     2.0000
   8 F= -.90145370E+03 E0= -.90145370E+03  d E =-.901454E+03  mag=     2.0000
   9 F= -.90073976E+03 E0= -.90073976E+03  d E =-.900740E+03  mag=     2.0000
  10 F= -.90145116E+03 E0= -.90145116E+03  d E =-.901451E+03  mag=     2.0000
  11 F= -.90141540E+03 E0= -.90141540E+03  d E =-.901415E+03  mag=     2.0000
  12 F= -.90145497E+03 E0= -.90145497E+03  d E =-.901455E+03  mag=     2.0000
  13 F= -.90145460E+03 E0= -.90145460E+03  d E =-.901455E+03  mag=     2.0000
  14 F= -.90146480E+03 E0= -.90146480E+03  d E =-.901465E+03  mag=     2.0000
  15 F= -.90102164E+03 E0= -.90102164E+03  d E =-.901022E+03  mag=     2.0000
  16 F= -.90147066E+03 E0= -.90147066E+03  d E =-.901471E+03  mag=     2.0000
  17 F= -.90114642E+03 E0= -.90114642E+03  d E =-.901146E+03  mag=     2.0000
  18 F= -.90146235E+03 E0= -.90146235E+03  d E =-.901462E+03  mag=     2.0000
  19 F= -.90135668E+03 E0= -.90135668E+03  d E =-.901357E+03  mag=     2.0000
  20 F= -.90145419E+03 E0= -.90145419E+03  d E =-.901454E+03  mag=     2.0000
  21 F= -.90145487E+03 E0= -.90145487E+03  d E =-.901455E+03  mag=     2.0000
   1 F= -.90145543E+03 E0= -.90145543E+03  d E =-.296726E-51  mag=     2.0000
   1 F= -.90147198E+03 E0= -.90147198E+03  d E =-.105171E-43  mag=     2.0000

       N       E                     dE             d eps       ncg     rms          rms(c)
DAV:   1    -0.901471975129E+03   -0.90147E+03   -0.20756E-04   800   0.704E-02    0.408E-02
DAV:   2    -0.901471978259E+03   -0.31299E-05   -0.75395E-05   800   0.374E-02    0.367E-02
DAV:   3    -0.901471980691E+03   -0.24324E-05   -0.32919E-05   752   0.261E-02
   1 F= -.90147198E+03 E0= -.90147198E+03  d E =-.105171E-43  mag=     2.0000

  free  energy   TOTEN  =      -901.47198069 eV
  energy  without entropy=     -901.47198069  energy(sigma->0) =     -901.47198069
```

It has 2 holes more than the nominal charges would give. It started from the perfect crystal's positions, with the bonds round one or two ions bent to hold the extra charge, slightly shaken. In 24 steps F fell by 2.52 eV, E0 ended at −901.4720 eV, and the largest force ended at 0.097 eV/Å. The cell's moment is 2.00 μB. The relaxation and the second sampling of k took 64 min of wall time on 16 CPU cores.

Its atoms are F 1 to 66, Mg 67 to 72, Sc 73 to 77, In 78 to 83 and Sm 84 to 89. These are the relaxed atoms nearest to the defect, and any others that moved far or hold much spin, with the moments that VASP found in their spheres.

| Atom | From the defect (Å) | Offset x, y, z (Å) | Moved (Å) | Moment (μB) |
|---|---|---|---|---|
| F24 | 1.72 | −1.34 0.22 −1.05 | 0.43 | 0.52 |
| F12 | 1.83 | 1.62 −0.12 0.84 | 0.41 | 0.54 |
| F62 | 1.93 | 1.53 0.00 −1.17 | 0.52 | 0.36 |
| F48 | 2.28 | 0.09 −2.23 −0.49 | 0.29 | 0.01 |
| F14 | 2.30 | 0.41 2.25 −0.28 | 0.16 | 0.00 |
| F21 | 2.38 | −1.83 1.29 0.79 | 0.66 | 0.36 |
| F55 | 2.63 | −1.53 −1.44 1.58 | 0.44 | 0.00 |
| Mg67 | 3.33 | −2.39 0.05 2.32 | 0.09 | 0.00 |
| In82 | 3.56 | −0.92 −3.30 0.96 | 0.08 | 0.00 |
| In79 | 3.58 | −0.82 3.38 0.87 | 0.10 | 0.00 |
| F13 | 3.67 | −0.93 0.46 3.52 | 0.26 | 0.00 |
| Mg70 | 3.79 | 3.04 0.07 2.27 | 0.14 | 0.00 |
| In80 | 3.85 | −2.59 0.03 −2.85 | 0.21 | 0.00 |
| Mg69 | 3.86 | 1.33 −3.34 −1.41 | 0.08 | 0.00 |
| F45 | 4.37 | −4.11 −0.15 1.48 | 0.31 | 0.00 |

VASP's levels round the last filled one were these, in eV.

```
 spin component 1
 k-point     1 :       0.2300    0.2280   -0.4580
  band No.  band energies     occupation
    333      -1.8375      1.00000
    334      -1.7956      1.00000
    335      -1.7069      1.00000
    336      -1.6694      1.00000
    337      -1.6324      1.00000
    338      -1.4346      1.00000
    339       4.3464      0.00000
    340       4.5588      0.00000
    341       4.6933      0.00000
    342       4.7183      0.00000
    343       4.7672      0.00000
    344       4.8017      0.00000
 spin component 2
 k-point     1 :       0.2300    0.2280   -0.4580
  band No.  band energies     occupation
    331      -1.7208      1.00000
    332      -1.6916      1.00000
    333      -1.6508      1.00000
    334      -1.6117      1.00000
    335      -1.4751      1.00000
    336      -1.3644      1.00000
    337      -0.7574      0.00000
    338       0.3254      0.00000
    339       4.3655      0.00000
    340       4.6254      0.00000
    341       4.6969      0.00000
    342       4.7193      0.00000
```

The mean potential at the atoms differs from the perfect cell's so that +0.174 eV is added to each, and the perfect cell's highest filled level, −1.898 eV, is taken away. The shares are from VASP's projections on the atoms.

| Spin | Band | Level (eV) | Filling | Atoms spanned | Largest shares |
|---|---|---|---|---|---|
| up | 333 | 0.23 | 1.00 | 6.1 | F14 30%, F55 18%, F48 17% |
| up | 334 | 0.28 | 1.00 | 5.4 | F55 36%, F14 17%, F52 13% |
| up | 335 | 0.36 | 1.00 | 6.2 | F55 26%, F14 26%, F48 11% |
| up | 336 | 0.40 | 1.00 | 5.2 | F55 28%, F48 26%, F14 19% |
| up | 337 | 0.44 | 1.00 | 6.5 | F14 26%, F48 23%, F55 15% |
| up | 338 | 0.64 | 1.00 | 2.8 | F48 58%, F55 8%, F62 6% |
| up | 339 | 6.42 | 0.00 | 13.2 | In78 15%, In81 13%, In80 12% |
| down | 331 | 0.35 | 1.00 | 5.8 | F14 31%, F12 21%, F55 14% |
| down | 332 | 0.38 | 1.00 | 6.6 | F14 27%, F62 21%, F52 14% |
| down | 333 | 0.42 | 1.00 | 6.5 | F55 26%, F62 20%, F14 19% |
| down | 334 | 0.46 | 1.00 | 5.6 | F48 33%, F55 21%, F62 9% |
| down | 335 | 0.60 | 1.00 | 4.9 | F48 28%, F12 26%, F62 23% |
| down | 336 | 0.71 | 1.00 | 3.9 | F48 41%, F62 28%, F14 8% |
| down | 337 | 1.31 | 0.00 | 2.3 | F24 54%, F21 37% |
| down | 338 | 2.40 | 0.00 | 2.2 | F12 57%, F62 36%, In83 3% |

VASP's potentials at the atoms were these, in eV.

```
       1 -82.0334       2 -81.5840       3 -82.9242       4 -82.8838       5 -82.7991
       6 -82.6840       7 -82.5863       8 -82.4868       9 -82.5992      10 -82.3145
      11 -82.5068      12 -82.1052      13 -81.7573      14 -81.2053      15 -82.2424
      16 -82.5516      17 -82.6591      18 -82.5675      19 -81.5812      20 -82.1285
      21 -82.5563      22 -82.2943      23 -81.8787      24 -82.9858      25 -82.8467
      26 -83.0083      27 -82.7684      28 -82.7430      29 -82.1489      30 -82.7456
      31 -82.1024      32 -82.7011      33 -82.5200      34 -82.1044      35 -81.7267
      36 -82.8537      37 -82.9811      38 -82.8135      39 -82.6690      40 -82.6145
      41 -82.3155      42 -82.6057      43 -82.3144      44 -82.5450      45 -81.8144
      46 -81.7332      47 -82.1244      48 -80.9659      49 -82.1211      50 -82.3860
      51 -82.5037      52 -81.4354      53 -82.2736      54 -82.4172      55 -81.1626
      56 -82.2770      57 -82.5225      58 -82.6046      59 -83.0341      60 -82.7905
      61 -82.7462      62 -81.8345      63 -82.6996      64 -82.0598      65 -82.8821
      66 -82.4891      67 -41.0503      68 -41.6498      69 -41.1406      70 -41.5246
      71 -41.6208      72 -41.1311      73 -54.2465      74 -54.2196      75 -54.2612
      76 -53.5699      77 -54.2355      78-104.9917      79-104.4945      80-105.1262
      81-104.9017      82-104.1113      83-104.8992      84 -40.4878      85 -40.5749
      86 -40.5702      87 -40.4581      88 -40.4437      89 -40.4995
```

The point-charge model gives +0.179 eV for the images. Beyond 4.31 Å the 64 far atoms' potentials differ from the model's by +0.196 V, with a scatter of 0.132 V. So E_corr = 0.179 − (−1)(0.196) = +0.375 eV.

E_defect − E_perfect = −901.4720 − (−931.5438) = 30.072 eV.

With the second sampling of k the same atoms gave this.

```
   1 F= -.90144977E+03 E0= -.90144977E+03  d E =-.284201E-11  mag=     2.0000
```

There the difference is −901.4498 − (−931.5224) = 30.073 eV. The error bar is √(0.001² + 0.132² + 0.006²), which is rounded to 0.13 eV.

Against the pure elements, with E_F = 0, E_f = 30.072 + (0.375) + (−11.084) + (−1)(−3.012) = 22.37 ± 0.13 eV. It becomes 22.37 + (−16.88) = 5.50 eV when F-rich and 22.37 + (−5.78) = 16.59 eV when F-poor.

##### Charge −2

VASP printed this energy after each step of the relaxation, in eV, and then these last iterations.

```
   1 F= -.89925110E+03 E0= -.89925110E+03  d E =-.188880E-15  mag=     1.0000
   1 F= -.90090484E+03 E0= -.90090484E+03  d E =-.900905E+03  mag=     1.0000
   2 F= -.90227858E+03 E0= -.90227858E+03  d E =-.902279E+03  mag=     1.0000
   3 F= -.90249667E+03 E0= -.90249667E+03  d E =-.902497E+03  mag=     1.0000
   4 F= -.90262235E+03 E0= -.90262235E+03  d E =-.902622E+03  mag=     1.0000
   5 F= -.90266921E+03 E0= -.90266921E+03  d E =-.902669E+03  mag=     1.0000
   6 F= -.90272920E+03 E0= -.90272920E+03  d E =-.902729E+03  mag=     1.0000
   7 F= -.90276600E+03 E0= -.90276600E+03  d E =-.902766E+03  mag=     1.0000
   8 F= -.90278590E+03 E0= -.90278590E+03  d E =-.902786E+03  mag=     1.0000
   9 F= -.90281575E+03 E0= -.90281575E+03  d E =-.902816E+03  mag=     1.0000
  10 F= -.90282543E+03 E0= -.90282543E+03  d E =-.902825E+03  mag=     1.0000
  11 F= -.90285064E+03 E0= -.90285064E+03  d E =-.902851E+03  mag=     1.0000
  12 F= -.90286229E+03 E0= -.90286229E+03  d E =-.902862E+03  mag=     1.0000
  13 F= -.90287886E+03 E0= -.90287886E+03  d E =-.902879E+03  mag=     1.0000
  14 F= -.90288858E+03 E0= -.90288858E+03  d E =-.902889E+03  mag=     1.0000
  15 F= -.90289196E+03 E0= -.90289196E+03  d E =-.902892E+03  mag=     1.0000
  16 F= -.90259223E+03 E0= -.90259223E+03  d E =-.902592E+03  mag=     1.0000
  17 F= -.90288233E+03 E0= -.90288233E+03  d E =-.902882E+03  mag=     1.0000
  18 F= -.90287941E+03 E0= -.90287941E+03  d E =-.902879E+03  mag=     1.0000
  19 F= -.90289574E+03 E0= -.90289574E+03  d E =-.902896E+03  mag=     1.0000
  20 F= -.90276900E+03 E0= -.90276900E+03  d E =-.902769E+03  mag=     1.0000
  21 F= -.90290254E+03 E0= -.90290254E+03  d E =-.902903E+03  mag=     1.0000
  22 F= -.90289245E+03 E0= -.90289245E+03  d E =-.902892E+03  mag=     1.0000
  23 F= -.90290224E+03 E0= -.90290224E+03  d E =-.902902E+03  mag=     1.0000
  24 F= -.90239836E+03 E0= -.90239836E+03  d E =-.902398E+03  mag=     1.0000
  25 F= -.90290291E+03 E0= -.90290291E+03  d E =-.902903E+03  mag=     1.0000
  26 F= -.90274195E+03 E0= -.90274195E+03  d E =-.902742E+03  mag=     1.0000
  27 F= -.90289451E+03 E0= -.90289451E+03  d E =-.902895E+03  mag=     1.0000
  28 F= -.90289801E+03 E0= -.90289801E+03  d E =-.902898E+03  mag=     1.0000
   1 F= -.90289902E+03 E0= -.90289902E+03  d E =-.290544E-40  mag=     1.0000

       N       E                     dE             d eps       ncg     rms          rms(c)
DAV:   1    -0.902899017425E+03   -0.90290E+03   -0.18919E-05   776   0.129E-02    0.867E-03
DAV:   2    -0.902899017432E+03   -0.72469E-08   -0.35947E-06   752   0.875E-03    0.758E-03
DAV:   3    -0.902899017615E+03   -0.18318E-06   -0.13934E-06   752   0.412E-03
   1 F= -.90289902E+03 E0= -.90289902E+03  d E =-.290544E-40  mag=     1.0000

  free  energy   TOTEN  =      -902.89901762 eV
  energy  without entropy=     -902.89901762  energy(sigma->0) =     -902.89901762
```

It has 1 hole more than the nominal charges would give. It started from the perfect crystal's positions, with the bonds round one or two ions bent to hold the extra charge, slightly shaken. In 30 steps F fell by 3.65 eV, E0 ended at −902.8990 eV, and the largest force ended at 0.244 eV/Å. The cell's moment is 1.00 μB. The relaxation and the second sampling of k took 77 min of wall time on 16 CPU cores.

Its atoms are F 1 to 66, Mg 67 to 72, Sc 73 to 77, In 78 to 83 and Sm 84 to 89. These are the relaxed atoms nearest to the defect, and any others that moved far or hold much spin, with the moments that VASP found in their spheres.

| Atom | From the defect (Å) | Offset x, y, z (Å) | Moved (Å) | Moment (μB) |
|---|---|---|---|---|
| F12 | 1.87 | 1.58 −0.15 0.99 | 0.26 | 0.56 |
| F62 | 2.10 | 1.88 −0.01 −0.95 | 0.93 | 0.32 |
| F24 | 2.23 | −0.78 0.03 −2.09 | 0.97 | 0.00 |
| F14 | 2.27 | 0.35 2.23 −0.26 | 0.16 | 0.00 |
| F48 | 2.29 | 0.15 −2.25 −0.41 | 0.21 | 0.00 |
| F55 | 2.70 | −1.61 −1.47 1.59 | 0.51 | 0.00 |
| F21 | 2.71 | −1.86 1.53 1.24 | 0.62 | 0.00 |
| Mg67 | 3.35 | −2.39 0.08 2.35 | 0.06 | 0.00 |
| In79 | 3.58 | −0.88 3.34 0.95 | 0.08 | 0.00 |
| In82 | 3.59 | −0.93 −3.33 0.96 | 0.05 | 0.00 |
| F13 | 3.77 | −0.96 0.38 3.63 | 0.15 | 0.00 |
| Mg70 | 3.83 | 3.07 0.07 2.28 | 0.12 | 0.00 |
| Mg69 | 3.87 | 1.33 −3.35 −1.42 | 0.06 | 0.00 |
| In80 | 3.88 | −2.56 −0.01 −2.91 | 0.19 | 0.00 |
| F29 | 3.90 | −3.71 −0.04 −1.19 | 0.66 | 0.00 |
| F45 | 4.45 | −4.16 −0.12 1.57 | 0.41 | 0.00 |
| F57 | 4.78 | 4.45 0.05 −1.73 | 0.57 | 0.01 |

VASP's levels round the last filled one were these, in eV.

```
 spin component 1
 k-point     1 :       0.2300    0.2280   -0.4580
  band No.  band energies     occupation
    333      -1.5325      1.00000
    334      -1.5062      1.00000
    335      -1.4220      1.00000
    336      -1.3897      1.00000
    337      -0.7865      1.00000
    338      -0.7679      1.00000
    339       4.3029      0.00000
    340       4.6577      0.00000
    341       4.6835      0.00000
    342       4.7224      0.00000
    343       4.7633      0.00000
    344       4.7895      0.00000
 spin component 2
 k-point     1 :       0.2300    0.2280   -0.4580
  band No.  band energies     occupation
    332      -1.4957      1.00000
    333      -1.4454      1.00000
    334      -1.3545      1.00000
    335      -1.3067      1.00000
    336      -0.7840      1.00000
    337      -0.7645      1.00000
    338       0.4044      0.00000
    339       4.3061      0.00000
    340       4.6580      0.00000
    341       4.6845      0.00000
    342       4.7250      0.00000
    343       4.7639      0.00000
```

The mean potential at the atoms differs from the perfect cell's so that +0.156 eV is added to each, and the perfect cell's highest filled level, −1.898 eV, is taken away. The shares are from VASP's projections on the atoms.

| Spin | Band | Level (eV) | Filling | Atoms spanned | Largest shares |
|---|---|---|---|---|---|
| up | 333 | 0.52 | 1.00 | 3.8 | F14 48%, F48 12%, F24 7% |
| up | 334 | 0.55 | 1.00 | 6.5 | F48 26%, F14 20%, F21 18% |
| up | 335 | 0.63 | 1.00 | 6.2 | F24 31%, F48 21%, F62 9% |
| up | 336 | 0.66 | 1.00 | 6.5 | F48 27%, F24 22%, F14 14% |
| up | 337 | 1.27 | 1.00 | 1.3 | F24 89%, F14 3% |
| up | 338 | 1.29 | 1.00 | 1.2 | F24 89%, F48 3%, F25 3% |
| up | 339 | 6.36 | 0.00 | 9.2 | In81 22%, In78 20%, In79 8% |
| down | 332 | 0.56 | 1.00 | 5.6 | F14 35%, F48 16%, F21 13% |
| down | 333 | 0.61 | 1.00 | 6.1 | F48 31%, F62 20%, F14 11% |
| down | 334 | 0.70 | 1.00 | 5 | F62 32%, F48 26%, F14 16% |
| down | 335 | 0.75 | 1.00 | 3.7 | F62 41%, F24 31%, In80 7% |
| down | 336 | 1.27 | 1.00 | 1.3 | F24 88%, F14 3% |
| down | 337 | 1.29 | 1.00 | 1.2 | F24 90%, F48 3%, F25 3% |
| down | 338 | 2.46 | 0.00 | 2.3 | F12 58%, F62 31%, In83 6% |

VASP's potentials at the atoms were these, in eV.

```
       1 -82.2790       2 -81.8035       3 -83.0820       4 -83.0555       5 -82.9710
       6 -82.8322       7 -82.6529       8 -82.5986       9 -82.8237      10 -82.5001
      11 -82.6590      12 -82.3326      13 -81.8902      14 -80.9270      15 -82.1836
      16 -82.2803      17 -82.7723      18 -82.7029      19 -81.3582      20 -82.2202
      21 -81.0611      22 -82.2696      23 -82.0123      24 -80.1399      25 -82.4534
      26 -83.1773      27 -82.5680      28 -82.7807      29 -81.9596      30 -82.8031
      31 -82.0547      32 -82.6472      33 -82.6448      34 -82.2972      35 -81.8192
      36 -82.9701      37 -83.1370      38 -82.9890      39 -82.8400      40 -82.6260
      41 -82.5246      42 -82.7769      43 -82.4362      44 -82.7032      45 -81.7500
      46 -81.9544      47 -82.0329      48 -80.8782      49 -82.2435      50 -82.5328
      51 -82.5984      52 -81.4073      53 -82.3203      54 -82.3931      55 -81.1665
      56 -82.1121      57 -82.3498      58 -82.5685      59 -83.2022      60 -82.8073
      61 -82.5273      62 -81.6112      63 -82.8289      64 -82.0253      65 -82.5008
      66 -82.6183      67 -40.8036      68 -41.6471      69 -41.1163      70 -41.6322
      71 -41.7285      72 -41.1288      73 -54.2869      74 -54.1872      75 -54.3291
      76 -53.6748      77 -54.1586      78-105.1027      79-104.2599      80-104.3830
      81-105.0969      82-104.2470      83-104.9791      84 -40.5480      85 -40.6492
      86 -40.7029      87 -40.6017      88 -40.5996      89 -40.6016
```

The point-charge model gives +0.715 eV for the images. Beyond 4.31 Å the 65 far atoms' potentials differ from the model's by +0.153 V, with a scatter of 0.122 V. So E_corr = 0.715 − (−2)(0.153) = +1.022 eV.

E_defect − E_perfect = −902.8990 − (−931.5438) = 28.645 eV.

With the second sampling of k the same atoms gave this.

```
   1 F= -.90287751E+03 E0= -.90287751E+03  d E =-.180093E-27  mag=     1.0000
```

There the difference is −902.8775 − (−931.5224) = 28.645 eV. The error bar is √(0.000² + 0.245² + 0.010²), which is rounded to 0.25 eV.

Against the pure elements, with E_F = 0, E_f = 28.645 + (1.022) + (−11.084) + (−2)(−3.012) = 24.61 ± 0.25 eV. It becomes 24.61 + (−16.88) = 7.73 eV when F-rich and 24.61 + (−5.78) = 18.82 eV when F-poor.

##### Charge −3

VASP printed this energy after each step of the relaxation, in eV, and then these last iterations.

```
   1 F= -.89805929E+03 E0= -.89805929E+03  d E =-.118591E-11
   1 F= -.90093994E+03 E0= -.90093994E+03  d E =-.900940E+03
   2 F= -.90208674E+03 E0= -.90208674E+03  d E =-.902087E+03
   3 F= -.90242999E+03 E0= -.90242999E+03  d E =-.902430E+03
   4 F= -.90260897E+03 E0= -.90260897E+03  d E =-.902609E+03
   5 F= -.90265383E+03 E0= -.90265383E+03  d E =-.902654E+03
   6 F= -.90272534E+03 E0= -.90272534E+03  d E =-.902725E+03
   7 F= -.90279738E+03 E0= -.90279738E+03  d E =-.902797E+03
   8 F= -.90283614E+03 E0= -.90283614E+03  d E =-.902836E+03
   9 F= -.90287200E+03 E0= -.90287200E+03  d E =-.902872E+03
  10 F= -.90288418E+03 E0= -.90288418E+03  d E =-.902884E+03
  11 F= -.90296575E+03 E0= -.90296575E+03  d E =-.902966E+03
  12 F= -.90307655E+03 E0= -.90307655E+03  d E =-.903077E+03
  13 F= -.90313270E+03 E0= -.90313270E+03  d E =-.903133E+03
  14 F= -.90317714E+03 E0= -.90317714E+03  d E =-.903177E+03
  15 F= -.90321643E+03 E0= -.90321643E+03  d E =-.903216E+03
  16 F= -.90324089E+03 E0= -.90324089E+03  d E =-.903241E+03
  17 F= -.90324949E+03 E0= -.90324949E+03  d E =-.903249E+03
  18 F= -.90295061E+03 E0= -.90295061E+03  d E =-.902951E+03
  19 F= -.90324717E+03 E0= -.90324717E+03  d E =-.903247E+03
  20 F= -.90323945E+03 E0= -.90323945E+03  d E =-.903239E+03
  21 F= -.90325339E+03 E0= -.90325339E+03  d E =-.903253E+03
  22 F= -.90297270E+03 E0= -.90297270E+03  d E =-.902973E+03
  23 F= -.90325558E+03 E0= -.90325558E+03  d E =-.903256E+03
  24 F= -.90325414E+03 E0= -.90325414E+03  d E =-.903254E+03
  25 F= -.90325566E+03 E0= -.90325566E+03  d E =-.903256E+03
  26 F= -.90313005E+03 E0= -.90313005E+03  d E =-.903130E+03
  27 F= -.90325967E+03 E0= -.90325967E+03  d E =-.903260E+03
  28 F= -.90323734E+03 E0= -.90323734E+03  d E =-.903237E+03
  29 F= -.90326233E+03 E0= -.90326233E+03  d E =-.903262E+03
  30 F= -.90326910E+03 E0= -.90326910E+03  d E =-.903269E+03
  31 F= -.90320372E+03 E0= -.90320372E+03  d E =-.903204E+03
  32 F= -.90327951E+03 E0= -.90327951E+03  d E =-.903280E+03
  33 F= -.90328084E+03 E0= -.90328084E+03  d E =-.903281E+03
  34 F= -.90327638E+03 E0= -.90327638E+03  d E =-.903276E+03
  35 F= -.90329479E+03 E0= -.90329479E+03  d E =-.903295E+03
  36 F= -.90320129E+03 E0= -.90320129E+03  d E =-.903201E+03
  37 F= -.90329864E+03 E0= -.90329864E+03  d E =-.903299E+03
  38 F= -.90329626E+03 E0= -.90329626E+03  d E =-.903296E+03
  39 F= -.90314632E+03 E0= -.90314632E+03  d E =-.903146E+03
  40 F= -.90329530E+03 E0= -.90329530E+03  d E =-.903295E+03
  41 F= -.90329575E+03 E0= -.90329575E+03  d E =-.903296E+03
  42 F= -.90326846E+03 E0= -.90326846E+03  d E =-.903268E+03
   1 F= -.90329621E+03 E0= -.90329621E+03  d E =-.656068E-26

       N       E                     dE             d eps       ncg     rms          rms(c)
DAV:   1    -0.903296201661E+03   -0.90330E+03   -0.19244E-04   400   0.464E-02    0.124E-02
DAV:   2    -0.903296207698E+03   -0.60365E-05   -0.49150E-05   400   0.302E-02    0.105E-02
DAV:   3    -0.903296209709E+03   -0.20113E-05   -0.20756E-05   384   0.175E-02
   1 F= -.90329621E+03 E0= -.90329621E+03  d E =-.656068E-26

  free  energy   TOTEN  =      -903.29620971 eV
  energy  without entropy=     -903.29620971  energy(sigma->0) =     -903.29620971
```

At this charge every ion could keep its nominal one. It started from the perfect crystal's positions, slightly shaken. In 44 steps F fell by 5.24 eV, E0 ended at −903.2962 eV, and the largest force ended at 0.213 eV/Å. Its electrons are even in number, and this run had no unpaired spins. The relaxation and the second sampling of k took 97 min of wall time on 16 CPU cores.

Its atoms are F 1 to 66, Mg 67 to 72, Sc 73 to 77, In 78 to 83 and Sm 84 to 89. These are the relaxed atoms nearest to the defect, and any others that moved far.

| Atom | From the defect (Å) | Offset x, y, z (Å) | Moved (Å) |
|---|---|---|---|
| F24 | 2.15 | −1.76 −0.14 −1.22 | 0.41 |
| F48 | 2.23 | 0.40 −2.17 −0.30 | 0.13 |
| F14 | 2.28 | 0.53 2.20 −0.23 | 0.15 |
| F62 | 2.56 | 0.74 0.08 −2.45 | 0.98 |
| F55 | 2.59 | −1.54 −1.39 1.55 | 0.43 |
| F21 | 2.64 | −1.75 1.50 1.29 | 0.55 |
| F12 | 2.71 | 1.18 −0.06 2.44 | 1.27 |
| Mg67 | 3.36 | −2.44 0.08 2.31 | 0.11 |
| In82 | 3.47 | −0.83 −3.23 0.98 | 0.16 |
| In79 | 3.51 | −0.77 3.28 0.95 | 0.10 |
| Mg69 | 3.89 | 1.40 −3.35 −1.40 | 0.08 |
| Mg72 | 3.94 | 1.49 3.37 −1.40 | 0.08 |
| Mg70 | 3.97 | 3.12 0.01 2.46 | 0.09 |
| In80 | 3.97 | −2.70 0.00 −2.92 | 0.12 |
| F13 | 4.03 | −1.19 0.37 3.83 | 0.37 |
| Sm85 | 4.77 | 0.74 −0.03 4.71 | 0.39 |
| F51 | 4.84 | 2.53 1.34 3.91 | 0.66 |
| F29 | 4.86 | −4.52 0.05 −1.78 | 0.36 |
| F17 | 4.92 | 2.58 −1.30 3.98 | 0.56 |
| F56 | 5.19 | 1.58 0.07 −4.95 | 0.56 |
| F46 | 5.88 | 4.77 0.09 3.45 | 0.32 |
| F3 | 5.90 | 0.85 2.16 5.43 | 0.36 |
| F44 | 6.76 | −0.54 −1.00 6.67 | 0.34 |
| F10 | 6.81 | −1.31 1.35 6.55 | 0.33 |

VASP's levels round the last filled one were these, in eV.

```
 k-point     1 :       0.2300    0.2280   -0.4580
  band No.  band energies     occupation
    333      -1.3761      2.00000
    334      -1.3615      2.00000
    335      -0.8948      2.00000
    336      -0.8521      2.00000
    337      -0.7387      2.00000
    338      -0.5879      2.00000
    339       4.2955      0.00000
    340       4.5353      0.00000
    341       4.5589      0.00000
    342       4.5939      0.00000
    343       4.6335      0.00000
    344       4.7722      0.00000
```

The mean potential at the atoms differs from the perfect cell's so that +0.133 eV is added to each, and the perfect cell's highest filled level, −1.898 eV, is taken away. The shares are from VASP's projections on the atoms.

| Band | Level (eV) | Filling | Atoms spanned | Largest shares |
|---|---|---|---|---|
| 333 | 0.65 | 1.00 | 3.7 | F12 48%, F24 16%, F17 8% |
| 334 | 0.67 | 1.00 | 5.9 | F24 31%, F12 23%, In80 7% |
| 335 | 1.14 | 1.00 | 1.5 | F62 80%, F24 9%, F48 3% |
| 336 | 1.18 | 1.00 | 1.7 | F62 77%, F24 12%, F56 5% |
| 337 | 1.29 | 1.00 | 1.5 | F24 81%, F62 11% |
| 338 | 1.44 | 1.00 | 1.8 | F24 73%, F62 18% |
| 339 | 6.33 | 0.00 | 10.1 | In81 19%, In78 19%, In79 11% |

VASP's potentials at the atoms were these, in eV.

```
       1 -81.9482       2 -81.6933       3 -82.8839       4 -82.9565       5 -82.8979
       6 -82.8935       7 -82.7567       8 -82.4291       9 -82.8226      10 -82.1278
      11 -82.6411      12 -80.7045      13 -81.5191      14 -81.0854      15 -82.2843
      16 -82.2805      17 -82.3659      18 -82.6959      19 -81.4765      20 -82.4245
      21 -81.0892      22 -82.2574      23 -82.0521      24 -80.0986      25 -82.6974
      26 -83.1879      27 -82.7566      28 -82.6884      29 -81.8536      30 -82.9403
      31 -82.1852      32 -82.7429      33 -82.6732      34 -82.2574      35 -81.7964
      36 -82.9817      37 -83.1738      38 -83.1135      39 -82.7108      40 -82.7669
      41 -82.7268      42 -82.9028      43 -82.4163      44 -82.4155      45 -81.6735
      46 -81.8039      47 -82.3564      48 -81.0133      49 -82.2115      50 -82.5843
      51 -82.4899      52 -81.5008      53 -82.1658      54 -82.1417      55 -81.0904
      56 -81.9879      57 -82.2886      58 -82.7212      59 -83.1763      60 -82.7662
      61 -82.6895      62 -80.1674      63 -82.9180      64 -82.2822      65 -82.6948
      66 -82.7485      67 -40.7782      68 -41.9381      69 -41.3248      70 -41.5354
      71 -41.8966      72 -41.3351      73 -54.4078      74 -54.3112      75 -54.4615
      76 -53.8117      77 -54.3218      78-105.0891      79-104.4222      80-104.4888
      81-105.0857      82-104.3855      83-104.6141      84 -40.5027      85 -40.2694
      86 -40.6005      87 -40.6895      88 -40.5364      89 -40.8014
```

The point-charge model gives +1.609 eV for the images. Beyond 4.31 Å the 65 far atoms' potentials differ from the model's by +0.073 V, with a scatter of 0.188 V. So E_corr = 1.609 − (−3)(0.073) = +1.828 eV.

E_defect − E_perfect = −903.2962 − (−931.5438) = 28.248 eV.

With the second sampling of k the same atoms gave this.

```
   1 F= -.90327541E+03 E0= -.90327541E+03  d E =-.177647E-37
```

There the difference is −903.2754 − (−931.5224) = 28.247 eV. The error bar is √(0.001² + 0.563² + 0.008²), which is rounded to 0.56 eV.

Against the pure elements, with E_F = 0, E_f = 28.248 + (1.828) + (−11.084) + (−3)(−3.012) = 28.03 ± 0.56 eV. It becomes 28.03 + (−16.88) = 11.15 eV when F-rich and 28.03 + (−5.78) = 22.24 eV when F-poor.

##### Its transition levels

Its lowest states cross where E_F = (20.43 − (19.22))/1 = 1.21 eV, from +1 to 0, E_F = (22.37 − (20.43))/1 = 1.94 eV, from 0 to −1, E_F = (24.61 − (22.37))/1 = 2.23 eV, from −1 to −2 and E_F = (28.03 − (24.61))/1 = 3.42 eV, from −2 to −3.

#### The Sc interstitial, from void 7

##### Charge +3

VASP printed this energy after each step of the relaxation, in eV, and then these last iterations.

```
   1 F= -.94655029E+03 E0= -.94654180E+03  d E =-.169853E-01
   1 F= -.94851056E+03 E0= -.94850451E+03  d E =-.948511E+03
   2 F= -.95000103E+03 E0= -.95000103E+03  d E =-.950001E+03
   3 F= -.95089818E+03 E0= -.95089818E+03  d E =-.950898E+03
   4 F= -.95152321E+03 E0= -.95152321E+03  d E =-.951523E+03
   5 F= -.95182687E+03 E0= -.95182687E+03  d E =-.951827E+03
   6 F= -.95205853E+03 E0= -.95205853E+03  d E =-.952059E+03
   7 F= -.95235075E+03 E0= -.95235075E+03  d E =-.952351E+03
   8 F= -.95260896E+03 E0= -.95260896E+03  d E =-.952609E+03
   9 F= -.95279814E+03 E0= -.95279814E+03  d E =-.952798E+03
  10 F= -.95300310E+03 E0= -.95300310E+03  d E =-.953003E+03
  11 F= -.95319462E+03 E0= -.95319462E+03  d E =-.953195E+03
  12 F= -.95330444E+03 E0= -.95330444E+03  d E =-.953304E+03
  13 F= -.95335661E+03 E0= -.95335661E+03  d E =-.953357E+03
  14 F= -.95339054E+03 E0= -.95339054E+03  d E =-.953391E+03
  15 F= -.95342094E+03 E0= -.95342094E+03  d E =-.953421E+03
  16 F= -.95344228E+03 E0= -.95344228E+03  d E =-.953442E+03
  17 F= -.95346504E+03 E0= -.95346504E+03  d E =-.953465E+03
  18 F= -.95347913E+03 E0= -.95347913E+03  d E =-.953479E+03
  19 F= -.95349104E+03 E0= -.95349104E+03  d E =-.953491E+03
  20 F= -.95340783E+03 E0= -.95340783E+03  d E =-.953408E+03
  21 F= -.95350151E+03 E0= -.95350151E+03  d E =-.953502E+03
  22 F= -.95350356E+03 E0= -.95350356E+03  d E =-.953504E+03
  23 F= -.95350796E+03 E0= -.95350796E+03  d E =-.953508E+03
  24 F= -.95339700E+03 E0= -.95339700E+03  d E =-.953397E+03
  25 F= -.95351445E+03 E0= -.95351445E+03  d E =-.953514E+03
  26 F= -.95351797E+03 E0= -.95351797E+03  d E =-.953518E+03
  27 F= -.95327079E+03 E0= -.95327079E+03  d E =-.953271E+03
  28 F= -.95352056E+03 E0= -.95352056E+03  d E =-.953521E+03
  29 F= -.95352257E+03 E0= -.95352257E+03  d E =-.953523E+03
  30 F= -.95349912E+03 E0= -.95349912E+03  d E =-.953499E+03
  31 F= -.95352754E+03 E0= -.95352754E+03  d E =-.953528E+03
  32 F= -.95352877E+03 E0= -.95352877E+03  d E =-.953529E+03
  33 F= -.95353401E+03 E0= -.95353401E+03  d E =-.953534E+03
  34 F= -.95269932E+03 E0= -.95269932E+03  d E =-.952699E+03
  35 F= -.95352469E+03 E0= -.95352469E+03  d E =-.953525E+03
  36 F= -.95350680E+03 E0= -.95350680E+03  d E =-.953507E+03
  37 F= -.95349566E+03 E0= -.95349566E+03  d E =-.953496E+03
  38 F= -.95349615E+03 E0= -.95349615E+03  d E =-.953496E+03
  39 F= -.95352345E+03 E0= -.95352345E+03  d E =-.953523E+03
   1 F= -.95352389E+03 E0= -.95352389E+03  d E =-.237737E-19

       N       E                     dE             d eps       ncg     rms          rms(c)
DAV:   1    -0.953523892269E+03   -0.95352E+03   -0.11267E-05   384   0.108E-02    0.523E-03
DAV:   2    -0.953523892414E+03   -0.14469E-06   -0.30685E-06   368   0.876E-03    0.329E-03
DAV:   3    -0.953523892579E+03   -0.16477E-06   -0.13754E-06   360   0.387E-03
   1 F= -.95352389E+03 E0= -.95352389E+03  d E =-.237737E-19

  free  energy   TOTEN  =      -953.52389258 eV
  energy  without entropy=     -953.52389258  energy(sigma->0) =     -953.52389258
```

At this charge every ion could keep its nominal one. It started from PET-OMat's structure, slightly shaken. In 41 steps F fell by 6.97 eV, E0 ended at −953.5239 eV, and the largest force ended at 0.126 eV/Å. Its electrons are even in number, and this run had no unpaired spins. The relaxation and the second sampling of k took 157 min of wall time on 16 CPU cores.

Its atoms are F 1 to 66, Mg 67 to 72, Sc 73 to 79, In 80 to 85 and Sm 86 to 91. These are the relaxed atoms nearest to the defect, and any others that moved far.

| Atom | From the defect (Å) | Offset x, y, z (Å) | Moved (Å) |
|---|---|---|---|
| Sc79 (the defect's) | 0.00 | 0.00 0.00 0.00 |  |
| F45 | 2.02 | −0.54 −1.94 −0.09 | 0.23 |
| F19 | 2.05 | 0.84 1.25 −1.39 | 0.14 |
| F21 | 2.05 | 1.91 −0.75 −0.07 | 0.13 |
| F53 | 2.05 | −1.37 1.20 0.95 | 0.22 |
| F47 | 2.08 | −1.49 0.08 −1.44 | 0.23 |
| F18 | 2.08 | 0.10 −0.66 1.97 | 0.42 |
| F16 | 2.14 | 1.19 1.37 1.14 | 0.64 |
| Mg67 | 2.97 | 1.10 −2.37 1.41 | 0.45 |
| In81 | 3.14 | 2.75 1.47 −0.32 | 0.30 |
| In80 | 3.22 | −0.13 1.44 2.87 | 0.19 |
| Mg69 | 3.32 | −0.73 1.41 −2.91 | 0.25 |
| Sc77 | 3.36 | −2.24 −2.06 −1.43 | 0.22 |
| F48 | 3.44 | −1.69 2.55 −1.57 | 0.05 |
| F49 | 4.52 | −3.98 1.52 1.51 | 0.34 |
| F1 | 6.74 | 0.36 4.09 5.35 | 0.37 |

These pairs are much closer than any of their kind in the perfect crystal: Sc–Sc at 3.36 Å.

VASP's levels round the last filled one were these, in eV.

```
 k-point     1 :       0.2300    0.2280   -0.4580
  band No.  band energies     occupation
    341      -1.6370      2.00000
    342      -1.6117      2.00000
    343      -1.2911      2.00000
    344      -1.2381      2.00000
    345      -1.1688      2.00000
    346      -1.0755      2.00000
    347       3.7366      0.00000
    348       4.0070      0.00000
    349       4.1018      0.00000
    350       4.2952      0.00000
    351       4.6631      0.00000
    352       4.8724      0.00000
```

The mean potential at the atoms differs from the perfect cell's so that −0.109 eV is added to each, and the perfect cell's highest filled level, −1.898 eV, is taken away. The shares are from VASP's projections on the atoms.

| Band | Level (eV) | Filling | Atoms spanned | Largest shares |
|---|---|---|---|---|
| 341 | 0.15 | 1.00 | 7.2 | F23 31%, F66 17%, F7 5% |
| 342 | 0.18 | 1.00 | 4.2 | F34 44%, F10 17%, F11 9% |
| 343 | 0.50 | 1.00 | 2.2 | F2 66%, F56 6%, F66 5% |
| 344 | 0.55 | 1.00 | 2.3 | F35 65%, F23 10%, F2 6% |
| 345 | 0.62 | 1.00 | 3.1 | F2 51%, F35 25%, F66 6% |
| 346 | 0.71 | 1.00 | 3 | F35 53%, F2 20%, F5 5% |
| 347 | 5.53 | 0.00 | 8.6 | In81 25%, In84 16%, In80 13% |
| 348 | 5.80 | 0.00 | 1.7 | Sc79 77%, Sc77 4%, In81 4% |
| 349 | 5.89 | 0.00 | 1.4 | Sc79 83%, In81 3% |
| 350 | 6.08 | 0.00 | 9.7 | In84 20%, Sc79 17%, In81 13% |

VASP's potentials at the atoms were these, in eV.

```
       1 -81.1621       2 -80.5057       3 -82.1391       4 -82.2472       5 -81.7505
       6 -81.5643       7 -81.7238       8 -81.9778       9 -81.5759      10 -81.4386
      11 -81.8041      12 -81.9437      13 -81.5446      14 -83.0487      15 -83.3508
      16 -83.7341      17 -82.2781      18 -83.2383      19 -83.5041      20 -82.6622
      21 -83.5508      22 -83.1127      23 -81.1438      24 -82.2809      25 -81.9904
      26 -81.8384      27 -82.1347      28 -82.3251      29 -82.1605      30 -81.8068
      31 -81.5865      32 -81.9416      33 -81.3677      34 -81.0831      35 -80.4336
      36 -82.5526      37 -82.3935      38 -81.7399      39 -81.5555      40 -81.7477
      41 -81.6829      42 -81.6365      43 -81.5808      44 -81.5774      45 -83.4683
      46 -81.2811      47 -84.1576      48 -83.0052      49 -82.5532      50 -82.4188
      51 -82.1283      52 -82.1446      53 -83.9584      54 -82.9145      55 -83.1450
      56 -81.3817      57 -82.7091      58 -81.9225      59 -81.8222      60 -82.1534
      61 -82.1235      62 -82.0905      63 -81.8503      64 -81.7597      65 -81.9015
      66 -81.3400      67 -42.0264      68 -40.3278      69 -41.7467      70 -41.3500
      71 -40.2452      72 -41.2216      73 -53.1475      74 -54.1101      75 -53.3902
      76 -53.0516      77 -54.4055      78 -53.3957      79 -54.9109      80-105.0775
      81-105.5880      82-104.2001      83-104.4689      84-105.3376      85-104.2393
      86 -39.1814      87 -39.5838      88 -39.4493      89 -39.1935      90 -39.6223
      91 -39.6446
```

The point-charge model gives +1.609 eV for the images. Beyond 4.31 Å the 63 far atoms' potentials differ from the model's by −0.093 V, with a scatter of 0.151 V. So E_corr = 1.609 − (+3)(−0.093) = +1.890 eV.

E_defect − E_perfect = −953.5239 − (−931.5438) = −21.980 eV.

With the second sampling of k the same atoms gave this.

```
   1 F= -.95350183E+03 E0= -.95350183E+03  d E =-.577555E-11
```

There the difference is −953.5018 − (−931.5224) = −21.979 eV. The error bar is √(0.001² + 0.453² + 0.016²), which is rounded to 0.46 eV.

Against the pure elements, with E_F = 0, E_f = −21.980 + (1.890) − (−11.084) + (+3)(−3.012) = −18.04 ± 0.46 eV. It becomes −18.04 − (−16.88) = −1.16 eV when F-rich and −18.04 − (−5.78) = −12.26 eV when F-poor.

##### Charge +2

VASP printed this energy after each step of the relaxation, in eV, and then these last iterations.

```
   1 F= -.94741608E+03 E0= -.94741316E+03  d E =-.584830E-02  mag=     1.0000
   1 F= -.94949745E+03 E0= -.94949745E+03  d E =-.949497E+03  mag=     1.0000
   2 F= -.94982378E+03 E0= -.94982378E+03  d E =-.949824E+03  mag=     1.0000
   3 F= -.94998856E+03 E0= -.94998856E+03  d E =-.949989E+03  mag=     1.0000
   4 F= -.95006151E+03 E0= -.95006151E+03  d E =-.950062E+03  mag=     1.0000
   5 F= -.95011850E+03 E0= -.95011850E+03  d E =-.950118E+03  mag=     1.0000
   6 F= -.95021146E+03 E0= -.95021146E+03  d E =-.950211E+03  mag=     1.0000
   7 F= -.95030392E+03 E0= -.95030392E+03  d E =-.950304E+03  mag=     1.0000
   8 F= -.95036312E+03 E0= -.95036312E+03  d E =-.950363E+03  mag=     1.0000
   9 F= -.95042265E+03 E0= -.95042265E+03  d E =-.950423E+03  mag=     1.0000
  10 F= -.95044561E+03 E0= -.95044561E+03  d E =-.950446E+03  mag=     1.0000
  11 F= -.95047735E+03 E0= -.95047735E+03  d E =-.950477E+03  mag=     1.0000
  12 F= -.95043982E+03 E0= -.95043982E+03  d E =-.950440E+03  mag=     1.0000
  13 F= -.95050176E+03 E0= -.95050176E+03  d E =-.950502E+03  mag=     1.0000
  14 F= -.95050484E+03 E0= -.95050484E+03  d E =-.950505E+03  mag=     1.0000
  15 F= -.95051362E+03 E0= -.95051362E+03  d E =-.950514E+03  mag=     1.0000
  16 F= -.95032059E+03 E0= -.95032059E+03  d E =-.950321E+03  mag=     1.0000
  17 F= -.95051592E+03 E0= -.95051592E+03  d E =-.950516E+03  mag=     1.0000
  18 F= -.95050846E+03 E0= -.95050846E+03  d E =-.950508E+03  mag=     1.0000
  19 F= -.95049133E+03 E0= -.95049133E+03  d E =-.950491E+03  mag=     1.0000
  20 F= -.95050968E+03 E0= -.95050968E+03  d E =-.950510E+03  mag=     1.0000
  21 F= -.95028196E+03 E0= -.95028196E+03  d E =-.950282E+03  mag=     1.0000
  22 F= -.95051782E+03 E0= -.95051782E+03  d E =-.950518E+03  mag=     1.0000
   1 F= -.95051891E+03 E0= -.95051891E+03  d E =-.751947E-19  mag=     1.0000

       N       E                     dE             d eps       ncg     rms          rms(c)
DAV:   1    -0.950518907654E+03   -0.95052E+03   -0.38510E-05   792   0.254E-02    0.184E-02
DAV:   2    -0.950518907943E+03   -0.28976E-06   -0.12554E-05   768   0.143E-02    0.907E-03
DAV:   3    -0.950518907988E+03   -0.45067E-07   -0.58792E-06   768   0.968E-03
   1 F= -.95051891E+03 E0= -.95051891E+03  d E =-.751947E-19  mag=     1.0000

  free  energy   TOTEN  =      -950.51890799 eV
  energy  without entropy=     -950.51890799  energy(sigma->0) =     -950.51890799
```

It has 1 electron more than the nominal charges would give. It started from PET-OMat's structure, with the bonds round one or two ions bent to hold the extra charge, slightly shaken. In 24 steps F fell by 3.10 eV, E0 ended at −950.5189 eV, and the largest force ended at 0.139 eV/Å. The cell's moment is 1.00 μB. The relaxation and the second sampling of k took 58 min of wall time on 16 CPU cores.

Its atoms are F 1 to 66, Mg 67 to 72, Sc 73 to 79, In 80 to 85 and Sm 86 to 91. These are the relaxed atoms nearest to the defect, and any others that moved far or hold much spin, with the moments that VASP found in their spheres.

| Atom | From the defect (Å) | Offset x, y, z (Å) | Moved (Å) | Moment (μB) |
|---|---|---|---|---|
| Sc79 (the defect's) | 0.00 | 0.00 0.00 0.00 |  | 0.00 |
| F19 | 1.93 | 0.60 1.20 −1.39 | 0.20 | 0.00 |
| F21 | 2.03 | 1.76 −1.01 0.04 | 0.18 | 0.02 |
| F53 | 2.08 | −1.37 1.23 0.95 | 0.15 | 0.00 |
| F47 | 2.09 | −1.66 −0.08 −1.27 | 0.16 | 0.00 |
| F16 | 2.10 | 1.08 1.29 1.26 | 0.69 | 0.05 |
| F45 | 2.11 | −0.62 −2.02 0.06 | 0.26 | 0.00 |
| F18 | 2.19 | −0.11 −0.71 2.07 | 0.42 | 0.00 |
| Mg67 | 2.94 | 0.95 −2.34 1.50 | 0.29 | 0.00 |
| Mg69 | 3.16 | −0.89 1.29 −2.74 | 0.27 | 0.00 |
| In80 | 3.22 | −0.29 1.36 2.91 | 0.16 | 0.01 |
| Sc77 | 3.43 | −2.32 −2.22 −1.21 | 0.17 | 0.00 |
| F48 | 3.44 | −1.95 2.42 −1.46 | 0.16 | 0.00 |
| In81 | 3.48 | 3.19 1.36 0.30 | 0.89 | 0.46 |
| In84 | 3.56 | −3.33 1.26 −0.01 | 0.34 | 0.00 |
| F49 | 4.26 | −3.57 1.05 2.09 | 0.48 | 0.00 |
| F50 | 4.38 | 0.10 −3.24 2.95 | 0.46 | 0.00 |
| F8 | 4.68 | 1.18 1.47 4.28 | 0.33 | 0.00 |
| F20 | 5.03 | −0.33 −4.91 1.03 | 1.23 | 0.07 |
| F34 | 6.29 | −0.36 −2.19 5.89 | 0.52 | 0.00 |
| In83 | 6.32 | −0.05 −5.51 3.10 | 0.35 | 0.00 |
| F41 | 6.71 | −4.36 1.75 4.79 | 0.32 | 0.00 |
| F42 | 6.94 | −0.46 1.17 6.83 | 0.33 | 0.00 |

VASP's levels round the last filled one were these, in eV.

```
 spin component 1
 k-point     1 :       0.2300    0.2280   -0.4580
  band No.  band energies     occupation
    342      -1.7170      1.00000
    343      -1.4585      1.00000
    344      -1.4102      1.00000
    345      -1.3728      1.00000
    346      -1.2714      1.00000
    347       1.5697      1.00000
    348       4.1710      0.00000
    349       4.5566      0.00000
    350       4.6577      0.00000
    351       4.9284      0.00000
    352       5.0495      0.00000
    353       5.1086      0.00000
 spin component 2
 k-point     1 :       0.2300    0.2280   -0.4580
  band No.  band energies     occupation
    341      -1.7542      1.00000
    342      -1.7169      1.00000
    343      -1.4585      1.00000
    344      -1.4102      1.00000
    345      -1.3728      1.00000
    346      -1.2714      1.00000
    347       2.6979      0.00000
    348       4.2130      0.00000
    349       4.5674      0.00000
    350       4.6628      0.00000
    351       4.9302      0.00000
    352       5.0794      0.00000
```

The mean potential at the atoms differs from the perfect cell's so that −0.149 eV is added to each, and the perfect cell's highest filled level, −1.898 eV, is taken away. The shares are from VASP's projections on the atoms.

| Spin | Band | Level (eV) | Filling | Atoms spanned | Largest shares |
|---|---|---|---|---|---|
| up | 343 | 0.29 | 1.00 | 2.7 | F2 60%, F23 8%, F6 6% |
| up | 344 | 0.34 | 1.00 | 2.6 | F35 60%, F23 14%, F2 6% |
| up | 345 | 0.38 | 1.00 | 2.7 | F35 58%, F2 16%, F66 4% |
| up | 346 | 0.48 | 1.00 | 3 | F2 54%, F35 16%, F66 6% |
| up | 347 | 3.32 | 1.00 | 2.7 | In81 59%, F20 9%, F16 7% |
| up | 348 | 5.92 | 0.00 | 7.1 | In84 32%, In80 12%, In83 9% |
| down | 343 | 0.29 | 1.00 | 2.7 | F2 60%, F23 8%, F6 6% |
| down | 344 | 0.34 | 1.00 | 2.6 | F35 60%, F23 14%, F2 6% |
| down | 345 | 0.38 | 1.00 | 2.7 | F35 58%, F2 16%, F66 4% |
| down | 346 | 0.48 | 1.00 | 3 | F2 54%, F35 16%, F66 6% |
| down | 347 | 4.45 | 0.00 | 2.8 | In81 59%, F20 8%, F14 6% |
| down | 348 | 5.96 | 0.00 | 7.1 | In84 33%, In80 12%, In83 8% |

VASP's potentials at the atoms were these, in eV.

```
       1 -81.2837       2 -80.6717       3 -82.2898       4 -82.3077       5 -81.9155
       6 -81.6752       7 -81.7547       8 -82.0021       9 -81.7025      10 -81.6973
      11 -82.0831      12 -81.8403      13 -81.4554      14 -82.3432      15 -82.7612
      16 -83.0716      17 -82.3794      18 -82.9337      19 -82.3957      20 -82.5796
      21 -83.0821      22 -82.5172      23 -81.2165      24 -82.1989      25 -82.0428
      26 -81.9224      27 -82.0189      28 -82.2638      29 -81.9706      30 -81.9579
      31 -81.5296      32 -81.9173      33 -81.6460      34 -81.3491      35 -80.6602
      36 -82.5447      37 -82.5201      38 -81.9233      39 -81.6977      40 -81.7620
      41 -81.9533      42 -81.9695      43 -81.6966      44 -81.6893      45 -83.0434
      46 -81.4121      47 -83.4820      48 -82.3529      49 -82.2526      50 -82.4299
      51 -82.2540      52 -81.8991      53 -83.5922      54 -82.7990      55 -83.0361
      56 -81.4669      57 -82.5689      58 -81.9769      59 -82.0060      60 -82.1189
      61 -82.0625      62 -82.0017      63 -81.9105      64 -81.6787      65 -81.9771
      66 -81.5075      67 -41.7697      68 -40.5912      69 -41.4056      70 -41.3018
      71 -40.3936      72 -41.0702      73 -53.3335      74 -53.9691      75 -53.4221
      76 -53.2178      77 -54.1703      78 -53.4527      79 -54.3625      80-104.9656
      81-104.7618      82-104.2180      83-104.7045      84-105.1419      85-104.2701
      86 -39.3350      87 -39.7366      88 -39.7131      89 -39.4248      90 -39.8164
      91 -39.8490
```

The point-charge model gives +0.715 eV for the images. Beyond 4.31 Å the 65 far atoms' potentials differ from the model's by −0.120 V, with a scatter of 0.151 V. So E_corr = 0.715 − (+2)(−0.120) = +0.955 eV.

E_defect − E_perfect = −950.5189 − (−931.5438) = −18.975 eV.

With the second sampling of k the same atoms gave this.

```
   1 F= -.95049697E+03 E0= -.95049697E+03  d E =-.116541E-24  mag=     1.0000
```

There the difference is −950.4970 − (−931.5224) = −18.975 eV. The error bar is √(0.000² + 0.301² + 0.005²), which is rounded to 0.30 eV.

Against the pure elements, with E_F = 0, E_f = −18.975 + (0.955) − (−11.084) + (+2)(−3.012) = −12.96 ± 0.30 eV. It becomes −12.96 − (−16.88) = 3.92 eV when F-rich and −12.96 − (−5.78) = −7.18 eV when F-poor.

##### Charge +1

VASP printed this energy after each step of the relaxation, in eV, and then these last iterations.

```
   1 F= -.94845087E+03 E0= -.94845087E+03  d E =-.890326E-29
   1 F= -.94874186E+03 E0= -.94874186E+03  d E =-.948742E+03
   2 F= -.94884301E+03 E0= -.94884301E+03  d E =-.948843E+03
   3 F= -.94887612E+03 E0= -.94887612E+03  d E =-.948876E+03
   4 F= -.94889335E+03 E0= -.94889335E+03  d E =-.948893E+03
   5 F= -.94890205E+03 E0= -.94890205E+03  d E =-.948902E+03
   6 F= -.94890733E+03 E0= -.94890733E+03  d E =-.948907E+03
   7 F= -.94891011E+03 E0= -.94891011E+03  d E =-.948910E+03
   8 F= -.94891156E+03 E0= -.94891156E+03  d E =-.948912E+03
   9 F= -.94891265E+03 E0= -.94891265E+03  d E =-.948913E+03
   1 F= -.94891294E+03 E0= -.94891294E+03  d E =-.374189E-45
   1 F= -.94863272E+03 E0= -.94863272E+03  d E =-.100995E-11
   1 F= -.94891255E+03 E0= -.94891255E+03  d E =-.233054E-14

       N       E                     dE             d eps       ncg     rms          rms(c)
...
DAV:  10    -0.948923093626E+03    0.57615E-01   -0.28592E-01   968   0.187E+00    0.908E-01
DAV:  11    -0.948921666725E+03    0.14269E-02   -0.15697E-01   984   0.111E+00    0.692E-01
DAV:  12    -0.948914948979E+03    0.67177E-02   -0.21235E-02  1072   0.677E-01    0.434E-01
DAV:  13    -0.948912327477E+03    0.26215E-02   -0.13688E-02  1096   0.627E-01    0.130E-01
DAV:  14    -0.948912577093E+03   -0.24962E-03   -0.97751E-03  1096   0.370E-01    0.145E-01
DAV:  15    -0.948912550107E+03    0.26986E-04   -0.17545E-03   760   0.128E-01
   1 F= -.94891255E+03 E0= -.94891255E+03  d E =-.233054E-14

  free  energy   TOTEN  =      -948.91255011 eV
  energy  without entropy=     -948.91255011  energy(sigma->0) =     -948.91255011
```

It has 2 electrons more than the nominal charges would give. It started from PET-OMat's structure, slightly shaken. In 13 steps F fell by 0.46 eV, E0 ended at −948.9126 eV, and the largest force ended at 0.033 eV/Å. Its electrons are even in number, and this run had no unpaired spins. The relaxation and the second sampling of k took 24 min of wall time on 16 CPU cores.

Its atoms are F 1 to 66, Mg 67 to 72, Sc 73 to 79, In 80 to 85 and Sm 86 to 91. These are the relaxed atoms nearest to the defect, and any others that moved far.

| Atom | From the defect (Å) | Offset x, y, z (Å) | Moved (Å) |
|---|---|---|---|
| Sc79 (the defect's) | 0.00 | 0.00 0.00 0.00 |  |
| F19 | 1.94 | 0.52 1.22 −1.41 | 0.17 |
| F21 | 2.02 | 1.67 −1.15 0.04 | 0.21 |
| F53 | 2.07 | −1.42 1.17 0.94 | 0.12 |
| F45 | 2.07 | −0.76 −1.93 0.03 | 0.40 |
| F16 | 2.08 | 1.16 1.19 1.25 | 0.56 |
| F47 | 2.15 | −1.68 −0.05 −1.34 | 0.23 |
| F18 | 2.21 | −0.19 −0.74 2.08 | 0.41 |
| Mg67 | 3.04 | 0.89 −2.58 1.34 | 0.40 |
| In80 | 3.15 | −0.30 1.27 2.87 | 0.11 |
| Mg69 | 3.17 | −0.96 1.26 −2.74 | 0.24 |
| Sc77 | 3.48 | −2.40 −2.21 −1.21 | 0.14 |
| F48 | 3.58 | −2.08 2.44 −1.58 | 0.21 |
| F24 | 3.62 | 1.62 −2.19 −2.38 | 0.16 |
| In84 | 3.63 | −3.37 1.34 −0.11 | 0.32 |
| In81 | 3.85 | 3.50 1.51 0.54 | 1.42 |
| F22 | 4.07 | 2.22 3.40 0.26 | 0.30 |
| F20 | 4.21 | 0.25 −4.19 0.31 | 2.36 |
| F55 | 4.26 | 2.54 −3.38 0.51 | 0.77 |
| F12 | 4.48 | −0.41 4.46 −0.09 | 0.35 |
| F52 | 5.00 | −4.64 0.90 −1.63 | 0.42 |

These pairs are much closer than any of their kind in the perfect crystal: In–In at 2.84 Å.

VASP's levels round the last filled one were these, in eV.

```
 k-point     1 :       0.2300    0.2280   -0.4580
  band No.  band energies     occupation
    342      -1.8009      2.00000
    343      -1.6579      2.00000
    344      -1.6302      2.00000
    345      -1.5728      2.00000
    346      -1.5179      2.00000
    347       0.3703      2.00000
    348       4.0960      0.00000
    349       4.7023      0.00000
    350       4.7889      0.00000
    351       4.9499      0.00000
    352       5.0840      0.00000
    353       5.1903      0.00000
```

The mean potential at the atoms differs from the perfect cell's so that −0.174 eV is added to each, and the perfect cell's highest filled level, −1.898 eV, is taken away. The shares are from VASP's projections on the atoms.

| Band | Level (eV) | Filling | Atoms spanned | Largest shares |
|---|---|---|---|---|
| 345 | 0.15 | 1.00 | 4.1 | F35 44%, F2 18%, F23 10% |
| 346 | 0.21 | 1.00 | 2.6 | F2 60%, F35 9%, F66 9% |
| 347 | 2.09 | 1.00 | 4.4 | In81 44%, In83 14%, F20 9% |
| 348 | 5.82 | 0.00 | 7.8 | In83 25%, In81 20%, In80 10% |

VASP's potentials at the atoms were these, in eV.

```
       1 -81.3338       2 -80.8605       3 -82.2271       4 -82.1889       5 -82.0107
       6 -81.9057       7 -81.9402       8 -82.0915       9 -81.9632      10 -81.6524
      11 -81.9373      12 -81.6944      13 -81.2928      14 -82.2083      15 -82.4679
      16 -82.7104      17 -82.2841      18 -82.5073      19 -82.1425      20 -81.6793
      21 -82.9322      22 -82.4068      23 -81.3603      24 -82.0769      25 -82.1830
      26 -82.2142      27 -82.1991      28 -82.4356      29 -82.0170      30 -81.9851
      31 -81.6204      32 -82.1432      33 -81.7254      34 -81.4277      35 -80.9170
      36 -82.5534      37 -82.5176      38 -82.0116      39 -81.8940      40 -81.9099
      41 -81.6539      42 -81.8537      43 -81.7664      44 -81.7765      45 -82.8828
      46 -81.3363      47 -83.0553      48 -82.3539      49 -81.9269      50 -82.2285
      51 -82.0575      52 -81.5397      53 -83.3258      54 -82.3356      55 -82.2696
      56 -81.5954      57 -82.5616      58 -82.1451      59 -82.2128      60 -82.2510
      61 -82.1703      62 -81.9715      63 -82.1247      64 -81.7713      65 -82.1825
      66 -81.6998      67 -41.5112      68 -40.7328      69 -41.3003      70 -41.0756
      71 -40.7106      72 -41.1937      73 -53.4653      74 -53.8412      75 -53.6160
      76 -53.4076      77 -54.0107      78 -53.5636      79 -54.1090      80-104.9481
      81-104.5288      82-104.3715      83-104.5086      84-104.7931      85-104.3623
      86 -39.5112      87 -39.7977      88 -39.7382      89 -39.5853      90 -39.7099
      91 -39.8705
```

The point-charge model gives +0.179 eV for the images. Beyond 4.31 Å the 64 far atoms' potentials differ from the model's by −0.175 V, with a scatter of 0.110 V. So E_corr = 0.179 − (+1)(−0.175) = +0.354 eV.

E_defect − E_perfect = −948.9126 − (−931.5438) = −17.369 eV.

With the second sampling of k the same atoms gave this.

```
   1 F= -.94888996E+03 E0= -.94888996E+03  d E =-.446004E-54
```

There the difference is −948.8900 − (−931.5224) = −17.368 eV. The error bar is √(0.001² + 0.110² + 0.001²), which is rounded to 0.11 eV.

Against the pure elements, with E_F = 0, E_f = −17.369 + (0.354) − (−11.084) + (+1)(−3.012) = −8.94 ± 0.11 eV. It becomes −8.94 − (−16.88) = 7.94 eV when F-rich and −8.94 − (−5.78) = −3.16 eV when F-poor.

##### Its transition levels

Its lowest states cross where E_F = (−8.94 − (−18.04))/2 = 4.55 eV, from +3 to +1.

#### The Sc-on-Sm antisite, on site Sm1

##### Charge 0

VASP printed this energy after each step of the relaxation, in eV, and then these last iterations.

```
   1 F= -.91230754E+03 E0= -.91230754E+03  d E =-.318607E-15
   1 F= -.91245420E+03 E0= -.91245420E+03  d E =-.912454E+03
   2 F= -.91249039E+03 E0= -.91249039E+03  d E =-.912490E+03
   3 F= -.91250370E+03 E0= -.91250370E+03  d E =-.912504E+03
   4 F= -.91239384E+03 E0= -.91239384E+03  d E =-.912394E+03
   5 F= -.91250801E+03 E0= -.91250801E+03  d E =-.912508E+03
   6 F= -.91251028E+03 E0= -.91251028E+03  d E =-.912510E+03
   7 F= -.91214636E+03 E0= -.91214636E+03  d E =-.912146E+03
   8 F= -.91250959E+03 E0= -.91250959E+03  d E =-.912510E+03
   9 F= -.91249490E+03 E0= -.91249490E+03  d E =-.912495E+03
  10 F= -.91250646E+03 E0= -.91250646E+03  d E =-.912506E+03
  11 F= -.91152332E+03 E0= -.91152332E+03  d E =-.911523E+03
  12 F= -.91250816E+03 E0= -.91250816E+03  d E =-.912508E+03
   1 F= -.91250965E+03 E0= -.91250965E+03  d E =-.637957E-23

       N       E                     dE             d eps       ncg     rms          rms(c)
DAV:   1    -0.912509648037E+03   -0.91251E+03   -0.41032E-05   416   0.245E-02    0.171E-02
DAV:   2    -0.912509650173E+03   -0.21368E-05   -0.18015E-05   416   0.200E-02    0.668E-03
DAV:   3    -0.912509651082E+03   -0.90849E-06   -0.89747E-06   416   0.985E-03
   1 F= -.91250965E+03 E0= -.91250965E+03  d E =-.637957E-23

  free  energy   TOTEN  =      -912.50965108 eV
  energy  without entropy=     -912.50965108  energy(sigma->0) =     -912.50965108
```

At this charge every ion could keep its nominal one. It started from PET-OMat's structure, slightly shaken. In 14 steps F fell by 0.20 eV, E0 ended at −912.5096 eV, and the largest force ended at 0.250 eV/Å. Its electrons are even in number, and this run had no unpaired spins. The relaxation and the second sampling of k took 37 min of wall time on 16 CPU cores.

Its atoms are F 1 to 66, Mg 67 to 72, Sc 73 to 79, In 80 to 85 and Sm 86 to 90. These are the relaxed atoms nearest to the defect, and any others that moved far.

| Atom | From the defect (Å) | Offset x, y, z (Å) | Moved (Å) |
|---|---|---|---|
| Sc73 (the defect's) | 0.00 | 0.00 0.00 0.00 | 0.24 |
| F35 | 1.99 | 1.51 0.05 1.30 | 0.17 |
| F34 | 2.01 | −1.34 0.07 −1.49 | 0.49 |
| F5 | 2.09 | 0.47 2.01 −0.31 | 0.63 |
| F59 | 2.10 | 0.33 −2.07 −0.02 | 0.10 |
| F44 | 2.16 | 1.33 −0.58 −1.60 | 0.49 |
| F66 | 2.19 | −1.31 −1.15 1.33 | 0.03 |
| F6 | 2.22 | −1.26 1.35 1.25 | 0.17 |
| Mg71 | 3.39 | −2.27 0.12 2.51 | 0.04 |
| F10 | 3.59 | 0.90 1.66 −3.05 | 0.98 |
| Sc77 | 3.61 | −0.97 −3.28 1.15 | 0.05 |
| F23 | 3.65 | −0.67 0.17 3.59 | 0.12 |
| Sc74 | 3.70 | −0.88 3.41 1.12 | 0.13 |
| Sm90 | 3.88 | 1.40 −3.18 −1.74 | 0.11 |
| F13 | 5.31 | 1.21 −0.01 −5.17 | 0.42 |

VASP's levels round the last filled one were these, in eV.

```
 k-point     1 :       0.2300    0.2280   -0.4580
  band No.  band energies     occupation
    337      -2.0992      2.00000
    338      -2.0806      2.00000
    339      -2.0268      2.00000
    340      -1.9786      2.00000
    341      -1.8786      2.00000
    342      -1.7819      2.00000
    343       4.3753      0.00000
    344       4.8817      0.00000
    345       4.8998      0.00000
    346       4.9177      0.00000
    347       4.9597      0.00000
    348       4.9741      0.00000
```

The mean potential at the atoms differs from the perfect cell's so that +0.049 eV is added to each, and the perfect cell's highest filled level, −1.898 eV, is taken away. The shares are from VASP's projections on the atoms.

| Band | Level (eV) | Filling | Atoms spanned | Largest shares |
|---|---|---|---|---|
| 342 | 0.16 | 1.00 | 2.6 | F13 56%, F10 25%, F55 8% |
| 343 | 6.32 | 0.00 | 11 | In84 16%, In83 15%, In81 14% |

E_defect − E_perfect = −912.5096 − (−931.5438) = 19.034 eV.

With the second sampling of k the same atoms gave this.

```
   1 F= -.91248981E+03 E0= -.91248981E+03  d E =-.868507E-39
```

There the difference is −912.4898 − (−931.5224) = 19.033 eV. The error bar is √(0.002² + 0.007²), which is rounded to 0.01 eV.

Against the pure elements, with E_F = 0, E_f = 19.034 + (−29.495) − (−11.084) = 0.62 ± 0.01 eV. It becomes 0.62 + (−17.98) − (−16.88) = −0.47 eV when F-rich and 0.62 + (−6.88) − (−5.78) = −0.47 eV when F-poor.

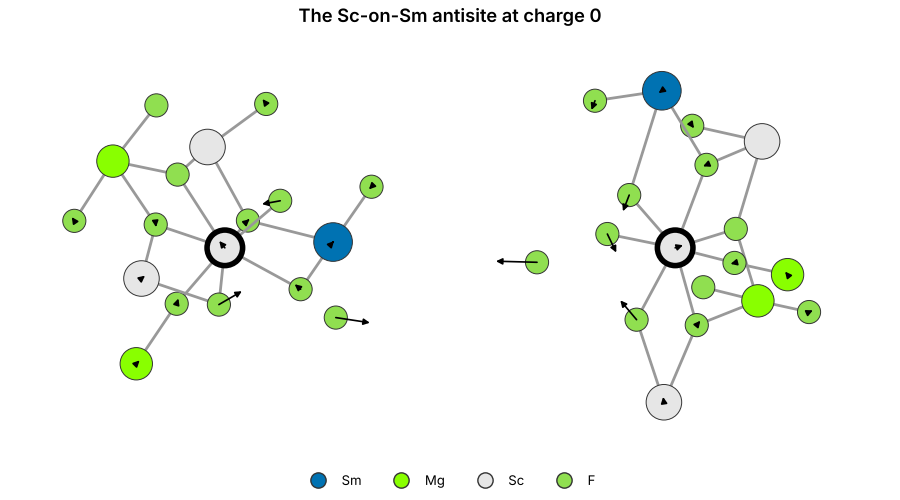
The relaxed atoms within 4.0 Å of the Sc-on-Sm antisite at charge 0, in two views. The defect's own atom has a thick black ring. An arrow starts at an atom's new place and shows the move that brought it there, at true scale, where that is over 0.1 Å.

#### The Sc-on-Mg antisite, on site Mg2

##### Charge +1

VASP printed this energy after each step of the relaxation, in eV, and then these last iterations.

```
   1 F= -.94190918E+03 E0= -.94190918E+03  d E =-.449172E-23
   1 F= -.94199961E+03 E0= -.94199961E+03  d E =-.942000E+03
   2 F= -.94259504E+03 E0= -.94259504E+03  d E =-.942595E+03
   3 F= -.94260340E+03 E0= -.94260340E+03  d E =-.942603E+03
   4 F= -.94265851E+03 E0= -.94265851E+03  d E =-.942659E+03
   5 F= -.94266448E+03 E0= -.94266448E+03  d E =-.942664E+03
   6 F= -.94264200E+03 E0= -.94264200E+03  d E =-.942642E+03
   7 F= -.94266922E+03 E0= -.94266922E+03  d E =-.942669E+03
   8 F= -.94267433E+03 E0= -.94267433E+03  d E =-.942674E+03
   9 F= -.94264594E+03 E0= -.94264594E+03  d E =-.942646E+03
  10 F= -.94267605E+03 E0= -.94267605E+03  d E =-.942676E+03
  11 F= -.94267634E+03 E0= -.94267634E+03  d E =-.942676E+03
  12 F= -.94248611E+03 E0= -.94248611E+03  d E =-.942486E+03
  13 F= -.94266537E+03 E0= -.94266537E+03  d E =-.942665E+03
  14 F= -.94266943E+03 E0= -.94266943E+03  d E =-.942669E+03
  15 F= -.94259696E+03 E0= -.94259696E+03  d E =-.942597E+03
   1 F= -.94267003E+03 E0= -.94267003E+03  d E =-.138771E-15

       N       E                     dE             d eps       ncg     rms          rms(c)
DAV:   1    -0.942670026853E+03   -0.94267E+03   -0.22021E-04   400   0.632E-02    0.200E-02
DAV:   2    -0.942670030938E+03   -0.40848E-05   -0.71026E-05   408   0.406E-02    0.120E-02
DAV:   3    -0.942670033707E+03   -0.27689E-05   -0.33007E-05   408   0.227E-02
   1 F= -.94267003E+03 E0= -.94267003E+03  d E =-.138771E-15

  free  energy   TOTEN  =      -942.67003371 eV
  energy  without entropy=     -942.67003371  energy(sigma->0) =     -942.67003371
```

At this charge every ion could keep its nominal one. It started from the perfect crystal's positions, slightly shaken. In 17 steps F fell by 0.76 eV, E0 ended at −942.6700 eV, and the largest force ended at 0.308 eV/Å. Its electrons are even in number, and this run had no unpaired spins. The relaxation and the second sampling of k took 28 min of wall time on 16 CPU cores.

Its atoms are F 1 to 66, Mg 67 to 71, Sc 72 to 78, In 79 to 84 and Sm 85 to 90. These are the relaxed atoms nearest to the defect, and any others that moved far.

| Atom | From the defect (Å) | Offset x, y, z (Å) | Moved (Å) |
|---|---|---|---|
| Sc74 (the defect's) | 0.00 | 0.00 0.00 0.00 | 0.04 |
| F35 | 1.96 | −1.57 −0.14 −1.16 | 0.05 |
| F56 | 2.00 | 1.73 0.10 0.99 | 0.10 |
| F33 | 2.01 | 0.92 −1.31 −1.21 | 0.05 |
| F39 | 2.04 | 0.87 1.29 −1.32 | 0.05 |
| F25 | 2.05 | −1.01 1.28 1.25 | 0.06 |
| F65 | 2.06 | −0.96 −1.25 1.33 | 0.06 |
| F40 | 3.35 | −0.22 −3.34 −0.05 | 0.10 |
| F7 | 3.35 | −0.12 3.35 −0.04 | 0.13 |
| In81 | 3.49 | −2.45 0.04 2.48 | 0.12 |
| Sm88 | 3.71 | 2.44 0.00 −2.78 | 0.15 |
| F23 | 3.88 | −3.76 0.09 0.94 | 0.08 |
| Sc72 | 3.94 | 1.33 −3.45 −1.36 | 0.11 |
| Sc76 | 3.94 | 1.43 3.42 −1.34 | 0.05 |

VASP's levels round the last filled one were these, in eV.

```
 k-point     1 :       0.2300    0.2280   -0.4580
  band No.  band energies     occupation
    341      -2.0448      2.00000
    342      -2.0200      2.00000
    343      -1.9989      2.00000
    344      -1.9601      2.00000
    345      -1.9509      2.00000
    346      -1.9389      2.00000
    347       4.5357      0.00000
    348       4.6706      0.00000
    349       4.9121      0.00000
    350       4.9496      0.00000
    351       4.9691      0.00000
    352       5.0741      0.00000
```

The mean potential at the atoms differs from the perfect cell's so that −0.038 eV is added to each, and the perfect cell's highest filled level, −1.898 eV, is taken away. The shares are from VASP's projections on the atoms.

| Band | Level (eV) | Filling | Atoms spanned | Largest shares |
|---|---|---|---|---|
| 346 | −0.08 | 1.00 | 3 | F2 57%, F66 7%, F38 4% |
| 347 | 6.40 | 0.00 | 5.1 | Sc74 41%, In81 14%, In84 4% |

VASP's potentials at the atoms were these, in eV.

```
       1 -81.6462       2 -81.2390       3 -82.3921       4 -82.3786       5 -82.4668
       6 -82.3583       7 -82.2577       8 -81.8046       9 -82.0041      10 -81.8297
      11 -82.1597      12 -81.7212      13 -81.3295      14 -82.3028      15 -82.2793
      16 -82.0552      17 -82.0865      18 -82.1841      19 -81.5889      20 -81.9959
      21 -82.2491      22 -82.2630      23 -81.9783      24 -82.3483      25 -83.1705
      26 -82.4779      27 -82.5480      28 -82.6163      29 -82.0753      30 -82.3235
      31 -81.8560      32 -82.6047      33 -82.7690      34 -81.8005      35 -82.2908
      36 -82.3748      37 -82.4296      38 -82.3861      39 -82.8444      40 -82.2194
      41 -81.8259      42 -82.1080      43 -81.9378      44 -82.0666      45 -81.7857
      46 -81.3651      47 -82.2954      48 -82.3126      49 -82.0400      50 -82.0806
      51 -82.1511      52 -81.5617      53 -81.9728      54 -82.2741      55 -82.2307
      56 -82.7927      57 -82.3591      58 -82.6233      59 -82.5186      60 -82.6336
      61 -82.5431      62 -81.9197      63 -82.2985      64 -81.9381      65 -83.1390
      66 -82.1346      67 -40.9010      68 -41.2778      69 -40.9107      70 -41.2185
      71 -41.2839      72 -53.8716      73 -53.6867      74 -54.1124      75 -53.9931
      76 -53.8342      77 -53.6537      78 -54.0056      79-104.4186      80-104.4361
      81-104.7794      82-104.3968      83-104.4345      84-104.7680      85 -40.0351
      86 -39.8453      87 -39.9223      88 -39.9164      89 -39.8592      90 -39.9367
```

The point-charge model gives +0.179 eV for the images. Beyond 4.31 Å the 65 far atoms' potentials differ from the model's by −0.025 V, with a scatter of 0.067 V. So E_corr = 0.179 − (+1)(−0.025) = +0.204 eV.

E_defect − E_perfect = −942.6700 − (−931.5438) = −11.126 eV.

With the second sampling of k the same atoms gave this.

```
   1 F= -.94264877E+03 E0= -.94264877E+03  d E =-.109834E-14
```

There the difference is −942.6488 − (−931.5224) = −11.126 eV. The error bar is √(0.000² + 0.067² + 0.012²), which is rounded to 0.07 eV.

Against the pure elements, with E_F = 0, E_f = −11.126 + (0.204) + (−4.028) − (−11.084) + (+1)(−3.012) = −6.88 ± 0.07 eV. It becomes −6.88 + (−11.56) − (−16.88) = −1.56 eV when F-rich and −6.88 + (−4.16) − (−5.78) = −5.26 eV when F-poor.

##### Charge 0

VASP printed this energy after each step of the relaxation, in eV, and then these last iterations.

```
   1 F= -.93745583E+03 E0= -.93745399E+03  d E =-.368000E-02  mag=     1.0000
   1 F= -.93800849E+03 E0= -.93800849E+03  d E =-.938008E+03  mag=     1.0000
   2 F= -.93810646E+03 E0= -.93810646E+03  d E =-.938106E+03  mag=     1.0000
   3 F= -.93818748E+03 E0= -.93818748E+03  d E =-.938187E+03  mag=     1.0000
   4 F= -.93821173E+03 E0= -.93821173E+03  d E =-.938212E+03  mag=     1.0000
   5 F= -.93821622E+03 E0= -.93821622E+03  d E =-.938216E+03  mag=     1.0000
   6 F= -.93823470E+03 E0= -.93823470E+03  d E =-.938235E+03  mag=     1.0000
   7 F= -.93801095E+03 E0= -.93801095E+03  d E =-.938011E+03  mag=     1.0000
   8 F= -.93829396E+03 E0= -.93829396E+03  d E =-.938294E+03  mag=     1.0000
   9 F= -.93819178E+03 E0= -.93819178E+03  d E =-.938192E+03  mag=     1.0000
  10 F= -.93834875E+03 E0= -.93834875E+03  d E =-.938349E+03  mag=     1.0000
  11 F= -.93831031E+03 E0= -.93831031E+03  d E =-.938310E+03  mag=     1.0000
  12 F= -.93842223E+03 E0= -.93842223E+03  d E =-.938422E+03  mag=     1.0000
  13 F= -.93839547E+03 E0= -.93839547E+03  d E =-.938395E+03  mag=     1.0000
  14 F= -.93847899E+03 E0= -.93847899E+03  d E =-.938479E+03  mag=     1.0000
  15 F= -.93852592E+03 E0= -.93852592E+03  d E =-.938526E+03  mag=     1.0000
  16 F= -.93855830E+03 E0= -.93855830E+03  d E =-.938558E+03  mag=     1.0000
  17 F= -.93813290E+03 E0= -.93813290E+03  d E =-.938133E+03  mag=     1.0000
  18 F= -.93858990E+03 E0= -.93858990E+03  d E =-.938590E+03  mag=     1.0000
  19 F= -.93857148E+03 E0= -.93857148E+03  d E =-.938571E+03  mag=     1.0000
  20 F= -.93860469E+03 E0= -.93860469E+03  d E =-.938605E+03  mag=     1.0000
  21 F= -.93833905E+03 E0= -.93833905E+03  d E =-.938339E+03  mag=     1.0000
  22 F= -.93861641E+03 E0= -.93861641E+03  d E =-.938616E+03  mag=     1.0000
  23 F= -.93859423E+03 E0= -.93859423E+03  d E =-.938594E+03  mag=     1.0000
  24 F= -.93861786E+03 E0= -.93861786E+03  d E =-.938618E+03  mag=     1.0000
  25 F= -.93862263E+03 E0= -.93862263E+03  d E =-.938623E+03  mag=     1.0000
  26 F= -.93862914E+03 E0= -.93862914E+03  d E =-.938629E+03  mag=     1.0000
  27 F= -.93863769E+03 E0= -.93863769E+03  d E =-.938638E+03  mag=     1.0000
  28 F= -.93862938E+03 E0= -.93862938E+03  d E =-.938629E+03  mag=     1.0000
  29 F= -.93862863E+03 E0= -.93862863E+03  d E =-.938629E+03  mag=     1.0000
  30 F= -.93861736E+03 E0= -.93861736E+03  d E =-.938617E+03  mag=     1.0000
  31 F= -.93862524E+03 E0= -.93862524E+03  d E =-.938625E+03  mag=     1.0000
  32 F= -.93857595E+03 E0= -.93857595E+03  d E =-.938576E+03  mag=     1.0000
  33 F= -.93864162E+03 E0= -.93864162E+03  d E =-.938642E+03  mag=     1.0000
  34 F= -.93862733E+03 E0= -.93862733E+03  d E =-.938627E+03  mag=     1.0000
   1 F= -.93862815E+03 E0= -.93862815E+03  d E =-.546947E-32  mag=     1.0000

       N       E                     dE             d eps       ncg     rms          rms(c)
DAV:   1    -0.938628151505E+03   -0.93863E+03   -0.14617E-05   816   0.126E-02    0.713E-03
DAV:   2    -0.938628151937E+03   -0.43222E-06   -0.55486E-06   768   0.113E-02    0.344E-03
DAV:   3    -0.938628152227E+03   -0.29018E-06   -0.25996E-06   768   0.489E-03
   1 F= -.93862815E+03 E0= -.93862815E+03  d E =-.546947E-32  mag=     1.0000

  free  energy   TOTEN  =      -938.62815223 eV
  energy  without entropy=     -938.62815223  energy(sigma->0) =     -938.62815223
```

It has 1 electron more than the nominal charges would give. It started from PET-OMat's structure, with the bonds round one or two ions bent to hold the extra charge, slightly shaken. In 36 steps F fell by 1.17 eV, E0 ended at −938.6282 eV, and the largest force ended at 0.217 eV/Å. The cell's moment is 1.00 μB. The relaxation and the second sampling of k took 78 min of wall time on 16 CPU cores.

Its atoms are F 1 to 66, Mg 67 to 71, Sc 72 to 78, In 79 to 84 and Sm 85 to 90. These are the relaxed atoms nearest to the defect, and any others that moved far or hold much spin, with the moments that VASP found in their spheres.

| Atom | From the defect (Å) | Offset x, y, z (Å) | Moved (Å) | Moment (μB) |
|---|---|---|---|---|
| Sc74 (the defect's) | 0.00 | 0.00 0.00 0.00 | 0.09 | 0.01 |
| F35 | 1.97 | −1.58 −0.14 −1.17 | 0.08 | 0.00 |
| F25 | 2.00 | −0.68 1.53 1.08 | 0.38 | 0.04 |
| F65 | 2.00 | −0.51 −1.51 1.21 | 0.54 | 0.03 |
| F56 | 2.01 | 1.84 0.10 0.81 | 0.23 | 0.00 |
| F33 | 2.05 | 0.88 −1.30 −1.32 | 0.08 | 0.00 |
| F39 | 2.10 | 0.85 1.33 −1.38 | 0.03 | 0.00 |
| In81 | 3.44 | −2.51 0.08 2.35 | 0.16 | 0.46 |
| F40 | 3.56 | −0.26 −3.54 −0.22 | 0.23 | 0.00 |
| F7 | 3.60 | −0.17 3.59 −0.23 | 0.17 | 0.00 |
| Sm88 | 3.69 | 2.40 −0.01 −2.81 | 0.09 | 0.00 |
| F62 | 3.80 | 1.32 0.08 3.56 | 0.32 | 0.00 |
| In84 | 3.96 | 3.11 0.05 2.45 | 0.11 | 0.00 |
| Sc72 | 3.97 | 1.32 −3.46 −1.44 | 0.12 | 0.00 |
| F23 | 4.08 | −3.95 0.62 0.83 | 0.52 | 0.07 |
| F24 | 4.44 | −1.36 0.07 4.23 | 0.37 | 0.04 |
| F6 | 5.12 | −4.68 1.29 −1.65 | 0.31 | 0.00 |
| F29 | 5.54 | −4.16 0.09 3.66 | 0.31 | 0.02 |
| F57 | 5.91 | 4.16 −0.03 4.20 | 0.30 | 0.00 |

VASP's levels round the last filled one were these, in eV.

```
 spin component 1
 k-point     1 :       0.2300    0.2280   -0.4580
  band No.  band energies     occupation
    342      -2.0457      1.00000
    343      -2.0310      1.00000
    344      -1.9885      1.00000
    345      -1.8668      1.00000
    346      -1.6403      1.00000
    347       2.9558      1.00000
    348       4.5225      0.00000
    349       5.0260      0.00000
    350       5.0445      0.00000
    351       5.1004      0.00000
    352       5.1604      0.00000
    353       5.1891      0.00000
 spin component 2
 k-point     1 :       0.2300    0.2280   -0.4580
  band No.  band energies     occupation
    341      -2.0525      1.00000
    342      -2.0378      1.00000
    343      -2.0119      1.00000
    344      -1.9749      1.00000
    345      -1.7774      1.00000
    346      -1.5706      1.00000
    347       4.1175      0.00000
    348       4.5404      0.00000
    349       5.0309      0.00000
    350       5.0539      0.00000
    351       5.1027      0.00000
    352       5.1707      0.00000
```

The mean potential at the atoms differs from the perfect cell's so that −0.068 eV is added to each, and the perfect cell's highest filled level, −1.898 eV, is taken away. The shares are from VASP's projections on the atoms.

| Spin | Band | Level (eV) | Filling | Atoms spanned | Largest shares |
|---|---|---|---|---|---|
| up | 346 | 0.19 | 1.00 | 1.5 | F23 81%, F58 4%, F29 3% |
| up | 347 | 4.79 | 1.00 | 2.8 | In81 58%, F23 9%, F61 5% |
| up | 348 | 6.35 | 0.00 | 10.9 | In79 16%, In82 15%, In83 15% |
| down | 346 | 0.26 | 1.00 | 1.5 | F23 83%, F58 4%, F66 3% |
| down | 347 | 5.95 | 0.00 | 3.3 | In81 54%, F23 7%, F24 4% |

E_defect − E_perfect = −938.6282 − (−931.5438) = −7.084 eV.

With the second sampling of k the same atoms gave this.

```
   1 F= -.93860574E+03 E0= -.93860574E+03  d E =-.653032E-35  mag=     1.0000
```

There the difference is −938.6057 − (−931.5224) = −7.083 eV. The error bar is √(0.001² + 0.019²), which is rounded to 0.02 eV.

Against the pure elements, with E_F = 0, E_f = −7.084 + (−4.028) − (−11.084) = −0.03 ± 0.02 eV. It becomes −0.03 + (−11.56) − (−16.88) = 5.29 eV when F-rich and −0.03 + (−4.16) − (−5.78) = 1.59 eV when F-poor.

##### Charge −1

VASP printed this energy after each step of the relaxation, in eV, and then these last iterations.

```
   1 F= -.93241099E+03 E0= -.93240699E+03  d E =-.799996E-02
   1 F= -.93325954E+03 E0= -.93325954E+03  d E =-.933260E+03
   2 F= -.93361706E+03 E0= -.93361706E+03  d E =-.933617E+03
   3 F= -.93371417E+03 E0= -.93371417E+03  d E =-.933714E+03
   4 F= -.93379707E+03 E0= -.93379707E+03  d E =-.933797E+03
   5 F= -.93386706E+03 E0= -.93386706E+03  d E =-.933867E+03
   6 F= -.93393319E+03 E0= -.93393319E+03  d E =-.933933E+03
   7 F= -.93404345E+03 E0= -.93404345E+03  d E =-.934043E+03
   8 F= -.93429628E+03 E0= -.93429628E+03  d E =-.934296E+03
   9 F= -.93427310E+03 E0= -.93427310E+03  d E =-.934273E+03
  10 F= -.93456410E+03 E0= -.93456410E+03  d E =-.934564E+03
  11 F= -.93457066E+03 E0= -.93457066E+03  d E =-.934571E+03
  12 F= -.93483247E+03 E0= -.93483247E+03  d E =-.934832E+03
  13 F= -.93496419E+03 E0= -.93496419E+03  d E =-.934964E+03
  14 F= -.93515239E+03 E0= -.93515239E+03  d E =-.935152E+03
  15 F= -.93528800E+03 E0= -.93528800E+03  d E =-.935288E+03
  16 F= -.93548042E+03 E0= -.93548042E+03  d E =-.935480E+03
  17 F= -.93564052E+03 E0= -.93564052E+03  d E =-.935641E+03
  18 F= -.93567757E+03 E0= -.93567757E+03  d E =-.935678E+03
  19 F= -.93586979E+03 E0= -.93586979E+03  d E =-.935870E+03
  20 F= -.93590838E+03 E0= -.93590838E+03  d E =-.935908E+03
  21 F= -.93594892E+03 E0= -.93594892E+03  d E =-.935949E+03
  22 F= -.93596712E+03 E0= -.93596712E+03  d E =-.935967E+03
  23 F= -.93597942E+03 E0= -.93597942E+03  d E =-.935979E+03
  24 F= -.93598795E+03 E0= -.93598795E+03  d E =-.935988E+03
  25 F= -.93599656E+03 E0= -.93599656E+03  d E =-.935997E+03
  26 F= -.93601556E+03 E0= -.93601556E+03  d E =-.936016E+03
  27 F= -.93604740E+03 E0= -.93604740E+03  d E =-.936047E+03
  28 F= -.93607817E+03 E0= -.93607817E+03  d E =-.936078E+03
  29 F= -.93614916E+03 E0= -.93614916E+03  d E =-.936149E+03
  30 F= -.93620900E+03 E0= -.93620900E+03  d E =-.936209E+03
  31 F= -.93621746E+03 E0= -.93621746E+03  d E =-.936217E+03
  32 F= -.93630564E+03 E0= -.93630564E+03  d E =-.936306E+03
  33 F= -.93632629E+03 E0= -.93632629E+03  d E =-.936326E+03
  34 F= -.93636218E+03 E0= -.93636218E+03  d E =-.936362E+03
  35 F= -.93638942E+03 E0= -.93638942E+03  d E =-.936389E+03
  36 F= -.93642118E+03 E0= -.93642118E+03  d E =-.936421E+03
  37 F= -.93646583E+03 E0= -.93646583E+03  d E =-.936466E+03
  38 F= -.93646777E+03 E0= -.93646777E+03  d E =-.936468E+03
  39 F= -.93650967E+03 E0= -.93650967E+03  d E =-.936510E+03
  40 F= -.93651007E+03 E0= -.93651007E+03  d E =-.936510E+03
  41 F= -.93654539E+03 E0= -.93654539E+03  d E =-.936545E+03
  42 F= -.93654838E+03 E0= -.93654838E+03  d E =-.936548E+03
  43 F= -.93655556E+03 E0= -.93655556E+03  d E =-.936556E+03
  44 F= -.93655681E+03 E0= -.93655681E+03  d E =-.936557E+03
   1 F= -.93655832E+03 E0= -.93655832E+03  d E =-.508101E-16

       N       E                     dE             d eps       ncg     rms          rms(c)
...
DAV:   5    -0.936559519857E+03   -0.14643E-02   -0.27452E-02  1000   0.432E-01    0.289E-01
DAV:   6    -0.936558717605E+03    0.80225E-03   -0.47562E-03   936   0.196E-01    0.157E-01
DAV:   7    -0.936558568152E+03    0.14945E-03   -0.35792E-03   912   0.207E-01    0.106E-01
DAV:   8    -0.936558201370E+03    0.36678E-03   -0.63963E-04   512   0.190E-01    0.700E-02
DAV:   9    -0.936558369955E+03   -0.16858E-03   -0.41455E-03   896   0.199E-01    0.100E-01
DAV:  10    -0.936558324678E+03    0.45277E-04   -0.37696E-04   464   0.699E-02
   1 F= -.93655832E+03 E0= -.93655832E+03  d E =-.508101E-16

  free  energy   TOTEN  =      -936.55832468 eV
  energy  without entropy=     -936.55832468  energy(sigma->0) =     -936.55832468
```

It has 2 electrons more than the nominal charges would give. It started from the perfect crystal's positions, slightly shaken. In 46 steps F fell by 4.15 eV, E0 ended at −936.5583 eV, and the largest force ended at 0.020 eV/Å. Its electrons are even in number, and this run had no unpaired spins. The relaxation and the second sampling of k took 60 min of wall time on 16 CPU cores.

Its atoms are F 1 to 66, Mg 67 to 71, Sc 72 to 78, In 79 to 84 and Sm 85 to 90. These are the relaxed atoms nearest to the defect, and any others that moved far.

| Atom | From the defect (Å) | Offset x, y, z (Å) | Moved (Å) |
|---|---|---|---|
| Sc74 (the defect's) | 0.00 | 0.00 0.00 0.00 | 0.10 |
| F35 | 1.98 | −1.52 −0.08 −1.26 | 0.14 |
| F65 | 1.99 | −0.75 −1.37 1.23 | 0.18 |
| F25 | 1.99 | −0.79 1.42 1.16 | 0.16 |
| F33 | 2.03 | 1.07 −1.29 −1.15 | 0.08 |
| F56 | 2.06 | 1.76 0.11 1.06 | 0.08 |
| F39 | 2.08 | 1.00 1.30 −1.28 | 0.05 |
| F40 | 3.41 | −0.17 −3.41 −0.10 | 0.07 |
| F7 | 3.46 | −0.05 3.46 −0.06 | 0.09 |
| In81 | 3.64 | −2.88 0.04 2.23 | 0.65 |
| Sm88 | 3.75 | 2.62 −0.01 −2.68 | 0.17 |
| Sc76 | 3.93 | 1.50 3.39 −1.30 | 0.05 |
| Sc72 | 3.95 | 1.46 −3.44 −1.28 | 0.12 |
| Sc78 | 3.95 | −1.26 −3.37 1.64 | 0.09 |
| Sm85 | 4.37 | −3.27 −0.03 −2.89 | 0.35 |
| F23 | 4.55 | −4.26 1.28 −0.96 | 2.33 |
| F29 | 5.55 | −3.51 0.03 4.30 | 0.54 |
| F34 | 6.34 | −4.14 −1.06 −4.69 | 0.78 |
| F6 | 6.40 | −5.24 0.91 −3.56 | 2.41 |
| F41 | 6.90 | 2.27 3.43 −5.54 | 0.36 |
| F36 | 7.30 | −0.33 −4.53 −5.72 | 0.37 |
| F45 | 7.82 | −3.56 0.06 6.96 | 0.33 |

VASP's levels round the last filled one were these, in eV.

```
 k-point     1 :       0.2300    0.2280   -0.4580
  band No.  band energies     occupation
    342      -1.7475      2.00000
    343      -1.7083      2.00000
    344      -1.5315      2.00000
    345      -1.4292      2.00000
    346      -1.3706      2.00000
    347       1.3039      2.00000
    348       4.5785      0.00000
    349       4.9503      0.00000
    350       5.0171      0.00000
    351       5.0580      0.00000
    352       5.0781      0.00000
    353       5.1018      0.00000
```

The mean potential at the atoms differs from the perfect cell's so that −0.075 eV is added to each, and the perfect cell's highest filled level, −1.898 eV, is taken away. The shares are from VASP's projections on the atoms.

| Band | Level (eV) | Filling | Atoms spanned | Largest shares |
|---|---|---|---|---|
| 343 | 0.12 | 1.00 | 6.1 | F46 32%, F6 16%, F12 14% |
| 344 | 0.29 | 1.00 | 1.4 | F24 83%, F27 4%, F61 3% |
| 345 | 0.39 | 1.00 | 3.4 | F34 42%, F6 32%, F41 12% |
| 346 | 0.45 | 1.00 | 1.7 | F24 75%, F29 10%, F62 7% |
| 347 | 3.13 | 1.00 | 2.2 | In81 67%, F29 7%, F61 5% |
| 348 | 6.40 | 0.00 | 10.9 | In80 18%, In83 14%, In82 13% |

VASP's potentials at the atoms were these, in eV.

```
       1 -81.6311       2 -81.4684       3 -82.5229       4 -82.3755       5 -82.6765
       6 -81.0953       7 -82.2454       8 -82.0938       9 -82.1684      10 -81.9491
      11 -82.4909      12 -81.1215      13 -81.3600      14 -82.4135      15 -82.4304
      16 -82.2610      17 -82.2618      18 -82.0525      19 -81.7173      20 -82.1386
      21 -82.3331      22 -82.3476      23 -82.3163      24 -80.7846      25 -82.5230
      26 -82.4340      27 -82.0037      28 -82.6080      29 -81.5521      30 -82.4487
      31 -81.9371      32 -82.7048      33 -82.6867      34 -81.2872      35 -81.9513
      36 -82.7107      37 -82.3010      38 -82.5073      39 -82.8853      40 -82.1806
      41 -81.7650      42 -82.1905      43 -81.6679      44 -81.8362      45 -81.7341
      46 -81.0200      47 -82.4199      48 -82.4439      49 -82.1162      50 -82.0576
      51 -82.2865      52 -81.7627      53 -82.3497      54 -82.3811      55 -82.3651
      56 -82.4427      57 -82.3556      58 -82.7092      59 -82.6269      60 -82.5867
      61 -81.9848      62 -81.9302      63 -82.4001      64 -81.8829      65 -82.5312
      66 -82.3747      67 -41.0213      68 -41.3580      69 -41.1767      70 -41.6503
      71 -41.3202      72 -53.8726      73 -53.4613      74 -53.8515      75 -53.8388
      76 -53.9120      77 -53.5439      78 -53.8695      79-104.5878      80-104.6408
      81-103.2993      82-104.5369      83-104.6297      84-104.7720      85 -39.9577
      86 -39.9409      87 -40.1144      88 -40.0392      89 -39.9001      90 -40.0680
```

The point-charge model gives +0.179 eV for the images. Beyond 4.31 Å the 70 far atoms' potentials differ from the model's by −0.190 V, with a scatter of 0.305 V. So E_corr = 0.179 − (−1)(−0.190) = −0.011 eV.

E_defect − E_perfect = −936.5583 − (−931.5438) = −5.014 eV.

With the second sampling of k the same atoms gave this.

```
   1 F= -.93653758E+03 E0= -.93653758E+03  d E =-.138117E-19
```

There the difference is −936.5376 − (−931.5224) = −5.015 eV. The error bar is √(0.001² + 0.305² + 0.001²), which is rounded to 0.31 eV.

Against the pure elements, with E_F = 0, E_f = −5.014 + (−0.011) + (−4.028) − (−11.084) + (−1)(−3.012) = 5.04 ± 0.31 eV. It becomes 5.04 + (−11.56) − (−16.88) = 10.36 eV when F-rich and 5.04 + (−4.16) − (−5.78) = 6.66 eV when F-poor.

##### Its transition levels

Its lowest states cross where E_F = (5.04 − (−6.88))/2 = 5.96 eV, from +1 to −1.

#### The Sc-on-In antisite, on site In3

##### Charge 0

VASP printed this energy after each step of the relaxation, in eV, and then these last iterations.

```
   1 F= -.92617528E+03 E0= -.92617528E+03  d E =-.100338E-16
   1 F= -.92625381E+03 E0= -.92625381E+03  d E =-.926254E+03
   2 F= -.92626550E+03 E0= -.92626550E+03  d E =-.926265E+03
   3 F= -.92626975E+03 E0= -.92626975E+03  d E =-.926270E+03
   4 F= -.92627107E+03 E0= -.92627107E+03  d E =-.926271E+03
   5 F= -.92627146E+03 E0= -.92627146E+03  d E =-.926271E+03
   6 F= -.92627167E+03 E0= -.92627167E+03  d E =-.926272E+03
   1 F= -.92627200E+03 E0= -.92627200E+03  d E =-.403403E-12

       N       E                     dE             d eps       ncg     rms          rms(c)
...
DAV:   3    -0.926276536339E+03    0.60865E-02   -0.48878E-03   992   0.496E-01    0.303E-01
DAV:   4    -0.926271868758E+03    0.46676E-02   -0.21573E-02  1120   0.902E-01    0.118E-01
DAV:   5    -0.926272828019E+03   -0.95926E-03   -0.12958E-02   976   0.284E-01    0.192E-01
DAV:   6    -0.926272647443E+03    0.18058E-03   -0.31299E-04   424   0.740E-02    0.171E-01
DAV:   7    -0.926272129893E+03    0.51755E-03   -0.70852E-03   944   0.231E-01    0.100E-01
DAV:   8    -0.926271998516E+03    0.13138E-03   -0.22098E-04   440   0.109E-01
   1 F= -.92627200E+03 E0= -.92627200E+03  d E =-.403403E-12

  free  energy   TOTEN  =      -926.27199852 eV
  energy  without entropy=     -926.27199852  energy(sigma->0) =     -926.27199852
```

At this charge every ion could keep its nominal one. It started from PET-OMat's structure, slightly shaken. In 8 steps F fell by 0.10 eV, E0 ended at −926.2720 eV, and the largest force ended at 0.025 eV/Å. Its electrons are even in number, and this run had no unpaired spins. The relaxation and the second sampling of k took 16 min of wall time on 16 CPU cores.

Its atoms are F 1 to 66, Mg 67 to 72, Sc 73 to 79, In 80 to 84 and Sm 85 to 90. These are the relaxed atoms nearest to the defect, and any others that moved far.

| Atom | From the defect (Å) | Offset x, y, z (Å) | Moved (Å) |
|---|---|---|---|
| Sc75 (the defect's) | 0.00 | 0.00 0.00 0.00 | 0.03 |
| F23 | 1.97 | −1.44 0.04 −1.34 | 0.10 |
| F24 | 2.02 | 1.28 0.00 1.56 | 0.05 |
| F29 | 2.02 | −1.44 0.02 1.42 | 0.07 |
| F61 | 2.16 | −0.33 −2.10 0.36 | 0.03 |
| F27 | 2.16 | −0.23 2.11 0.39 | 0.05 |
| F65 | 2.17 | 1.35 −1.26 −1.14 | 0.05 |
| F25 | 2.18 | 1.34 1.23 −1.20 | 0.06 |
| Mg68 | 3.37 | 2.34 −0.03 −2.43 | 0.03 |
| Sc79 | 3.60 | 0.96 −3.37 −0.84 | 0.01 |
| Sc76 | 3.61 | 1.06 3.34 −0.84 | 0.04 |
| F35 | 3.68 | 0.83 −0.15 −3.58 | 0.01 |
| Mg71 | 3.90 | −3.07 −0.03 −2.41 | 0.05 |
| Mg69 | 3.92 | −1.26 3.38 1.53 | 0.01 |

VASP's levels round the last filled one were these, in eV.

```
 k-point     1 :       0.2300    0.2280   -0.4580
  band No.  band energies     occupation
    336      -2.2086      2.00000
    337      -2.1949      2.00000
    338      -2.1502      2.00000
    339      -2.1251      2.00000
    340      -2.0709      2.00000
    341      -2.0114      2.00000
    342       4.3335      0.00000
    343       4.8489      0.00000
    344       4.9516      0.00000
    345       4.9688      0.00000
    346       4.9997      0.00000
    347       5.0226      0.00000
```

The mean potential at the atoms differs from the perfect cell's so that +0.089 eV is added to each, and the perfect cell's highest filled level, −1.898 eV, is taken away. The shares are from VASP's projections on the atoms.

| Band | Level (eV) | Filling | Atoms spanned | Largest shares |
|---|---|---|---|---|
| 341 | −0.02 | 1.00 | 3.5 | F2 50%, F35 16%, F66 7% |
| 342 | 6.32 | 0.00 | 10.5 | In81 16%, In83 16%, In80 14% |

E_defect − E_perfect = −926.2720 − (−931.5438) = 5.272 eV.

With the second sampling of k the same atoms gave this.

```
   1 F= -.92624981E+03 E0= -.92624981E+03  d E =-.590828E-15
```

There the difference is −926.2498 − (−931.5224) = 5.273 eV. The error bar is √(0.001² + 0.000²), which is rounded to 0.01 eV.

Against the pure elements, with E_F = 0, E_f = 5.272 − (−11.084) + (−22.216) = −5.86 ± 0.01 eV. It becomes −5.86 − (−16.88) + (−11.05) = −0.03 eV when F-rich and −5.86 − (−5.78) + (0.04) = −0.03 eV when F-poor.

##### Its transition levels

Only charge 0 counts as a state of its own, so no level is found.

#### The In vacancy, on site In2

##### Charge +1

VASP printed this energy after each step of the relaxation, in eV, and then these last iterations.

```
   1 F= -.89022760E+03 E0= -.89022404E+03  d E =-.713624E-02  mag=     4.0000
   1 F= -.89171745E+03 E0= -.89171428E+03  d E =-.891717E+03  mag=     4.0000
   2 F= -.89096678E+03 E0= -.89096546E+03  d E =-.890967E+03  mag=     4.0000
   3 F= -.89212554E+03 E0= -.89212374E+03  d E =-.892126E+03  mag=     4.0000
   4 F= -.89209020E+03 E0= -.89208791E+03  d E =-.892090E+03  mag=     4.0000
   5 F= -.89215877E+03 E0= -.89215538E+03  d E =-.892159E+03  mag=     4.0000
   6 F= -.89180445E+03 E0= -.89180143E+03  d E =-.891804E+03  mag=     4.0000
   7 F= -.89230646E+03 E0= -.89230508E+03  d E =-.892306E+03  mag=     4.0000
   8 F= -.89201931E+03 E0= -.89201888E+03  d E =-.892019E+03  mag=     3.9986
   9 F= -.89236955E+03 E0= -.89236762E+03  d E =-.892370E+03  mag=     4.0000
  10 F= -.89221879E+03 E0= -.89221693E+03  d E =-.892219E+03  mag=     4.0000
  11 F= -.89244507E+03 E0= -.89244291E+03  d E =-.892445E+03  mag=     4.0000
  12 F= -.89251835E+03 E0= -.89251593E+03  d E =-.892518E+03  mag=     4.0000
  13 F= -.89256927E+03 E0= -.89256703E+03  d E =-.892569E+03  mag=     4.0000
  14 F= -.89260394E+03 E0= -.89260164E+03  d E =-.892604E+03  mag=     4.0000
  15 F= -.89192334E+03 E0= -.89192256E+03  d E =-.891923E+03  mag=     3.9997
  16 F= -.89266653E+03 E0= -.89266498E+03  d E =-.892667E+03  mag=     4.0000
  17 F= -.89257109E+03 E0= -.89257105E+03  d E =-.892571E+03  mag=     3.9993
  18 F= -.89275217E+03 E0= -.89275195E+03  d E =-.892752E+03  mag=     3.9957
  19 F= -.89284584E+03 E0= -.89284584E+03  d E =-.892846E+03  mag=     4.0000
  20 F= -.89290730E+03 E0= -.89290729E+03  d E =-.892907E+03  mag=     4.0000
  21 F= -.89295426E+03 E0= -.89295408E+03  d E =-.892954E+03  mag=     3.9968
  22 F= -.89300296E+03 E0= -.89300296E+03  d E =-.893003E+03  mag=     4.0000
  23 F= -.89301889E+03 E0= -.89301889E+03  d E =-.893019E+03  mag=     4.0000
  24 F= -.89304438E+03 E0= -.89304438E+03  d E =-.893044E+03  mag=     4.0000
  25 F= -.89307320E+03 E0= -.89307320E+03  d E =-.893073E+03  mag=     4.0000
  26 F= -.89307881E+03 E0= -.89307881E+03  d E =-.893079E+03  mag=     4.0000
  27 F= -.89310803E+03 E0= -.89310803E+03  d E =-.893108E+03  mag=     4.0000
  28 F= -.89312059E+03 E0= -.89312059E+03  d E =-.893121E+03  mag=     4.0000
  29 F= -.89312563E+03 E0= -.89312563E+03  d E =-.893126E+03  mag=     4.0000
  30 F= -.89311566E+03 E0= -.89311566E+03  d E =-.893116E+03  mag=     4.0000
  31 F= -.89313194E+03 E0= -.89313194E+03  d E =-.893132E+03  mag=     4.0000
  32 F= -.89303374E+03 E0= -.89303374E+03  d E =-.893034E+03  mag=     4.0000
  33 F= -.89313671E+03 E0= -.89313671E+03  d E =-.893137E+03  mag=     4.0000
  34 F= -.89313485E+03 E0= -.89313485E+03  d E =-.893135E+03  mag=     4.0000
  35 F= -.89313844E+03 E0= -.89313844E+03  d E =-.893138E+03  mag=     4.0000
  36 F= -.89274789E+03 E0= -.89274789E+03  d E =-.892748E+03  mag=     4.0000
  37 F= -.89313079E+03 E0= -.89313079E+03  d E =-.893131E+03  mag=     4.0000
  38 F= -.89312846E+03 E0= -.89312846E+03  d E =-.893128E+03  mag=     4.0000
  39 F= -.89314382E+03 E0= -.89314382E+03  d E =-.893144E+03  mag=     4.0000
  40 F= -.89309425E+03 E0= -.89309425E+03  d E =-.893094E+03  mag=     4.0000
  41 F= -.89315407E+03 E0= -.89315407E+03  d E =-.893154E+03  mag=     4.0000
  42 F= -.89308828E+03 E0= -.89308828E+03  d E =-.893088E+03  mag=     4.0000
  43 F= -.89315214E+03 E0= -.89315214E+03  d E =-.893152E+03  mag=     4.0000
  44 F= -.89314035E+03 E0= -.89314035E+03  d E =-.893140E+03  mag=     4.0000
  45 F= -.89315121E+03 E0= -.89315121E+03  d E =-.893151E+03  mag=     4.0000
  46 F= -.89313695E+03 E0= -.89313695E+03  d E =-.893137E+03  mag=     4.0000
  47 F= -.89315723E+03 E0= -.89315723E+03  d E =-.893157E+03  mag=     4.0000
  48 F= -.89315772E+03 E0= -.89315772E+03  d E =-.893158E+03  mag=     4.0000
   1 F= -.89315896E+03 E0= -.89315896E+03  d E =-.425756E-42  mag=     4.0000

       N       E                     dE             d eps       ncg     rms          rms(c)
DAV:   1    -0.893158961387E+03   -0.89316E+03   -0.40367E-05   704   0.209E-02    0.119E-02
DAV:   2    -0.893158961563E+03   -0.17617E-06   -0.89705E-06   704   0.134E-02    0.103E-02
DAV:   3    -0.893158961958E+03   -0.39529E-06   -0.35902E-06   704   0.643E-03
   1 F= -.89315896E+03 E0= -.89315896E+03  d E =-.425756E-42  mag=     4.0000

  free  energy   TOTEN  =      -893.15896196 eV
  energy  without entropy=     -893.15896196  energy(sigma->0) =     -893.15896196
```

It has 4 holes more than the nominal charges would give. It started from the perfect crystal's positions, with the bonds round one or two ions bent to hold the extra charge, slightly shaken. In 50 steps F fell by 2.93 eV, E0 ended at −893.1590 eV, and the largest force ended at 0.109 eV/Å. The cell's moment is 4.00 μB. The relaxation took 219 min of wall time on 16 CPU cores.

Its atoms are F 1 to 66, Mg 67 to 72, Sc 73 to 78, In 79 to 83 and Sm 84 to 89. These are the relaxed atoms nearest to the defect, and any others that moved far or hold much spin, with the moments that VASP found in their spheres.

| Atom | From the defect (Å) | Offset x, y, z (Å) | Moved (Å) | Moment (μB) |
|---|---|---|---|---|
| F19 | 1.80 | −1.46 −0.38 −0.98 | 0.53 | 0.71 |
| F16 | 1.88 | −0.40 0.72 1.69 | 0.97 | 0.80 |
| F20 | 1.94 | 1.32 −0.13 1.42 | 0.48 | 0.56 |
| F22 | 2.19 | −0.66 2.06 0.29 | 0.31 | 0.46 |
| F15 | 2.26 | 1.30 1.29 −1.32 | 0.09 | 0.02 |
| F21 | 2.36 | −0.77 −2.23 −0.07 | 0.38 | 0.18 |
| F14 | 2.64 | 1.47 −1.60 −1.49 | 0.44 | 0.50 |
| Mg72 | 3.32 | 2.26 0.05 −2.43 | 0.06 | 0.00 |
| Sc77 | 3.48 | 0.94 3.21 −0.98 | 0.16 | 0.00 |
| Sc74 | 3.66 | 0.66 −3.50 −0.85 | 0.22 | −0.01 |
| F31 | 3.67 | 0.71 −0.07 −3.60 | 0.04 | 0.00 |
| F53 | 3.95 | −3.77 0.09 1.19 | 0.05 | 0.00 |
| Mg67 | 3.95 | −1.62 −3.32 1.40 | 0.06 | 0.00 |
| In79 | 3.98 | −2.68 0.11 2.94 | 0.11 | 0.00 |
| F24 | 4.38 | −0.42 −3.55 −2.54 | 0.31 | 0.00 |
| F8 | 4.55 | −1.25 0.32 4.36 | 0.34 | 0.01 |
| F62 | 4.56 | 2.20 −3.26 −2.30 | 0.34 | 0.40 |

These pairs are much closer than any of their kind in the perfect crystal: F–F at 1.94 Å and F–F at 1.96 Å.

VASP's levels round the last filled one were these, in eV.

```
 spin component 1
 k-point     1 :       0.2300    0.2280   -0.4580
  band No.  band energies     occupation
    332      -2.2808      1.00000
    333      -2.2467      1.00000
    334      -2.2009      1.00000
    335      -2.1528      1.00000
    336      -2.0796      1.00000
    337      -2.0044      1.00000
    338       3.8993      0.00000
    339       4.5916      0.00000
    340       4.6891      0.00000
    341       4.8750      0.00000
    342       4.9231      0.00000
    343       4.9320      0.00000
 spin component 2
 k-point     1 :       0.2300    0.2280   -0.4580
  band No.  band energies     occupation
    328      -2.2586      1.00000
    329      -2.2192      1.00000
    330      -2.2002      1.00000
    331      -2.1523      1.00000
    332      -2.0795      1.00000
    333      -2.0043      1.00000
    334      -1.3191      0.00000
    335      -0.9844      0.00000
    336      -0.7295      0.00000
    337      -0.2257      0.00000
    338       3.9596      0.00000
    339       4.6277      0.00000
```

The mean potential at the atoms differs from the perfect cell's so that +0.347 eV is added to each, and the perfect cell's highest filled level, −1.898 eV, is taken away. The shares are from VASP's projections on the atoms.

| Spin | Band | Level (eV) | Filling | Atoms spanned | Largest shares |
|---|---|---|---|---|---|
| up | 336 | 0.17 | 1.00 | 3.3 | F2 46%, F35 29%, F66 5% |
| up | 337 | 0.24 | 1.00 | 3.7 | F35 44%, F2 27%, F5 5% |
| up | 338 | 6.14 | 0.00 | 6.1 | In79 33%, In82 21%, In81 8% |
| down | 332 | 0.17 | 1.00 | 3.3 | F2 46%, F35 29%, F66 5% |
| down | 333 | 0.24 | 1.00 | 3.7 | F35 44%, F2 27%, F5 5% |
| down | 334 | 0.93 | 0.00 | 2.3 | F14 52%, F62 41% |
| down | 335 | 1.26 | 0.00 | 3.5 | F16 37%, F22 30%, F20 24% |
| down | 336 | 1.52 | 0.00 | 1.6 | F19 77%, F21 19% |
| down | 337 | 2.02 | 0.00 | 2.9 | F16 46%, F20 33%, F22 18% |
| down | 338 | 6.21 | 0.00 | 6.3 | In79 32%, In82 21%, In81 7% |

VASP's potentials at the atoms were these, in eV.

```
       1 -81.8068       2 -81.3838       3 -82.7770       4 -82.9015       5 -82.5869
       6 -82.4049       7 -82.3857       8 -82.5585       9 -82.3631      10 -82.1402
      11 -82.3466      12 -82.1676      13 -81.7441      14 -84.2149      15 -81.8183
      16 -84.2729      17 -82.7834      18 -82.8070      19 -83.5800      20 -83.5847
      21 -82.6465      22 -83.5044      23 -81.9986      24 -82.6140      25 -82.6796
      26 -82.7076      27 -82.9106      28 -82.8134      29 -82.2713      30 -82.5479
      31 -82.0854      32 -82.8610      33 -82.2616      34 -81.8889      35 -81.3578
      36 -82.8615      37 -82.8533      38 -82.5888      39 -82.3923      40 -82.3997
      41 -82.2731      42 -82.4121      43 -82.1203      44 -82.3371      45 -82.1261
      46 -81.7725      47 -82.7855      48 -83.0226      49 -82.8169      50 -82.6041
      51 -82.7574      52 -82.0685      53 -82.8714      54 -82.7403      55 -83.0243
      56 -82.2297      57 -82.7236      58 -82.7691      59 -82.6896      60 -82.6876
      61 -82.7029      62 -84.1225      63 -82.5393      64 -82.1663      65 -82.6444
      66 -82.2667      67 -41.4516      68 -41.2686      69 -42.1277      70 -41.4684
      71 -41.3184      72 -41.4700      73 -54.0132      74 -54.2707      75 -54.1649
      76 -53.9406      77 -53.9396      78 -54.0832      79-105.3549      80-104.8019
      81-105.1192      82-105.1138      83-105.1246      84 -40.0772      85 -40.3220
      86 -40.2990      87 -40.1409      88 -40.3985      89 -40.2834
```

F62, 4.6 Å away, lies 1.6 V from the far atoms' median, and its moment has gone from 0.00 to 0.40 μB, so it holds a carrier. So the alignment leaves out In83 and F62.

The point-charge model gives +0.179 eV for the images. Beyond 4.31 Å the 59 remaining far atoms' potentials differ from the model's by +0.338 V, with a scatter of 0.094 V. So E_corr = 0.179 − (+1)(0.338) = −0.159 eV.

E_defect − E_perfect = −893.1590 − (−931.5438) = 38.385 eV.

The error bar lacks the part for the sampling of k, which wasn't measured. The error bar is √(0.000² + 0.094² + 0.005²), which is rounded to 0.10 eV.

Against the pure elements, with E_F = 0, E_f = 38.385 + (−0.159) + (−22.216) + (+1)(−3.012) = 13.00 ± 0.10 eV. It becomes 13.00 + (−11.05) = 1.95 eV when F-rich and 13.00 + (0.04) = 13.04 eV when F-poor.

##### Charge 0

VASP printed this energy after each step of the relaxation, in eV, and then these last iterations.

```
   1 F= -.89447397E+03 E0= -.89446714E+03  d E =-.136707E-01  mag=     3.0000
   1 F= -.89478475E+03 E0= -.89478133E+03  d E =-.894785E+03  mag=     3.0000
   2 F= -.89397780E+03 E0= -.89397780E+03  d E =-.893978E+03  mag=     3.0000
   3 F= -.89490073E+03 E0= -.89489955E+03  d E =-.894901E+03  mag=     2.9725
   4 F= -.89473304E+03 E0= -.89473304E+03  d E =-.894733E+03  mag=     3.0000
   5 F= -.89495563E+03 E0= -.89495563E+03  d E =-.894956E+03  mag=     3.0000
   6 F= -.89498377E+03 E0= -.89498377E+03  d E =-.894984E+03  mag=     3.0000
   7 F= -.89502180E+03 E0= -.89502180E+03  d E =-.895022E+03  mag=     3.0000
   8 F= -.89504668E+03 E0= -.89504668E+03  d E =-.895047E+03  mag=     3.0000
   9 F= -.89448606E+03 E0= -.89448606E+03  d E =-.894486E+03  mag=     3.0000
  10 F= -.89507953E+03 E0= -.89507953E+03  d E =-.895080E+03  mag=     3.0000
  11 F= -.89480212E+03 E0= -.89480212E+03  d E =-.894802E+03  mag=     3.0000
  12 F= -.89509401E+03 E0= -.89509401E+03  d E =-.895094E+03  mag=     3.0000
  13 F= -.89496263E+03 E0= -.89496263E+03  d E =-.894963E+03  mag=     3.0000
  14 F= -.89511118E+03 E0= -.89511118E+03  d E =-.895111E+03  mag=     3.0000
  15 F= -.89509677E+03 E0= -.89509677E+03  d E =-.895097E+03  mag=     3.0000
  16 F= -.89511979E+03 E0= -.89511979E+03  d E =-.895120E+03  mag=     3.0000
  17 F= -.89512610E+03 E0= -.89512610E+03  d E =-.895126E+03  mag=     3.0000
  18 F= -.89511448E+03 E0= -.89511448E+03  d E =-.895114E+03  mag=     3.0000
  19 F= -.89513263E+03 E0= -.89513263E+03  d E =-.895133E+03  mag=     3.0000
  20 F= -.89513325E+03 E0= -.89513325E+03  d E =-.895133E+03  mag=     3.0000
  21 F= -.89469847E+03 E0= -.89469847E+03  d E =-.894698E+03  mag=     3.0000
  22 F= -.89511910E+03 E0= -.89511910E+03  d E =-.895119E+03  mag=     3.0000
  23 F= -.89510259E+03 E0= -.89510259E+03  d E =-.895103E+03  mag=     3.0000
  24 F= -.89512479E+03 E0= -.89512479E+03  d E =-.895125E+03  mag=     3.0000
  25 F= -.89508211E+03 E0= -.89508211E+03  d E =-.895082E+03  mag=     3.0000
  26 F= -.89513975E+03 E0= -.89513975E+03  d E =-.895140E+03  mag=     3.0000
  27 F= -.89512328E+03 E0= -.89512328E+03  d E =-.895123E+03  mag=     3.0000
  28 F= -.89514135E+03 E0= -.89514135E+03  d E =-.895141E+03  mag=     3.0000
  29 F= -.89512823E+03 E0= -.89512823E+03  d E =-.895128E+03  mag=     3.0000
  30 F= -.89514219E+03 E0= -.89514219E+03  d E =-.895142E+03  mag=     3.0000
  31 F= -.89501202E+03 E0= -.89501202E+03  d E =-.895012E+03  mag=     3.0000
  32 F= -.89514030E+03 E0= -.89514030E+03  d E =-.895140E+03  mag=     3.0000
  33 F= -.89511588E+03 E0= -.89511588E+03  d E =-.895116E+03  mag=     3.0000
   1 F= -.89514113E+03 E0= -.89514113E+03  d E =-.113738E-16  mag=     3.0000

       N       E                     dE             d eps       ncg     rms          rms(c)
DAV:   1    -0.895141118744E+03   -0.89514E+03   -0.18893E-04   800   0.574E-02    0.213E-02
DAV:   2    -0.895141125590E+03   -0.68466E-05   -0.67820E-05   800   0.418E-02    0.174E-02
DAV:   3    -0.895141128794E+03   -0.32042E-05   -0.31666E-05   752   0.232E-02
   1 F= -.89514113E+03 E0= -.89514113E+03  d E =-.113738E-16  mag=     3.0000

  free  energy   TOTEN  =      -895.14112879 eV
  energy  without entropy=     -895.14112879  energy(sigma->0) =     -895.14112879
```

It has 3 holes more than the nominal charges would give. It started from PET-OMat's structure, slightly shaken. In 35 steps F fell by 0.67 eV, E0 ended at −895.1411 eV, and the largest force ended at 0.116 eV/Å. The cell's moment is 3.00 μB. The relaxation and the second sampling of k took 157 min of wall time on 16 CPU cores.

Its atoms are F 1 to 66, Mg 67 to 72, Sc 73 to 78, In 79 to 83 and Sm 84 to 89. These are the relaxed atoms nearest to the defect, and any others that moved far or hold much spin, with the moments that VASP found in their spheres.

| Atom | From the defect (Å) | Offset x, y, z (Å) | Moved (Å) | Moment (μB) |
|---|---|---|---|---|
| F19 | 1.88 | −1.57 −0.36 −0.98 | 0.47 | 0.61 |
| F20 | 1.91 | 1.15 0.13 1.52 | 0.65 | 0.50 |
| F14 | 2.28 | 1.40 −1.30 −1.25 | 0.15 | 0.02 |
| F21 | 2.32 | −0.91 −2.13 −0.16 | 0.55 | 0.29 |
| F22 | 2.38 | −0.53 2.32 0.19 | 0.29 | 0.01 |
| F16 | 2.60 | −0.45 −0.44 2.52 | 0.86 | 0.40 |
| F15 | 2.66 | 1.45 1.56 −1.59 | 0.47 | 0.49 |
| Mg72 | 3.34 | 2.31 −0.09 −2.41 | 0.09 | 0.00 |
| Sc74 | 3.44 | 0.82 −3.19 −0.99 | 0.22 | 0.00 |
| Sc77 | 3.62 | 0.72 3.46 −0.80 | 0.28 | −0.01 |
| F31 | 3.70 | 0.76 −0.13 −3.62 | 0.07 | 0.00 |
| In79 | 3.90 | −2.50 0.08 3.00 | 0.16 | 0.01 |
| Mg67 | 3.91 | −1.65 −3.28 1.36 | 0.13 | 0.00 |
| Mg69 | 3.96 | −3.16 −0.10 −2.39 | 0.09 | 0.00 |
| F29 | 4.57 | 2.32 3.21 −2.28 | 0.38 | 0.41 |
| F49 | 4.70 | 4.36 0.13 1.74 | 0.32 | 0.00 |

VASP's levels round the last filled one were these, in eV.

```
 spin component 1
 k-point     1 :       0.2300    0.2280   -0.4580
  band No.  band energies     occupation
    332      -2.3124      1.00000
    333      -2.2698      1.00000
    334      -2.2385      1.00000
    335      -2.2183      1.00000
    336      -2.1701      1.00000
    337      -2.1572      1.00000
    338       4.1554      0.00000
    339       4.5542      0.00000
    340       4.7123      0.00000
    341       4.7717      0.00000
    342       4.7897      0.00000
    343       4.8408      0.00000
 spin component 2
 k-point     1 :       0.2300    0.2280   -0.4580
  band No.  band energies     occupation
    329      -2.2611      1.00000
    330      -2.2394      1.00000
    331      -2.2285      1.00000
    332      -2.1836      1.00000
    333      -2.1577      1.00000
    334      -2.0943      1.00000
    335      -1.2377      0.00000
    336      -0.2939      0.00000
    337      -0.2213      0.00000
    338       4.2235      0.00000
    339       4.5823      0.00000
    340       4.7128      0.00000
```

The mean potential at the atoms differs from the perfect cell's so that +0.321 eV is added to each, and the perfect cell's highest filled level, −1.898 eV, is taken away. The shares are from VASP's projections on the atoms.

| Spin | Band | Level (eV) | Filling | Atoms spanned | Largest shares |
|---|---|---|---|---|---|
| up | 337 | 0.06 | 1.00 | 4.8 | F2 32%, F35 31%, F14 4% |
| up | 338 | 6.37 | 0.00 | 7 | In79 28%, In82 22%, In81 9% |
| down | 334 | 0.13 | 1.00 | 4.8 | F14 36%, F21 21%, F62 16% |
| down | 335 | 0.98 | 0.00 | 2.3 | F15 51%, F29 42% |
| down | 336 | 1.93 | 0.00 | 2.4 | F20 51%, F16 39%, In79 3% |
| down | 337 | 2.00 | 0.00 | 2 | F19 64%, F21 30% |

E_defect − E_perfect = −895.1411 − (−931.5438) = 36.403 eV.

With the second sampling of k the same atoms gave this.

```
   1 F= -.89512000E+03 E0= -.89512000E+03  d E =-.931820E-12  mag=     3.0000
```

There the difference is −895.1200 − (−931.5224) = 36.402 eV. The error bar is √(0.000² + 0.004²), which is rounded to 0.01 eV.

Against the pure elements, with E_F = 0, E_f = 36.403 + (−22.216) = 14.19 ± 0.01 eV. It becomes 14.19 + (−11.05) = 3.14 eV when F-rich and 14.19 + (0.04) = 14.23 eV when F-poor.

##### Charge −1

VASP printed this energy after each step of the relaxation, in eV, and then these last iterations.

```
   1 F= -.89440709E+03 E0= -.89440709E+03  d E =-.868318E-05  mag=     2.0000
   1 F= -.89592456E+03 E0= -.89592456E+03  d E =-.895925E+03  mag=     2.0000
   2 F= -.89643542E+03 E0= -.89643542E+03  d E =-.896435E+03  mag=     2.0000
   3 F= -.89654722E+03 E0= -.89654722E+03  d E =-.896547E+03  mag=     2.0000
   4 F= -.89661158E+03 E0= -.89661158E+03  d E =-.896612E+03  mag=     2.0000
   5 F= -.89664721E+03 E0= -.89664721E+03  d E =-.896647E+03  mag=     2.0000
   6 F= -.89667301E+03 E0= -.89667301E+03  d E =-.896673E+03  mag=     2.0000
   7 F= -.89669663E+03 E0= -.89669663E+03  d E =-.896697E+03  mag=     2.0000
   8 F= -.89670442E+03 E0= -.89670442E+03  d E =-.896704E+03  mag=     2.0000
   9 F= -.89646906E+03 E0= -.89646906E+03  d E =-.896469E+03  mag=     2.0000
  10 F= -.89670750E+03 E0= -.89670750E+03  d E =-.896707E+03  mag=     2.0000
  11 F= -.89662234E+03 E0= -.89662234E+03  d E =-.896622E+03  mag=     2.0000
  12 F= -.89670788E+03 E0= -.89670788E+03  d E =-.896708E+03  mag=     2.0000
  13 F= -.89666795E+03 E0= -.89666795E+03  d E =-.896668E+03  mag=     2.0000
  14 F= -.89671060E+03 E0= -.89671060E+03  d E =-.896711E+03  mag=     2.0000
  15 F= -.89670067E+03 E0= -.89670067E+03  d E =-.896701E+03  mag=     2.0000
  16 F= -.89672055E+03 E0= -.89672055E+03  d E =-.896721E+03  mag=     2.0000
  17 F= -.89672641E+03 E0= -.89672641E+03  d E =-.896726E+03  mag=     2.0000
  18 F= -.89629233E+03 E0= -.89629233E+03  d E =-.896292E+03  mag=     2.0000
  19 F= -.89672305E+03 E0= -.89672305E+03  d E =-.896723E+03  mag=     2.0000
  20 F= -.89671272E+03 E0= -.89671272E+03  d E =-.896713E+03  mag=     2.0000
  21 F= -.89673172E+03 E0= -.89673172E+03  d E =-.896732E+03  mag=     2.0000
  22 F= -.89672406E+03 E0= -.89672406E+03  d E =-.896724E+03  mag=     2.0000
  23 F= -.89674374E+03 E0= -.89674374E+03  d E =-.896744E+03  mag=     2.0000
  24 F= -.89674265E+03 E0= -.89674265E+03  d E =-.896743E+03  mag=     2.0000
  25 F= -.89515065E+03 E0= -.89515065E+03  d E =-.895151E+03  mag=     2.0000
  26 F= -.89672512E+03 E0= -.89672512E+03  d E =-.896725E+03  mag=     2.0000
  27 F= -.89673441E+03 E0= -.89673441E+03  d E =-.896734E+03  mag=     2.0000
  28 F= -.89674203E+03 E0= -.89674203E+03  d E =-.896742E+03  mag=     2.0000
  29 F= -.89674015E+03 E0= -.89674015E+03  d E =-.896740E+03  mag=     2.0000
  30 F= -.89674183E+03 E0= -.89674183E+03  d E =-.896742E+03  mag=     2.0000
   1 F= -.89674244E+03 E0= -.89674244E+03  d E =-.203950E-63  mag=     2.0000

       N       E                     dE             d eps       ncg     rms          rms(c)
DAV:   1    -0.896742443489E+03   -0.89674E+03   -0.18689E-05   768   0.142E-02    0.892E-03
DAV:   2    -0.896742443332E+03    0.15645E-06   -0.34810E-06   752   0.800E-03    0.737E-03
DAV:   3    -0.896742443513E+03   -0.18088E-06   -0.13552E-06   752   0.409E-03
   1 F= -.89674244E+03 E0= -.89674244E+03  d E =-.203950E-63  mag=     2.0000

  free  energy   TOTEN  =      -896.74244351 eV
  energy  without entropy=     -896.74244351  energy(sigma->0) =     -896.74244351
```

It has 2 holes more than the nominal charges would give. It started from the perfect crystal's positions, with the bonds round one or two ions bent to hold the extra charge, slightly shaken. In 32 steps F fell by 2.34 eV, E0 ended at −896.7424 eV, and the largest force ended at 0.213 eV/Å. The cell's moment is 2.00 μB. The relaxation and the second sampling of k took 109 min of wall time on 16 CPU cores.

Its atoms are F 1 to 66, Mg 67 to 72, Sc 73 to 78, In 79 to 83 and Sm 84 to 89. These are the relaxed atoms nearest to the defect, and any others that moved far or hold much spin, with the moments that VASP found in their spheres.

| Atom | From the defect (Å) | Offset x, y, z (Å) | Moved (Å) | Moment (μB) |
|---|---|---|---|---|
| F19 | 1.81 | −1.50 −0.40 −0.92 | 0.57 | 0.64 |
| F20 | 1.89 | 1.14 0.06 1.51 | 0.64 | 0.51 |
| F21 | 2.28 | −0.76 −2.15 −0.06 | 0.35 | 0.26 |
| F22 | 2.34 | −0.44 2.29 0.25 | 0.16 | 0.00 |
| F15 | 2.42 | 1.36 1.41 −1.42 | 0.22 | 0.00 |
| F14 | 2.44 | 1.48 −1.44 −1.29 | 0.30 | 0.00 |
| F16 | 2.63 | −0.44 −0.44 2.55 | 0.91 | 0.38 |
| Mg72 | 3.22 | 2.25 −0.01 −2.31 | 0.15 | 0.00 |
| Sc77 | 3.52 | 0.85 3.28 −0.96 | 0.11 | 0.00 |
| Sc74 | 3.53 | 0.82 −3.28 −1.01 | 0.10 | 0.00 |
| F31 | 3.74 | 0.79 −0.12 −3.66 | 0.11 | 0.00 |
| In79 | 3.89 | −2.49 0.06 2.98 | 0.17 | 0.01 |
| Mg67 | 3.91 | −1.60 −3.31 1.34 | 0.08 | 0.00 |
| F53 | 3.94 | −3.71 0.07 1.31 | 0.13 | 0.00 |

VASP's levels round the last filled one were these, in eV.

```
 spin component 1
 k-point     1 :       0.2300    0.2280   -0.4580
  band No.  band energies     occupation
    332      -1.9801      1.00000
    333      -1.9359      1.00000
    334      -1.8958      1.00000
    335      -1.8010      1.00000
    336      -1.7758      1.00000
    337      -1.5169      1.00000
    338       4.1558      0.00000
    339       4.6397      0.00000
    340       4.6736      0.00000
    341       4.7049      0.00000
    342       4.7214      0.00000
    343       4.7595      0.00000
 spin component 2
 k-point     1 :       0.2300    0.2280   -0.4580
  band No.  band energies     occupation
    330      -1.9692      1.00000
    331      -1.9217      1.00000
    332      -1.8824      1.00000
    333      -1.7745      1.00000
    334      -1.7628      1.00000
    335      -1.5091      1.00000
    336      -0.4033      0.00000
    337      -0.1826      0.00000
    338       4.2307      0.00000
    339       4.6404      0.00000
    340       4.6741      0.00000
    341       4.7088      0.00000
```

The mean potential at the atoms differs from the perfect cell's so that +0.270 eV is added to each, and the perfect cell's highest filled level, −1.898 eV, is taken away. The shares are from VASP's projections on the atoms.

| Spin | Band | Level (eV) | Filling | Atoms spanned | Largest shares |
|---|---|---|---|---|---|
| up | 332 | 0.19 | 1.00 | 5.2 | F14 38%, F12 14%, F22 11% |
| up | 333 | 0.23 | 1.00 | 6.2 | F14 32%, F22 15%, F62 13% |
| up | 334 | 0.27 | 1.00 | 6 | F15 31%, F22 21%, F45 10% |
| up | 335 | 0.37 | 1.00 | 5.3 | F22 34%, F14 22%, F62 9% |
| up | 336 | 0.39 | 1.00 | 3.4 | F22 47%, F15 25%, F52 6% |
| up | 337 | 0.65 | 1.00 | 3.3 | F15 49%, F29 19%, F22 16% |
| up | 338 | 6.32 | 0.00 | 6.5 | In79 33%, In82 15%, In81 13% |
| down | 330 | 0.20 | 1.00 | 5 | F14 40%, F12 15%, F22 8% |
| down | 331 | 0.25 | 1.00 | 7.2 | F14 27%, F22 18%, F62 11% |
| down | 332 | 0.29 | 1.00 | 6.1 | F15 32%, F22 19%, F45 10% |
| down | 333 | 0.39 | 1.00 | 5.7 | F22 34%, F14 18%, F15 12% |
| down | 334 | 0.40 | 1.00 | 3.9 | F22 47%, F15 16%, F14 7% |
| down | 335 | 0.66 | 1.00 | 3.3 | F15 49%, F29 18%, F22 16% |
| down | 336 | 1.76 | 0.00 | 2.3 | F20 53%, F16 38%, In79 3% |
| down | 337 | 1.98 | 0.00 | 1.9 | F19 68%, F21 27% |

VASP's potentials at the atoms were these, in eV.

```
       1 -82.2046       2 -81.7738       3 -82.9990       4 -83.1210       5 -82.9687
       6 -82.7263       7 -82.6471       8 -82.5273       9 -82.7557      10 -82.2916
      11 -82.5111      12 -81.7299      13 -81.9017      14 -81.4312      15 -81.2092
      16 -82.9407      17 -82.7699      18 -82.8164      19 -82.8830      20 -83.2838
      21 -82.3164      22 -81.0841      23 -82.2246      24 -82.4038      25 -82.7596
      26 -83.0476      27 -82.9553      28 -82.8455      29 -81.7786      30 -82.6879
      31 -82.1215      32 -82.9039      33 -82.5689      34 -82.2208      35 -81.7706
      36 -82.9402      37 -82.9674      38 -82.8836      39 -82.7171      40 -82.5724
      41 -82.4348      42 -82.6658      43 -82.3640      44 -82.6299      45 -81.7519
      46 -81.8087      47 -82.3613      48 -82.3905      49 -82.6208      50 -82.6204
      51 -82.7766      52 -81.6563      53 -82.5332      54 -82.1579      55 -82.4797
      56 -82.2430      57 -82.4334      58 -82.8006      59 -83.0641      60 -82.6600
      61 -82.6761      62 -82.0327      63 -82.7126      64 -82.1681      65 -82.7877
      66 -82.5856      67 -41.4029      68 -41.6390      69 -42.0365      70 -41.0835
      71 -41.6622      72 -41.0167      73 -54.3071      74 -53.6414      75 -54.2468
      76 -54.3072      77 -53.2795      78 -54.2942      79-105.3701      80-104.8378
      81-105.2092      82-104.7263      83-104.9259      84 -40.4770      85 -40.6258
      86 -40.5543      87 -40.4374      88 -40.4939      89 -40.5696
```

The point-charge model gives +0.179 eV for the images. Beyond 4.31 Å the 62 far atoms' potentials differ from the model's by +0.245 V, with a scatter of 0.133 V. So E_corr = 0.179 − (−1)(0.245) = +0.424 eV.

E_defect − E_perfect = −896.7424 − (−931.5438) = 34.801 eV.

With the second sampling of k the same atoms gave this.

```
   1 F= -.89672142E+03 E0= -.89672142E+03  d E =-.519286E-34  mag=     2.0000
```

There the difference is −896.7214 − (−931.5224) = 34.801 eV. The error bar is √(0.000² + 0.133² + 0.007²), which is rounded to 0.14 eV.

Against the pure elements, with E_F = 0, E_f = 34.801 + (0.424) + (−22.216) + (−1)(−3.012) = 16.02 ± 0.14 eV. It becomes 16.02 + (−11.05) = 4.97 eV when F-rich and 16.02 + (0.04) = 16.06 eV when F-poor.

##### Charge −2

VASP printed this energy after each step of the relaxation, in eV, and then these last iterations.

```
   1 F= -.89436048E+03 E0= -.89436040E+03  d E =-.156878E-03  mag=     1.0000
   1 F= -.89569556E+03 E0= -.89569556E+03  d E =-.895696E+03  mag=     1.0000
   2 F= -.89722283E+03 E0= -.89722148E+03  d E =-.897223E+03  mag=     1.0000
   3 F= -.89723248E+03 E0= -.89723094E+03  d E =-.897232E+03  mag=     1.0000
   4 F= -.89745777E+03 E0= -.89745732E+03  d E =-.897458E+03  mag=     1.0000
   5 F= -.89752100E+03 E0= -.89752100E+03  d E =-.897521E+03  mag=     1.0000
   6 F= -.89760297E+03 E0= -.89760297E+03  d E =-.897603E+03  mag=     1.0000
   7 F= -.89767382E+03 E0= -.89767382E+03  d E =-.897674E+03  mag=     1.0000
   8 F= -.89772040E+03 E0= -.89772040E+03  d E =-.897720E+03  mag=     1.0000
   9 F= -.89774842E+03 E0= -.89774842E+03  d E =-.897748E+03  mag=     1.0000
  10 F= -.89778244E+03 E0= -.89778244E+03  d E =-.897782E+03  mag=     1.0000
  11 F= -.89781464E+03 E0= -.89781464E+03  d E =-.897815E+03  mag=     1.0000
  12 F= -.89787200E+03 E0= -.89787200E+03  d E =-.897872E+03  mag=     1.0000
  13 F= -.89795484E+03 E0= -.89795484E+03  d E =-.897955E+03  mag=     1.0000
  14 F= -.89795667E+03 E0= -.89795667E+03  d E =-.897957E+03  mag=     1.0000
  15 F= -.89795904E+03 E0= -.89795904E+03  d E =-.897959E+03  mag=     1.0000
  16 F= -.89800130E+03 E0= -.89800130E+03  d E =-.898001E+03  mag=     1.0000
  17 F= -.89805738E+03 E0= -.89805738E+03  d E =-.898057E+03  mag=     1.0000
  18 F= -.89806968E+03 E0= -.89806968E+03  d E =-.898070E+03  mag=     1.0000
  19 F= -.89808740E+03 E0= -.89808740E+03  d E =-.898087E+03  mag=     1.0000
  20 F= -.89780400E+03 E0= -.89780400E+03  d E =-.897804E+03  mag=     1.0000
  21 F= -.89808482E+03 E0= -.89808482E+03  d E =-.898085E+03  mag=     1.0000
  22 F= -.89809251E+03 E0= -.89809251E+03  d E =-.898093E+03  mag=     1.0000
  23 F= -.89810240E+03 E0= -.89810240E+03  d E =-.898102E+03  mag=     1.0000
  24 F= -.89810098E+03 E0= -.89810098E+03  d E =-.898101E+03  mag=     1.0000
  25 F= -.89811147E+03 E0= -.89811147E+03  d E =-.898111E+03  mag=     1.0000
  26 F= -.89810207E+03 E0= -.89810207E+03  d E =-.898102E+03  mag=     1.0000
  27 F= -.89811323E+03 E0= -.89811323E+03  d E =-.898113E+03  mag=     1.0000
  28 F= -.89811151E+03 E0= -.89811151E+03  d E =-.898112E+03  mag=     1.0000
  29 F= -.89811544E+03 E0= -.89811544E+03  d E =-.898115E+03  mag=     1.0000
  30 F= -.89808760E+03 E0= -.89808760E+03  d E =-.898088E+03  mag=     1.0000
  31 F= -.89811387E+03 E0= -.89811387E+03  d E =-.898114E+03  mag=     1.0000
  32 F= -.89810297E+03 E0= -.89810297E+03  d E =-.898103E+03  mag=     1.0000
   1 F= -.89810435E+03 E0= -.89810435E+03  d E =-.435812E-13  mag=     1.0000

       N       E                     dE             d eps       ncg     rms          rms(c)
DAV:   1    -0.898104352942E+03   -0.89810E+03   -0.37404E-05   752   0.223E-02    0.139E-02
DAV:   2    -0.898104353142E+03   -0.20031E-06   -0.73382E-06   752   0.108E-02    0.126E-02
DAV:   3    -0.898104353311E+03   -0.16874E-06   -0.26430E-06   752   0.601E-03
   1 F= -.89810435E+03 E0= -.89810435E+03  d E =-.435812E-13  mag=     1.0000

  free  energy   TOTEN  =      -898.10435331 eV
  energy  without entropy=     -898.10435331  energy(sigma->0) =     -898.10435331
```

It has 1 hole more than the nominal charges would give. It started from the perfect crystal's positions, with the bonds round one or two ions bent to hold the extra charge, slightly shaken. In 34 steps F fell by 3.74 eV, E0 ended at −898.1043 eV, and the largest force ended at 0.318 eV/Å. The cell's moment is 1.00 μB. The relaxation and the second sampling of k took 104 min of wall time on 16 CPU cores.

Its atoms are F 1 to 66, Mg 67 to 72, Sc 73 to 78, In 79 to 83 and Sm 84 to 89. These are the relaxed atoms nearest to the defect, and any others that moved far or hold much spin, with the moments that VASP found in their spheres.

| Atom | From the defect (Å) | Offset x, y, z (Å) | Moved (Å) | Moment (μB) |
|---|---|---|---|---|
| F19 | 1.89 | −1.51 −0.37 −1.08 | 0.47 | 0.64 |
| F22 | 2.33 | −0.54 2.26 0.17 | 0.24 | 0.01 |
| F21 | 2.34 | −0.88 −2.16 −0.17 | 0.51 | 0.25 |
| F14 | 2.40 | 1.41 −1.45 −1.30 | 0.25 | 0.00 |
| F15 | 2.41 | 1.30 1.38 −1.48 | 0.20 | 0.00 |
| F20 | 2.43 | 2.14 0.24 1.12 | 0.49 | 0.00 |
| Mg72 | 3.20 | 2.26 −0.05 −2.27 | 0.19 | 0.00 |
| F16 | 3.41 | −0.59 −0.32 3.34 | 1.54 | 0.00 |
| Sc77 | 3.45 | 0.87 3.21 −0.91 | 0.17 | 0.00 |
| Sc74 | 3.52 | 0.80 −3.29 −0.96 | 0.10 | 0.00 |
| F31 | 3.72 | 0.75 −0.16 −3.64 | 0.12 | 0.00 |
| F53 | 3.77 | −3.56 0.18 1.23 | 0.23 | 0.00 |
| F13 | 3.86 | 0.00 −2.99 2.44 | 0.30 | 0.00 |
| Mg67 | 3.88 | −1.59 −3.26 1.37 | 0.10 | 0.00 |
| F50 | 4.92 | 3.31 2.31 2.83 | 0.36 | 0.00 |
| F49 | 5.24 | 4.82 −0.05 2.04 | 0.35 | 0.00 |
| F8 | 5.51 | −1.93 0.98 5.07 | 0.87 | 0.00 |
| Sm86 | 5.60 | 0.15 0.08 5.60 | 0.36 | 0.00 |
| F1 | 7.18 | 2.66 −3.05 5.94 | 0.75 | 0.00 |
| F34 | 7.31 | 2.78 3.18 5.96 | 0.38 | 0.00 |

VASP's levels round the last filled one were these, in eV.

```
 spin component 1
 k-point     1 :       0.2300    0.2280   -0.4580
  band No.  band energies     occupation
    332      -1.9251      1.00000
    333      -1.9228      1.00000
    334      -1.6738      1.00000
    335      -1.5712      1.00000
    336      -1.1602      1.00000
    337      -1.1029      1.00000
    338       4.3140      0.00000
    339       4.5502      0.00000
    340       4.5809      0.00000
    341       4.6121      0.00000
    342       4.6306      0.00000
    343       4.6672      0.00000
 spin component 2
 k-point     1 :       0.2300    0.2280   -0.4580
  band No.  band energies     occupation
    331      -1.9182      1.00000
    332      -1.9001      1.00000
    333      -1.6705      1.00000
    334      -1.5690      1.00000
    335      -1.1599      1.00000
    336      -1.1027      1.00000
    337      -0.4482      0.00000
    338       4.3175      0.00000
    339       4.5503      0.00000
    340       4.5812      0.00000
    341       4.6127      0.00000
    342       4.6321      0.00000
```

The mean potential at the atoms differs from the perfect cell's so that +0.251 eV is added to each, and the perfect cell's highest filled level, −1.898 eV, is taken away. The shares are from VASP's projections on the atoms.

| Spin | Band | Level (eV) | Filling | Atoms spanned | Largest shares |
|---|---|---|---|---|---|
| up | 332 | 0.22 | 1.00 | 6.4 | F14 26%, F22 22%, F62 13% |
| up | 333 | 0.23 | 1.00 | 4.2 | F22 44%, F15 19%, F12 6% |
| up | 334 | 0.48 | 1.00 | 6.1 | F20 34%, F15 15%, F14 11% |
| up | 335 | 0.58 | 1.00 | 4.4 | F15 39%, F20 22%, F29 15% |
| up | 336 | 0.99 | 1.00 | 1.2 | F20 91%, F49 3% |
| up | 337 | 1.05 | 1.00 | 1.2 | F20 91% |
| up | 338 | 6.46 | 0.00 | 7 | In79 29%, In82 22%, In81 5% |
| down | 331 | 0.23 | 1.00 | 4.2 | F22 43%, F15 21%, F52 6% |
| down | 332 | 0.25 | 1.00 | 6.1 | F14 27%, F22 25%, F62 12% |
| down | 333 | 0.48 | 1.00 | 6.1 | F20 34%, F15 14%, F14 12% |
| down | 334 | 0.58 | 1.00 | 4.4 | F15 39%, F20 21%, F29 15% |
| down | 335 | 0.99 | 1.00 | 1.2 | F20 91%, F49 3% |
| down | 336 | 1.05 | 1.00 | 1.2 | F20 91% |
| down | 337 | 1.70 | 0.00 | 1.9 | F19 69%, F21 26% |

VASP's potentials at the atoms were these, in eV.

```
       1 -82.1511       2 -81.8411       3 -82.6685       4 -82.7988       5 -82.9393
       6 -82.7419       7 -82.7519       8 -81.7918       9 -82.2439      10 -82.2926
      11 -82.4882      12 -81.8542      13 -81.8561      14 -81.5383      15 -81.3365
      16 -81.9825      17 -82.8502      18 -82.7267      19 -83.1553      20 -80.4535
      21 -82.4570      22 -81.2622      23 -82.3780      24 -82.5456      25 -83.0027
      26 -82.8294      27 -83.0669      28 -83.0138      29 -81.8947      30 -82.9259
      31 -82.1424      32 -83.0184      33 -82.7041      34 -82.3097      35 -81.9390
      36 -83.1218      37 -82.9422      38 -82.9725      39 -82.7078      40 -82.6625
      41 -82.4043      42 -82.7458      43 -82.2919      44 -82.7140      45 -81.8380
      46 -81.7399      47 -82.3703      48 -82.4142      49 -82.3016      50 -82.3347
      51 -82.4348      52 -81.6588      53 -82.2649      54 -82.2396      55 -82.6359
      56 -82.4516      57 -82.5095      58 -82.9976      59 -83.1192      60 -82.8174
      61 -82.8336      62 -82.1573      63 -82.6135      64 -82.2974      65 -82.9180
      66 -82.5730      67 -41.5080      68 -41.8160      69 -42.2092      70 -41.0827
      71 -41.7991      72 -41.2595      73 -54.3408      74 -53.8029      75 -54.3750
      76 -54.3872      77 -53.4313      78 -54.4577      79-105.1386      80-105.0376
      81-104.4854      82-104.8425      83-105.1106      84 -40.5118      85 -40.6359
      86 -40.4894      87 -40.5154      88 -40.3734      89 -40.5233
```

The point-charge model gives +0.715 eV for the images. Beyond 4.31 Å the 64 far atoms' potentials differ from the model's by +0.170 V, with a scatter of 0.161 V. So E_corr = 0.715 − (−2)(0.170) = +1.055 eV.

E_defect − E_perfect = −898.1043 − (−931.5438) = 33.439 eV.

With the second sampling of k the same atoms gave this.

```
   1 F= -.89808375E+03 E0= -.89808375E+03  d E =-.239703E-53  mag=     1.0000
```

There the difference is −898.0838 − (−931.5224) = 33.439 eV. The error bar is √(0.001² + 0.323² + 0.017²), which is rounded to 0.33 eV.

Against the pure elements, with E_F = 0, E_f = 33.439 + (1.055) + (−22.216) + (−2)(−3.012) = 18.30 ± 0.33 eV. It becomes 18.30 + (−11.05) = 7.25 eV when F-rich and 18.30 + (0.04) = 18.34 eV when F-poor.

##### Charge −3

VASP printed this energy after each step of the relaxation, in eV, and then these last iterations.

```
   1 F= -.89353754E+03 E0= -.89353753E+03  d E =-.207907E-04
   1 F= -.89641824E+03 E0= -.89641824E+03  d E =-.896418E+03
   2 F= -.89767042E+03 E0= -.89767042E+03  d E =-.897670E+03
   3 F= -.89796330E+03 E0= -.89796330E+03  d E =-.897963E+03
   4 F= -.89814896E+03 E0= -.89814896E+03  d E =-.898149E+03
   5 F= -.89827452E+03 E0= -.89827452E+03  d E =-.898275E+03
   6 F= -.89838139E+03 E0= -.89838139E+03  d E =-.898381E+03
   7 F= -.89848684E+03 E0= -.89848684E+03  d E =-.898487E+03
   8 F= -.89859606E+03 E0= -.89859606E+03  d E =-.898596E+03
   9 F= -.89867121E+03 E0= -.89867121E+03  d E =-.898671E+03
  10 F= -.89878378E+03 E0= -.89878378E+03  d E =-.898784E+03
  11 F= -.89890667E+03 E0= -.89890667E+03  d E =-.898907E+03
  12 F= -.89892276E+03 E0= -.89892276E+03  d E =-.898923E+03
  13 F= -.89903936E+03 E0= -.89903936E+03  d E =-.899039E+03
  14 F= -.89911787E+03 E0= -.89911787E+03  d E =-.899118E+03
  15 F= -.89918147E+03 E0= -.89918147E+03  d E =-.899181E+03
  16 F= -.89920761E+03 E0= -.89920761E+03  d E =-.899208E+03
  17 F= -.89922242E+03 E0= -.89922242E+03  d E =-.899222E+03
  18 F= -.89922996E+03 E0= -.89922996E+03  d E =-.899230E+03
  19 F= -.89923754E+03 E0= -.89923754E+03  d E =-.899238E+03
  20 F= -.89924334E+03 E0= -.89924334E+03  d E =-.899243E+03
  21 F= -.89924757E+03 E0= -.89924757E+03  d E =-.899248E+03
  22 F= -.89924865E+03 E0= -.89924865E+03  d E =-.899249E+03
   1 F= -.89925004E+03 E0= -.89925004E+03  d E =-.389569E-60

       N       E                     dE             d eps       ncg     rms          rms(c)
...
DAV:   5    -0.899252036065E+03   -0.22318E-02   -0.33369E-02   968   0.479E-01    0.274E-01
DAV:   6    -0.899251068791E+03    0.96727E-03   -0.33401E-03   960   0.161E-01    0.160E-01
DAV:   7    -0.899250510696E+03    0.55810E-03   -0.41476E-03   864   0.197E-01    0.973E-02
DAV:   8    -0.899250068240E+03    0.44246E-03   -0.43687E-04   472   0.209E-01    0.698E-02
DAV:   9    -0.899250000773E+03    0.67467E-04   -0.33879E-03   720   0.236E-01    0.667E-02
DAV:  10    -0.899250038934E+03   -0.38161E-04   -0.10497E-03   640   0.894E-02
   1 F= -.89925004E+03 E0= -.89925004E+03  d E =-.389569E-60

  free  energy   TOTEN  =      -899.25003893 eV
  energy  without entropy=     -899.25003893  energy(sigma->0) =     -899.25003893
```

At this charge every ion could keep its nominal one. It started from the perfect crystal's positions, slightly shaken. In 24 steps F fell by 5.71 eV, E0 ended at −899.2500 eV, and the largest force ended at 0.030 eV/Å. Its electrons are even in number, and this run had no unpaired spins. The relaxation and the second sampling of k took 36 min of wall time on 16 CPU cores.

Its atoms are F 1 to 66, Mg 67 to 72, Sc 73 to 78, In 79 to 83 and Sm 84 to 89. These are the relaxed atoms nearest to the defect, and any others that moved far.

| Atom | From the defect (Å) | Offset x, y, z (Å) | Moved (Å) |
|---|---|---|---|
| F20 | 2.24 | 1.87 0.13 1.23 | 0.21 |
| F22 | 2.29 | −0.43 2.24 0.24 | 0.14 |
| F21 | 2.30 | −0.56 −2.22 0.16 | 0.09 |
| F15 | 2.43 | 1.39 1.38 −1.44 | 0.25 |
| F14 | 2.44 | 1.47 −1.45 −1.31 | 0.30 |
| F19 | 2.88 | −1.31 0.32 −2.54 | 1.41 |
| Mg72 | 3.23 | 2.27 −0.05 −2.30 | 0.14 |
| Sc77 | 3.46 | 0.89 3.21 −0.95 | 0.16 |
| Sc74 | 3.48 | 0.80 −3.26 −0.92 | 0.15 |
| F16 | 3.48 | −0.61 −0.41 3.40 | 1.59 |
| F53 | 3.76 | −3.54 0.12 1.24 | 0.24 |
| F31 | 3.88 | 0.92 −0.18 −3.76 | 0.29 |
| Mg67 | 3.91 | −1.52 −3.32 1.40 | 0.09 |
| Mg70 | 3.95 | −1.41 3.43 1.37 | 0.12 |
| F27 | 4.80 | −2.48 −1.31 −3.89 | 0.45 |
| F28 | 5.16 | −2.65 1.31 −4.23 | 0.78 |
| F8 | 5.49 | −1.93 1.03 5.04 | 0.87 |
| Sm86 | 5.62 | 0.11 0.04 5.62 | 0.37 |
| F30 | 6.64 | −2.15 −0.20 −6.28 | 0.39 |
| F1 | 7.25 | 2.76 −3.02 5.99 | 0.76 |
| F34 | 7.34 | 2.87 3.17 5.96 | 0.30 |
| F9 | 7.38 | 1.92 0.03 7.12 | 0.34 |
| F42 | 8.09 | −3.35 0.00 7.36 | 0.31 |
| F59 | 8.69 | 4.48 1.10 7.37 | 0.37 |

VASP's levels round the last filled one were these, in eV.

```
 k-point     1 :       0.2300    0.2280   -0.4580
  band No.  band energies     occupation
    332      -1.7606      2.00000
    333      -1.6018      2.00000
    334      -1.5537      2.00000
    335      -1.5026      2.00000
    336      -1.1425      2.00000
    337      -1.0989      2.00000
    338       4.1968      0.00000
    339       4.5722      0.00000
    340       4.6623      0.00000
    341       4.6972      0.00000
    342       4.7807      0.00000
    343       4.8196      0.00000
```

The mean potential at the atoms differs from the perfect cell's so that +0.215 eV is added to each, and the perfect cell's highest filled level, −1.898 eV, is taken away. The shares are from VASP's projections on the atoms.

| Band | Level (eV) | Filling | Atoms spanned | Largest shares |
|---|---|---|---|---|
| 332 | 0.35 | 1.00 | 10.2 | F15 18%, F19 14%, F21 11% |
| 333 | 0.51 | 1.00 | 6.8 | F20 30%, F14 14%, F19 13% |
| 334 | 0.56 | 1.00 | 3.6 | F19 48%, F28 18%, F14 9% |
| 335 | 0.61 | 1.00 | 4.9 | F15 37%, F14 17%, F29 16% |
| 336 | 0.97 | 1.00 | 1.2 | F20 91% |
| 337 | 1.01 | 1.00 | 1.2 | F20 90%, F14 3% |
| 338 | 6.31 | 0.00 | 5.2 | In79 40%, In82 15%, F16 5% |

VASP's potentials at the atoms were these, in eV.

```
       1 -82.4226       2 -82.0875       3 -82.7628       4 -82.9583       5 -83.0803
       6 -82.7945       7 -82.2887       8 -82.0956       9 -82.3740      10 -82.3895
      11 -82.5537      12 -81.8056      13 -81.8647      14 -81.3260      15 -81.2927
      16 -82.2678      17 -82.9818      18 -82.8470      19 -81.1503      20 -80.4452
      21 -81.2644      22 -81.2005      23 -82.3049      24 -82.4531      25 -82.8000
      26 -83.0637      27 -82.5598      28 -82.1658      29 -81.9192      30 -82.4964
      31 -81.5970      32 -82.9754      33 -82.7691      34 -82.5106      35 -82.1758
      36 -83.2794      37 -83.1402      38 -83.0014      39 -82.8507      40 -82.7912
      41 -82.5454      42 -82.7824      43 -82.5240      44 -82.8254      45 -81.7407
      46 -81.9671      47 -82.0770      48 -82.3561      49 -82.2811      50 -82.5272
      51 -82.5990      52 -81.5636      53 -82.5003      54 -82.4424      55 -82.3785
      56 -82.2060      57 -82.2966      58 -82.8282      59 -83.2733      60 -82.7353
      61 -82.7898      62 -81.9645      63 -82.7087      64 -82.2420      65 -82.8219
      66 -82.7000      67 -41.3207      68 -41.9032      69 -41.7592      70 -41.2931
      71 -41.8900      72 -41.0050      73 -54.3159      74 -53.4675      75 -54.1407
      76 -54.4175      77 -53.4329      78 -54.3045      79-105.4005      80-104.9298
      81-104.6061      82-104.7784      83-104.9245      84 -40.7267      85 -40.7940
      86 -40.7008      87 -40.7116      88 -40.5921      89 -40.7416
```

The point-charge model gives +1.609 eV for the images. Beyond 4.31 Å the 64 far atoms' potentials differ from the model's by +0.085 V, with a scatter of 0.236 V. So E_corr = 1.609 − (−3)(0.085) = +1.863 eV.

E_defect − E_perfect = −899.2500 − (−931.5438) = 32.294 eV.

With the second sampling of k the same atoms gave this.

```
   1 F= -.89922878E+03 E0= -.89922878E+03  d E =-.136920E-12
```

There the difference is −899.2288 − (−931.5224) = 32.294 eV. The error bar is √(0.000² + 0.707² + 0.001²), which is rounded to 0.71 eV.

Against the pure elements, with E_F = 0, E_f = 32.294 + (1.863) + (−22.216) + (−3)(−3.012) = 20.98 ± 0.71 eV. It becomes 20.98 + (−11.05) = 9.92 eV when F-rich and 20.98 + (0.04) = 21.02 eV when F-poor.

##### Its transition levels

Its lowest states cross where E_F = (14.19 − (13.00))/1 = 1.19 eV, from +1 to 0, E_F = (16.02 − (14.19))/1 = 1.83 eV, from 0 to −1, E_F = (18.30 − (16.02))/1 = 2.28 eV, from −1 to −2 and E_F = (20.98 − (18.30))/1 = 2.67 eV, from −2 to −3.

#### The In interstitial, from void 4

##### Charge +3

VASP printed this energy after each step of the relaxation, in eV, and then these last iterations.

```
   1 F= -.95228232E+03 E0= -.95227007E+03  d E =-.244901E-01
   1 F= -.95477206E+03 E0= -.95476849E+03  d E =-.954772E+03
   2 F= -.95673420E+03 E0= -.95673420E+03  d E =-.956734E+03
   3 F= -.95747566E+03 E0= -.95747566E+03  d E =-.957476E+03
   4 F= -.95805816E+03 E0= -.95805816E+03  d E =-.958058E+03
   5 F= -.95822824E+03 E0= -.95822824E+03  d E =-.958228E+03
   6 F= -.95837745E+03 E0= -.95837745E+03  d E =-.958377E+03
   7 F= -.95854043E+03 E0= -.95854043E+03  d E =-.958540E+03
   8 F= -.95865759E+03 E0= -.95865759E+03  d E =-.958658E+03
   9 F= -.95872400E+03 E0= -.95872400E+03  d E =-.958724E+03
  10 F= -.95877723E+03 E0= -.95877723E+03  d E =-.958777E+03
  11 F= -.95879890E+03 E0= -.95879890E+03  d E =-.958799E+03
  12 F= -.95883843E+03 E0= -.95883843E+03  d E =-.958838E+03
  13 F= -.95885059E+03 E0= -.95885059E+03  d E =-.958851E+03
  14 F= -.95887255E+03 E0= -.95887255E+03  d E =-.958873E+03
  15 F= -.95889530E+03 E0= -.95889530E+03  d E =-.958895E+03
  16 F= -.95889532E+03 E0= -.95889532E+03  d E =-.958895E+03
  17 F= -.95891913E+03 E0= -.95891913E+03  d E =-.958919E+03
  18 F= -.95893297E+03 E0= -.95893297E+03  d E =-.958933E+03
  19 F= -.95887312E+03 E0= -.95887312E+03  d E =-.958873E+03
  20 F= -.95894524E+03 E0= -.95894524E+03  d E =-.958945E+03
  21 F= -.95895431E+03 E0= -.95895431E+03  d E =-.958954E+03
  22 F= -.95896028E+03 E0= -.95896028E+03  d E =-.958960E+03
  23 F= -.95897982E+03 E0= -.95897982E+03  d E =-.958980E+03
  24 F= -.95894271E+03 E0= -.95894271E+03  d E =-.958943E+03
  25 F= -.95899160E+03 E0= -.95899160E+03  d E =-.958992E+03
  26 F= -.95900370E+03 E0= -.95900370E+03  d E =-.959004E+03
  27 F= -.95892565E+03 E0= -.95892565E+03  d E =-.958926E+03
  28 F= -.95902231E+03 E0= -.95902231E+03  d E =-.959022E+03
  29 F= -.95903111E+03 E0= -.95903111E+03  d E =-.959031E+03
  30 F= -.95904780E+03 E0= -.95904780E+03  d E =-.959048E+03
  31 F= -.95893371E+03 E0= -.95893371E+03  d E =-.958934E+03
  32 F= -.95907200E+03 E0= -.95907200E+03  d E =-.959072E+03
  33 F= -.95908427E+03 E0= -.95908427E+03  d E =-.959084E+03
  34 F= -.95906496E+03 E0= -.95906496E+03  d E =-.959065E+03
  35 F= -.95911820E+03 E0= -.95911820E+03  d E =-.959118E+03
  36 F= -.95911463E+03 E0= -.95911463E+03  d E =-.959115E+03
  37 F= -.95913427E+03 E0= -.95913427E+03  d E =-.959134E+03
  38 F= -.95875530E+03 E0= -.95875530E+03  d E =-.958755E+03
  39 F= -.95914196E+03 E0= -.95914196E+03  d E =-.959142E+03
  40 F= -.95909302E+03 E0= -.95909302E+03  d E =-.959093E+03
  41 F= -.95914459E+03 E0= -.95914459E+03  d E =-.959145E+03
  42 F= -.95914959E+03 E0= -.95914959E+03  d E =-.959150E+03
  43 F= -.95897842E+03 E0= -.95897842E+03  d E =-.958978E+03
  44 F= -.95915026E+03 E0= -.95915026E+03  d E =-.959150E+03
  45 F= -.95914656E+03 E0= -.95914656E+03  d E =-.959147E+03
  46 F= -.95914005E+03 E0= -.95914005E+03  d E =-.959140E+03
  47 F= -.95915791E+03 E0= -.95915791E+03  d E =-.959158E+03
  48 F= -.95890618E+03 E0= -.95890618E+03  d E =-.958906E+03
  49 F= -.95916060E+03 E0= -.95916060E+03  d E =-.959161E+03
  50 F= -.95915517E+03 E0= -.95915517E+03  d E =-.959155E+03
  51 F= -.95915574E+03 E0= -.95915574E+03  d E =-.959156E+03
  52 F= -.95880826E+03 E0= -.95880826E+03  d E =-.958808E+03
  53 F= -.95915479E+03 E0= -.95915479E+03  d E =-.959155E+03
  54 F= -.95915727E+03 E0= -.95915727E+03  d E =-.959157E+03
   1 F= -.95915783E+03 E0= -.95915783E+03  d E =-.183199E-17

       N       E                     dE             d eps       ncg     rms          rms(c)
DAV:   1    -0.959157833139E+03   -0.95916E+03   -0.13537E-05   384   0.127E-02    0.649E-03
DAV:   2    -0.959157833410E+03   -0.27112E-06   -0.37485E-06   384   0.956E-03    0.363E-03
DAV:   3    -0.959157833572E+03   -0.16246E-06   -0.16298E-06   384   0.453E-03
   1 F= -.95915783E+03 E0= -.95915783E+03  d E =-.183199E-17

  free  energy   TOTEN  =      -959.15783357 eV
  energy  without entropy=     -959.15783357  energy(sigma->0) =     -959.15783357
```

At this charge every ion could keep its nominal one. It started from PET-OMat's structure, slightly shaken. In 56 steps F fell by 6.88 eV, E0 ended at −959.1578 eV, and the largest force ended at 0.146 eV/Å. Its electrons are even in number, and this run had no unpaired spins. The relaxation and the second sampling of k took 179 min of wall time on 16 CPU cores.

Its atoms are F 1 to 66, Mg 67 to 72, Sc 73 to 78, In 79 to 85 and Sm 86 to 91. These are the relaxed atoms nearest to the defect, and any others that moved far.

| Atom | From the defect (Å) | Offset x, y, z (Å) | Moved (Å) |
|---|---|---|---|
| In85 (the defect's) | 0.00 | 0.00 0.00 0.00 |  |
| F19 | 2.08 | 0.54 1.99 0.25 | 0.18 |
| F24 | 2.09 | 1.37 −1.22 −1.00 | 0.17 |
| F21 | 2.11 | 1.46 −0.12 1.52 | 0.11 |
| F29 | 2.13 | −1.22 −1.37 −1.08 | 0.19 |
| F45 | 2.14 | −0.96 −1.20 1.49 | 0.34 |
| F47 | 2.16 | −2.01 0.78 0.03 | 0.21 |
| F27 | 2.17 | −0.15 0.83 −2.00 | 0.19 |
| Mg69 | 3.02 | −1.45 2.27 −1.37 | 0.53 |
| Sc77 | 3.14 | −2.78 −1.41 0.38 | 0.18 |
| Sc74 | 3.34 | 3.00 −1.39 0.46 | 0.18 |
| Mg67 | 3.36 | 0.51 −1.37 3.02 | 0.19 |
| In81 | 3.38 | 0.11 −1.49 −3.03 | 0.47 |
| F14 | 3.39 | 3.30 0.76 0.21 | 0.08 |
| F64 | 4.12 | −2.95 1.76 −2.29 | 0.32 |
| F23 | 4.24 | −1.71 −1.11 −3.71 | 0.50 |
| F13 | 4.56 | 2.12 −1.03 3.91 | 0.31 |
| F35 | 5.67 | 0.50 −1.53 −5.43 | 0.82 |
| F39 | 7.15 | 3.08 −0.12 −6.45 | 0.32 |
| F34 | 7.60 | −0.57 −1.54 7.43 | 0.32 |

These pairs are much closer than any of their kind in the perfect crystal: In–In at 3.38 Å.

VASP's levels round the last filled one were these, in eV.

```
 k-point     1 :       0.2300    0.2280   -0.4580
  band No.  band energies     occupation
    342      -1.5328      2.00000
    343      -1.4673      2.00000
    344      -1.3818      2.00000
    345      -1.3719      2.00000
    346      -1.3159      2.00000
    347      -1.1757      2.00000
    348       3.7273      0.00000
    349       4.4001      0.00000
    350       4.5039      0.00000
    351       4.6253      0.00000
    352       4.6716      0.00000
    353       4.8100      0.00000
```

The mean potential at the atoms differs from the perfect cell's so that −0.200 eV is added to each, and the perfect cell's highest filled level, −1.898 eV, is taken away. The shares are from VASP's projections on the atoms.

| Band | Level (eV) | Filling | Atoms spanned | Largest shares |
|---|---|---|---|---|
| 342 | 0.17 | 1.00 | 6 | F8 33%, F1 22%, F43 7% |
| 343 | 0.23 | 1.00 | 10 | F1 19%, F10 12%, F43 11% |
| 344 | 0.32 | 1.00 | 8.9 | F8 20%, F2 15%, F1 13% |
| 345 | 0.33 | 1.00 | 4 | F2 47%, F1 14%, F34 5% |
| 346 | 0.38 | 1.00 | 7.6 | F1 20%, F34 20%, F11 16% |
| 347 | 0.52 | 1.00 | 1.8 | F2 73%, F66 6%, F26 5% |
| 348 | 5.43 | 0.00 | 9.8 | In85 26%, In81 11%, In80 10% |
| 349 | 6.10 | 0.00 | 6.6 | In81 35%, Sc77 12%, In80 8% |
| 350 | 6.20 | 0.00 | 1.3 | Sc77 87%, F57 3% |

VASP's potentials at the atoms were these, in eV.

```
       1 -80.8868       2 -80.5124       3 -81.7348       4 -81.7607       5 -81.6221
       6 -81.6313       7 -81.9235       8 -81.1099       9 -81.3723      10 -81.1491
      11 -81.3019      12 -82.2796      13 -81.1028      14 -82.8038      15 -83.0573
      16 -82.0552      17 -81.5764      18 -81.6740      19 -83.1585      20 -82.1580
      21 -83.9048      22 -83.0189      23 -81.7478      24 -83.3851      25 -82.5178
      26 -81.7091      27 -83.2377      28 -82.7491      29 -82.9953      30 -81.9195
      31 -81.7210      32 -82.2890      33 -81.4654      34 -80.9972      35 -81.3758
      36 -81.7442      37 -81.7869      38 -81.7454      39 -81.5368      40 -81.8066
      41 -81.3730      42 -81.5036      43 -81.1495      44 -81.4543      45 -83.3136
      46 -80.9696      47 -83.5324      48 -83.1199      49 -81.9977      50 -81.8519
      51 -81.8662      52 -81.8051      53 -82.1198      54 -82.8295      55 -82.6913
      56 -81.5737      57 -82.8899      58 -82.2850      59 -81.7480      60 -82.2878
      61 -82.5988      62 -82.3942      63 -81.8933      64 -81.9900      65 -82.3475
      66 -81.4328      67 -41.3345      68 -40.9840      69 -42.0703      70 -40.9926
      71 -40.3545      72 -41.4855      73 -53.2379      74 -54.3339      75 -53.7338
      76 -53.0861      77 -54.6466      78 -53.4967      79-104.0021      80-105.0275
      81-105.1536      82-104.0630      83-104.8135      84-104.4458      85-105.6761
      86 -39.3942      87 -39.2935      88 -39.1931      89 -39.0973      90 -39.3458
      91 -39.3840
```

The point-charge model gives +1.609 eV for the images. Beyond 4.31 Å the 61 far atoms' potentials differ from the model's by −0.167 V, with a scatter of 0.183 V. So E_corr = 1.609 − (+3)(−0.167) = +2.110 eV.

E_defect − E_perfect = −959.1578 − (−931.5438) = −27.614 eV.

With the second sampling of k the same atoms gave this.

```
   1 F= -.95913539E+03 E0= -.95913539E+03  d E =-.223646E-17
```

There the difference is −959.1354 − (−931.5224) = −27.613 eV. The error bar is √(0.001² + 0.550² + 0.009²), which is rounded to 0.55 eV.

Against the pure elements, with E_F = 0, E_f = −27.614 + (2.110) − (−22.216) + (+3)(−3.012) = −12.32 ± 0.55 eV. It becomes −12.32 − (−11.05) = −1.27 eV when F-rich and −12.32 − (0.04) = −12.36 eV when F-poor.

##### Charge +2

VASP printed this energy after each step of the relaxation, in eV, and then these last iterations.

```
   1 F= -.95317664E+03 E0= -.95317526E+03  d E =-.275618E-02  mag=     1.0000
   1 F= -.95521820E+03 E0= -.95521820E+03  d E =-.955218E+03  mag=     1.0000
   2 F= -.95563637E+03 E0= -.95563637E+03  d E =-.955636E+03  mag=     1.0000
   3 F= -.95581141E+03 E0= -.95581141E+03  d E =-.955811E+03  mag=     1.0000
   4 F= -.95588318E+03 E0= -.95588318E+03  d E =-.955883E+03  mag=     1.0000
   5 F= -.95594433E+03 E0= -.95594433E+03  d E =-.955944E+03  mag=     1.0000
   6 F= -.95598258E+03 E0= -.95598258E+03  d E =-.955983E+03  mag=     1.0000
   7 F= -.95600164E+03 E0= -.95600164E+03  d E =-.956002E+03  mag=     1.0000
   8 F= -.95600680E+03 E0= -.95600680E+03  d E =-.956007E+03  mag=     1.0000
   9 F= -.95601843E+03 E0= -.95601843E+03  d E =-.956018E+03  mag=     1.0000
  10 F= -.95592211E+03 E0= -.95592211E+03  d E =-.955922E+03  mag=     1.0000
  11 F= -.95602295E+03 E0= -.95602295E+03  d E =-.956023E+03  mag=     1.0000
  12 F= -.95601846E+03 E0= -.95601846E+03  d E =-.956018E+03  mag=     1.0000
  13 F= -.95602282E+03 E0= -.95602282E+03  d E =-.956023E+03  mag=     1.0000
  14 F= -.95521049E+03 E0= -.95521049E+03  d E =-.955210E+03  mag=     1.0000
  15 F= -.95601830E+03 E0= -.95601830E+03  d E =-.956018E+03  mag=     1.0000
  16 F= -.95594313E+03 E0= -.95594313E+03  d E =-.955943E+03  mag=     1.0000
   1 F= -.95601927E+03 E0= -.95601927E+03  d E =-.248003E-24  mag=     1.0000

       N       E                     dE             d eps       ncg     rms          rms(c)
DAV:   1    -0.956019256021E+03   -0.95602E+03   -0.24223E-04   808   0.667E-02    0.175E-02
DAV:   2    -0.956019263948E+03   -0.79275E-05   -0.83417E-05   816   0.415E-02    0.150E-02
DAV:   3    -0.956019267460E+03   -0.35114E-05   -0.37950E-05   768   0.257E-02
   1 F= -.95601927E+03 E0= -.95601927E+03  d E =-.248003E-24  mag=     1.0000

  free  energy   TOTEN  =      -956.01926746 eV
  energy  without entropy=     -956.01926746  energy(sigma->0) =     -956.01926746
```

It has 1 electron more than the nominal charges would give. It started from PET-OMat's structure, with the bonds round one or two ions bent to hold the extra charge, slightly shaken. In 18 steps F fell by 2.84 eV, E0 ended at −956.0193 eV, and the largest force ended at 0.250 eV/Å. The cell's moment is 1.00 μB. The relaxation and the second sampling of k took 60 min of wall time on 16 CPU cores.

Its atoms are F 1 to 66, Mg 67 to 72, Sc 73 to 78, In 79 to 85 and Sm 86 to 91. These are the relaxed atoms nearest to the defect, and any others that moved far or hold much spin, with the moments that VASP found in their spheres.

| Atom | From the defect (Å) | Offset x, y, z (Å) | Moved (Å) | Moment (μB) |
|---|---|---|---|---|
| In85 (the defect's) | 0.00 | 0.00 0.00 0.00 |  | 0.24 |
| F19 | 2.15 | −0.04 2.14 −0.15 | 0.81 | 0.09 |
| F47 | 2.17 | −2.15 0.27 0.10 | 0.08 | 0.01 |
| F27 | 2.18 | 0.04 0.37 −2.15 | 0.15 | 0.02 |
| F24 | 2.30 | 1.39 −1.57 −0.94 | 0.34 | 0.02 |
| F45 | 2.30 | −0.87 −1.60 1.41 | 0.41 | 0.02 |
| F29 | 2.31 | −1.16 −1.66 −1.11 | 0.28 | 0.00 |
| F21 | 2.39 | 1.64 −0.66 1.60 | 0.09 | 0.07 |
| In80 | 3.06 | 2.21 1.60 1.38 | 0.15 | 0.19 |
| Mg69 | 3.24 | −1.40 2.52 −1.48 | 1.13 | 0.00 |
| Sc77 | 3.28 | −2.68 −1.86 0.35 | 0.15 | 0.00 |
| F53 | 3.29 | −1.61 1.58 2.41 | 0.13 | 0.00 |
| In81 | 3.35 | 0.24 −1.85 −2.78 | 0.11 | 0.00 |
| F14 | 3.42 | 3.42 0.17 0.06 | 0.09 | 0.03 |
| F48 | 3.89 | −2.62 2.88 −0.08 | 0.51 | 0.00 |
| F28 | 4.02 | −0.13 2.87 −2.80 | 0.53 | 0.00 |
| F62 | 4.83 | 4.11 −2.20 −1.27 | 0.34 | 0.00 |

These pairs are much closer than any of their kind in the perfect crystal: In–In at 3.06 Å and In–In at 3.35 Å.

VASP's levels round the last filled one were these, in eV.

```
 spin component 1
 k-point     1 :       0.2300    0.2280   -0.4580
  band No.  band energies     occupation
    343      -1.5289      1.00000
    344      -1.4500      1.00000
    345      -1.4334      1.00000
    346      -1.3981      1.00000
    347      -1.3555      1.00000
    348       1.3777      1.00000
    349       3.8775      0.00000
    350       4.5829      0.00000
    351       4.6829      0.00000
    352       4.7433      0.00000
    353       4.8004      0.00000
    354       4.9177      0.00000
 spin component 2
 k-point     1 :       0.2300    0.2280   -0.4580
  band No.  band energies     occupation
    342      -1.5356      1.00000
    343      -1.5286      1.00000
    344      -1.4499      1.00000
    345      -1.4334      1.00000
    346      -1.3980      1.00000
    347      -1.3554      1.00000
    348       2.3804      0.00000
    349       4.1679      0.00000
    350       4.6065      0.00000
    351       4.6967      0.00000
    352       4.7529      0.00000
    353       4.8216      0.00000
```

The mean potential at the atoms differs from the perfect cell's so that −0.223 eV is added to each, and the perfect cell's highest filled level, −1.898 eV, is taken away. The shares are from VASP's projections on the atoms.

| Spin | Band | Level (eV) | Filling | Atoms spanned | Largest shares |
|---|---|---|---|---|---|
| up | 343 | 0.15 | 1.00 | 6.6 | F2 31%, F35 20%, F8 8% |
| up | 344 | 0.22 | 1.00 | 8.4 | F1 25%, F34 15%, F43 10% |
| up | 345 | 0.24 | 1.00 | 7.3 | F35 25%, F2 18%, F34 16% |
| up | 346 | 0.28 | 1.00 | 10.1 | F2 18%, F1 14%, F34 13% |
| up | 347 | 0.32 | 1.00 | 4.2 | F35 36%, F2 32%, F5 4% |
| up | 348 | 3.05 | 1.00 | 5.8 | In85 30%, In80 23%, F19 12% |
| up | 349 | 5.55 | 0.00 | 5.9 | In80 30%, In85 26%, In81 3% |
| down | 342 | 0.14 | 1.00 | 5.1 | F35 36%, F2 25%, F1 3% |
| down | 343 | 0.15 | 1.00 | 6.6 | F2 31%, F35 19%, F8 9% |
| down | 344 | 0.22 | 1.00 | 8.5 | F1 25%, F34 15%, F43 10% |
| down | 345 | 0.24 | 1.00 | 7.3 | F35 25%, F2 18%, F34 16% |
| down | 346 | 0.28 | 1.00 | 10.1 | F2 18%, F1 14%, F34 13% |
| down | 347 | 0.32 | 1.00 | 4.2 | F35 36%, F2 32%, F5 4% |
| down | 348 | 4.05 | 0.00 | 5.7 | In85 32%, In80 23%, F19 10% |
| down | 349 | 5.84 | 0.00 | 7.5 | In80 28%, In85 20%, In81 7% |

VASP's potentials at the atoms were these, in eV.

```
       1 -80.9734       2 -80.7121       3 -81.9430       4 -81.9178       5 -81.6952
       6 -81.6646       7 -82.0339       8 -81.2525       9 -81.4793      10 -81.2575
      11 -81.5015      12 -82.2744      13 -81.0063      14 -82.6250      15 -82.9070
      16 -82.0472      17 -81.7715      18 -81.8546      19 -82.2056      20 -82.0549
      21 -83.3388      22 -82.9004      23 -81.7431      24 -83.3284      25 -82.4571
      26 -81.8760      27 -82.7629      28 -82.9879      29 -82.8829      30 -81.8548
      31 -81.6676      32 -82.0733      33 -81.4715      34 -80.9788      35 -80.6877
      36 -81.9135      37 -81.9213      38 -81.7380      39 -81.6905      40 -81.8806
      41 -81.2871      42 -81.4778      43 -81.2986      44 -81.4624      45 -82.7676
      46 -81.0209      47 -83.0867      48 -83.0943      49 -82.0490      50 -81.8938
      51 -81.8467      52 -81.5965      53 -81.9857      54 -82.6566      55 -82.3777
      56 -81.6691      57 -82.9006      58 -82.4763      59 -81.9242      60 -82.5552
      61 -82.5585      62 -82.6558      63 -82.0916      64 -81.9543      65 -82.5592
      66 -81.4992      67 -41.0103      68 -40.7058      69 -41.6527      70 -40.8979
      71 -40.5549      72 -41.4259      73 -53.1839      74 -54.3318      75 -53.7359
      76 -53.2124      77 -54.5178      78 -53.7486      79-104.1207      80-104.9922
      81-104.9981      82-104.0934      83-104.6041      84-104.7712      85-105.3776
      86 -39.1957      87 -39.3265      88 -39.3163      89 -39.2095      90 -39.3785
      91 -39.3370
```

The point-charge model gives +0.715 eV for the images. Beyond 4.31 Å the 64 far atoms' potentials differ from the model's by −0.216 V, with a scatter of 0.181 V. So E_corr = 0.715 − (+2)(−0.216) = +1.148 eV.

E_defect − E_perfect = −956.0193 − (−931.5438) = −24.475 eV.

With the second sampling of k the same atoms gave this.

```
   1 F= -.95599985E+03 E0= -.95599985E+03  d E =-.765697E-14  mag=     1.0000
```

There the difference is −955.9999 − (−931.5224) = −24.477 eV. The error bar is √(0.002² + 0.361² + 0.010²), which is rounded to 0.36 eV.

Against the pure elements, with E_F = 0, E_f = −24.475 + (1.148) − (−22.216) + (+2)(−3.012) = −7.13 ± 0.36 eV. It becomes −7.13 − (−11.05) = 3.92 eV when F-rich and −7.13 − (0.04) = −7.18 eV when F-poor.

##### Charge +1, started with one In reduced by two

VASP printed this energy after each step of the relaxation, in eV, and then these last iterations.

```
   1 F= -.95254678E+03 E0= -.95254678E+03  d E =-.114001E-23
   1 F= -.95394322E+03 E0= -.95394322E+03  d E =-.953943E+03
   2 F= -.95423261E+03 E0= -.95423261E+03  d E =-.954233E+03
   3 F= -.95440850E+03 E0= -.95440850E+03  d E =-.954409E+03
   4 F= -.95445936E+03 E0= -.95445936E+03  d E =-.954459E+03
   5 F= -.95452440E+03 E0= -.95452440E+03  d E =-.954524E+03
   6 F= -.95455687E+03 E0= -.95455687E+03  d E =-.954557E+03
   7 F= -.95457736E+03 E0= -.95457736E+03  d E =-.954577E+03
   8 F= -.95459662E+03 E0= -.95459662E+03  d E =-.954597E+03
   9 F= -.95460922E+03 E0= -.95460922E+03  d E =-.954609E+03
  10 F= -.95462116E+03 E0= -.95462116E+03  d E =-.954621E+03
  11 F= -.95463320E+03 E0= -.95463320E+03  d E =-.954633E+03
  12 F= -.95464746E+03 E0= -.95464746E+03  d E =-.954647E+03
  13 F= -.95465751E+03 E0= -.95465751E+03  d E =-.954658E+03
  14 F= -.95467095E+03 E0= -.95467095E+03  d E =-.954671E+03
  15 F= -.95468568E+03 E0= -.95468568E+03  d E =-.954686E+03
  16 F= -.95447699E+03 E0= -.95447699E+03  d E =-.954477E+03
  17 F= -.95469343E+03 E0= -.95469343E+03  d E =-.954693E+03
  18 F= -.95468578E+03 E0= -.95468578E+03  d E =-.954686E+03
  19 F= -.95470451E+03 E0= -.95470451E+03  d E =-.954705E+03
   1 F= -.95470530E+03 E0= -.95470530E+03  d E =-.817174E-21

       N       E                     dE             d eps       ncg     rms          rms(c)
...
DAV:   2    -0.954751975649E+03    0.63756E-01   -0.46266E-01  1032   0.221E+00    0.124E+00
DAV:   3    -0.954709434455E+03    0.42541E-01   -0.58566E-02   912   0.124E+00    0.551E-01
DAV:   4    -0.954705447659E+03    0.39868E-02   -0.71345E-02   936   0.955E-01    0.261E-01
DAV:   5    -0.954705942947E+03   -0.49529E-03   -0.14824E-02   968   0.353E-01    0.225E-01
DAV:   6    -0.954705340012E+03    0.60293E-03   -0.66505E-03   832   0.250E-01    0.104E-01
DAV:   7    -0.954705295465E+03    0.44547E-04   -0.15700E-03   816   0.153E-01
   1 F= -.95470530E+03 E0= -.95470530E+03  d E =-.817174E-21

  free  energy   TOTEN  =      -954.70529547 eV
  energy  without entropy=     -954.70529547  energy(sigma->0) =     -954.70529547
```

It has 2 electrons more than the nominal charges would give. It started from the atoms of charge +2, with that cation's neighbours pushed out. In 21 steps F fell by 2.16 eV, E0 ended at −954.7053 eV, and the largest force ended at 0.035 eV/Å. Its electrons are even in number, and this run had no unpaired spins. The relaxation and the second sampling of k took 29 min of wall time on 16 CPU cores.

Its atoms are F 1 to 66, Mg 67 to 72, Sc 73 to 78, In 79 to 85 and Sm 86 to 91. These are the relaxed atoms nearest to the defect, and any others that moved far.

| Atom | From the defect (Å) | Offset x, y, z (Å) | Moved (Å) |
|---|---|---|---|
| In85 (the defect's) | 0.00 | 0.00 0.00 0.00 |  |
| F19 | 2.08 | −0.38 1.89 −0.77 | 1.59 |
| F47 | 2.14 | −2.10 −0.39 0.08 | 0.09 |
| F27 | 2.20 | 0.03 −0.31 −2.18 | 0.16 |
| F24 | 2.67 | 1.29 −2.18 −0.82 | 0.48 |
| In80 | 2.71 | 2.14 0.83 1.43 | 0.12 |
| F45 | 2.86 | −0.84 −2.36 1.39 | 0.40 |
| F53 | 2.96 | −1.57 0.95 2.32 | 0.24 |
| F21 | 3.04 | 1.93 −1.42 1.86 | 0.50 |
| F29 | 3.06 | −1.35 −2.44 −1.26 | 0.12 |
| F14 | 3.49 | 3.45 −0.54 0.05 | 0.14 |
| Mg69 | 3.49 | −1.88 2.19 −1.96 | 1.81 |
| F31 | 3.58 | 2.68 0.73 −2.25 | 0.13 |
| F48 | 3.62 | −2.81 2.28 −0.26 | 0.73 |
| F28 | 3.96 | −0.41 2.28 −3.21 | 1.01 |
| F62 | 4.58 | −1.46 4.09 −1.48 | 0.34 |
| F30 | 4.88 | −0.31 0.40 −4.85 | 0.41 |
| F13 | 5.21 | 1.77 −2.38 4.28 | 0.34 |
| F65 | 5.46 | 1.98 −3.84 −3.35 | 0.61 |
| F56 | 6.25 | 4.22 −2.06 −4.13 | 0.45 |

These pairs are much closer than any of their kind in the perfect crystal: In–In at 2.71 Å.

VASP's levels round the last filled one were these, in eV.

```
 k-point     1 :       0.2300    0.2280   -0.4580
  band No.  band energies     occupation
    343      -1.6571      2.00000
    344      -1.6422      2.00000
    345      -1.6165      2.00000
    346      -1.5433      2.00000
    347      -1.5212      2.00000
    348       0.3853      2.00000
    349       4.1817      0.00000
    350       4.7301      0.00000
    351       4.9396      0.00000
    352       5.0605      0.00000
    353       5.1750      0.00000
    354       5.1904      0.00000
```

The mean potential at the atoms differs from the perfect cell's so that −0.255 eV is added to each, and the perfect cell's highest filled level, −1.898 eV, is taken away. The shares are from VASP's projections on the atoms.

| Band | Level (eV) | Filling | Atoms spanned | Largest shares |
|---|---|---|---|---|
| 347 | 0.12 | 1.00 | 2.7 | F2 58%, F66 13%, F56 7% |
| 348 | 2.03 | 1.00 | 5.1 | In85 36%, In80 21%, F19 10% |
| 349 | 5.82 | 0.00 | 7.4 | In80 26%, In85 23%, In83 7% |

VASP's potentials at the atoms were these, in eV.

```
       1 -81.2106       2 -80.8378       3 -82.1337       4 -82.1063       5 -81.8536
       6 -81.7782       7 -82.1241       8 -81.4437       9 -81.7188      10 -81.4692
      11 -81.6707      12 -81.8893      13 -81.0205      14 -82.1401      15 -82.3630
      16 -81.8350      17 -81.9558      18 -81.9637      19 -81.3371      20 -82.0753
      21 -82.3346      22 -82.3700      23 -81.5562      24 -82.5439      25 -82.3152
      26 -82.1778      27 -82.6041      28 -82.6091      29 -82.0407      30 -81.9021
      31 -81.6022      32 -82.1953      33 -81.6075      34 -81.1697      35 -80.9031
      36 -82.1128      37 -82.1400      38 -81.9324      39 -81.8854      40 -82.0776
      41 -81.5816      42 -81.6934      43 -81.5084      44 -81.6784      45 -81.8713
      46 -81.1123      47 -82.8549      48 -82.5946      49 -82.0254      50 -81.9607
      51 -81.9631      52 -81.4717      53 -82.1394      54 -82.3755      55 -82.2227
      56 -81.4310      57 -82.2938      58 -82.5345      59 -82.1698      60 -82.5781
      61 -82.5454      62 -82.4419      63 -82.1533      64 -81.8483      65 -82.7149
      66 -81.6287      67 -40.9296      68 -40.9880      69 -41.2964      70 -40.9677
      71 -40.7883      72 -41.2882      73 -53.4100      74 -53.8971      75 -53.8688
      76 -53.4237      77 -53.9870      78 -53.8154      79-104.3267      80-104.4171
      81-104.7795      82-104.2951      83-104.5829      84-104.7020      85-104.4504
      86 -39.5273      87 -39.5988      88 -39.5267      89 -39.4620      90 -39.6790
      91 -39.5785
```

The point-charge model gives +0.179 eV for the images. Beyond 4.31 Å the 64 far atoms' potentials differ from the model's by −0.223 V, with a scatter of 0.137 V. So E_corr = 0.179 − (+1)(−0.223) = +0.402 eV.

E_defect − E_perfect = −954.7053 − (−931.5438) = −23.161 eV.

With the second sampling of k the same atoms gave this.

```
   1 F= -.95468466E+03 E0= -.95468466E+03  d E =-.427059E-22
```

There the difference is −954.6847 − (−931.5224) = −23.162 eV. The error bar is √(0.001² + 0.137² + 0.001²), which is rounded to 0.14 eV.

Against the pure elements, with E_F = 0, E_f = −23.161 + (0.402) − (−22.216) + (+1)(−3.012) = −3.56 ± 0.14 eV. It becomes −3.56 − (−11.05) = 7.50 eV when F-rich and −3.56 − (0.04) = −3.60 eV when F-poor.

Another start ended at nearly the same energy, in 55 min of wall time on 16 CPU cores.

```
1 F= -.95469433E+03 E0= -.95469433E+03  d E =-.247378E-31
```

##### Its transition levels

Its lowest states cross where E_F = (−3.56 − (−12.32))/2 = 4.38 eV, from +3 to +1.

#### The In-on-Sm antisite, on site Sm1

##### Charge 0

VASP printed this energy after each step of the relaxation, in eV, and then these last iterations.

```
   1 F= -.91773676E+03 E0= -.91773676E+03  d E =-.301491E-39
   1 F= -.91785449E+03 E0= -.91785449E+03  d E =-.917854E+03
   2 F= -.91788346E+03 E0= -.91788346E+03  d E =-.917883E+03
   3 F= -.91789700E+03 E0= -.91789700E+03  d E =-.917897E+03
   4 F= -.91790292E+03 E0= -.91790292E+03  d E =-.917903E+03
   5 F= -.91790593E+03 E0= -.91790593E+03  d E =-.917906E+03
   6 F= -.91790802E+03 E0= -.91790802E+03  d E =-.917908E+03
   7 F= -.91790823E+03 E0= -.91790823E+03  d E =-.917908E+03
   1 F= -.91790892E+03 E0= -.91790892E+03  d E =-.161629E-19
   1 F= -.91769959E+03 E0= -.91769959E+03  d E =-.704377E-64
   1 F= -.91790928E+03 E0= -.91790928E+03  d E =-.825895E-24
   1 F= -.91791067E+03 E0= -.91791067E+03  d E =-.424421E-19

       N       E                     dE             d eps       ncg     rms          rms(c)
DAV:   1    -0.917998798460E+03   -0.91800E+03   -0.58373E+00   784   0.660E+00    0.170E+00
DAV:   2    -0.917951796089E+03    0.47002E-01   -0.40531E-01   980   0.195E+00    0.107E+00
DAV:   3    -0.917917560542E+03    0.34236E-01   -0.31614E-02   928   0.970E-01    0.527E-01
DAV:   4    -0.917909138986E+03    0.84216E-02   -0.61595E-02   856   0.108E+00    0.168E-01
DAV:   5    -0.917910752745E+03   -0.16138E-02   -0.22187E-02   984   0.396E-01    0.227E-01
DAV:   6    -0.917910666759E+03    0.85985E-04   -0.85184E-04   608   0.966E-02
   1 F= -.91791067E+03 E0= -.91791067E+03  d E =-.424421E-19

  free  energy   TOTEN  =      -917.91066676 eV
  energy  without entropy=     -917.91066676  energy(sigma->0) =     -917.91066676
```

At this charge every ion could keep its nominal one. It started from PET-OMat's structure, slightly shaken. In 12 steps F fell by 0.17 eV, E0 ended at −917.9107 eV, and the largest force ended at 0.052 eV/Å. Its electrons are even in number, and this run had no unpaired spins. The relaxation and the second sampling of k took 37 min of wall time on 16 CPU cores.

Its atoms are F 1 to 66, Mg 67 to 72, Sc 73 to 78, In 79 to 85 and Sm 86 to 90. These are the relaxed atoms nearest to the defect, and any others that moved far.

| Atom | From the defect (Å) | Offset x, y, z (Å) | Moved (Å) |
|---|---|---|---|
| In79 (the defect's) | 0.00 | 0.00 0.00 0.00 | 0.22 |
| F35 | 2.04 | 1.53 0.05 1.35 | 0.14 |
| F34 | 2.05 | −1.37 0.07 −1.52 | 0.47 |
| F5 | 2.14 | 0.47 2.07 −0.23 | 0.54 |
| F59 | 2.15 | 0.33 −2.12 0.02 | 0.06 |
| F44 | 2.22 | 1.35 −0.68 −1.62 | 0.40 |
| F66 | 2.25 | −1.35 −1.19 1.35 | 0.04 |
| F6 | 2.27 | −1.31 1.35 1.26 | 0.13 |
| Mg71 | 3.41 | −2.28 0.10 2.53 | 0.05 |
| F10 | 3.45 | 0.88 1.59 −2.93 | 0.85 |
| F23 | 3.64 | −0.66 0.16 3.58 | 0.10 |
| Sc76 | 3.65 | −1.00 −3.31 1.16 | 0.08 |
| Sc73 | 3.70 | −0.88 3.41 1.13 | 0.12 |
| Sm90 | 3.89 | 1.40 −3.19 −1.72 | 0.10 |
| F13 | 5.29 | 1.20 0.04 −5.16 | 0.37 |

VASP's levels round the last filled one were these, in eV.

```
 k-point     1 :       0.2300    0.2280   -0.4580
  band No.  band energies     occupation
    338      -2.0107      2.00000
    339      -1.9692      2.00000
    340      -1.9636      2.00000
    341      -1.9268      2.00000
    342      -1.8052      2.00000
    343      -1.7182      2.00000
    344       4.4452      0.00000
    345       4.8916      0.00000
    346       4.9764      0.00000
    347       5.0383      0.00000
    348       5.0989      0.00000
    349       5.1141      0.00000
```

The mean potential at the atoms differs from the perfect cell's so that −0.040 eV is added to each, and the perfect cell's highest filled level, −1.898 eV, is taken away. The shares are from VASP's projections on the atoms.

| Band | Level (eV) | Filling | Atoms spanned | Largest shares |
|---|---|---|---|---|
| 343 | 0.14 | 1.00 | 2.7 | F13 54%, F10 27%, F55 8% |
| 344 | 6.30 | 0.00 | 11.2 | In84 16%, In81 15%, In83 15% |

E_defect − E_perfect = −917.9107 − (−931.5438) = 13.633 eV.

With the second sampling of k the same atoms gave this.

```
   1 F= -.91788997E+03 E0= -.91788997E+03  d E =-.181147E-20
```

There the difference is −917.8900 − (−931.5224) = 13.632 eV. The error bar is √(0.001² + 0.002²), which is rounded to 0.01 eV.

Against the pure elements, with E_F = 0, E_f = 13.633 + (−29.495) − (−22.216) = 6.35 ± 0.01 eV. It becomes 6.35 + (−17.98) − (−11.05) = −0.57 eV when F-rich and 6.35 + (−6.88) − (0.04) = −0.57 eV when F-poor.

Another start, from the atoms of charge −1, ended at nearly the same energy, in 26 min of wall time on 16 CPU cores.

```
1 F= -.91790781E+03 E0= -.91790781E+03  d E =-.433446E-15
```

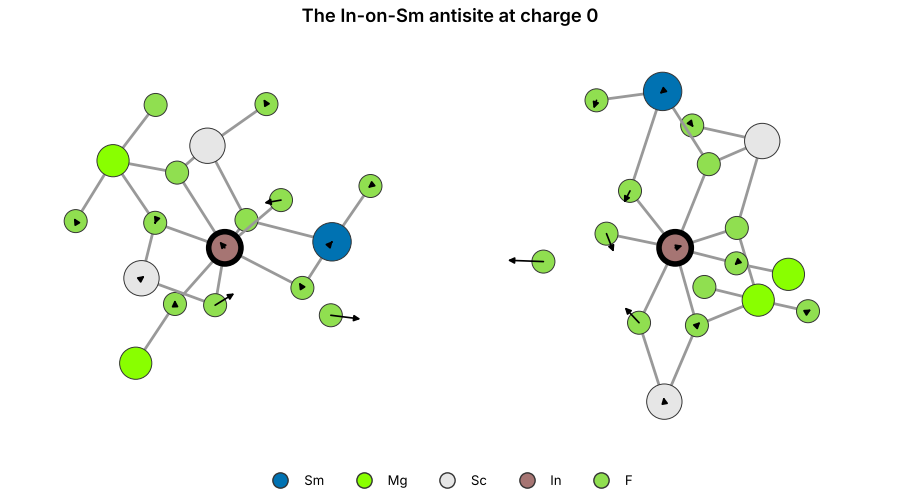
The relaxed atoms within 4.1 Å of the In-on-Sm antisite at charge 0, in two views. The defect's own atom has a thick black ring. An arrow starts at an atom's new place and shows the move that brought it there, at true scale, where that is over 0.1 Å.

##### Charge −1, from the atoms of charge 0

VASP printed this energy after each step of the relaxation, in eV, and then these last iterations.

```
   1 F= -.91330244E+03 E0= -.91330231E+03  d E =-.247354E-03  mag=    -1.0000
   1 F= -.91348016E+03 E0= -.91348016E+03  d E =-.913480E+03  mag=    -1.0000
   2 F= -.91355389E+03 E0= -.91355389E+03  d E =-.913554E+03  mag=    -1.0000
   3 F= -.91356416E+03 E0= -.91356416E+03  d E =-.913564E+03  mag=    -1.0000
   4 F= -.91358487E+03 E0= -.91358487E+03  d E =-.913585E+03  mag=    -1.0000
   5 F= -.91313678E+03 E0= -.91313678E+03  d E =-.913137E+03  mag=    -1.0000
   6 F= -.91359826E+03 E0= -.91359826E+03  d E =-.913598E+03  mag=    -1.0000
   7 F= -.91355181E+03 E0= -.91355181E+03  d E =-.913552E+03  mag=    -1.0000
   8 F= -.91361247E+03 E0= -.91361247E+03  d E =-.913612E+03  mag=    -1.0000
   9 F= -.91363022E+03 E0= -.91363022E+03  d E =-.913630E+03  mag=    -1.0000
  10 F= -.91360867E+03 E0= -.91360867E+03  d E =-.913609E+03  mag=    -1.0000
  11 F= -.91367052E+03 E0= -.91367052E+03  d E =-.913671E+03  mag=    -1.0000
  12 F= -.91367959E+03 E0= -.91367959E+03  d E =-.913680E+03  mag=    -1.0000
  13 F= -.91369981E+03 E0= -.91369981E+03  d E =-.913700E+03  mag=    -1.0000
  14 F= -.91359459E+03 E0= -.91359459E+03  d E =-.913595E+03  mag=    -1.0000
  15 F= -.91370817E+03 E0= -.91370817E+03  d E =-.913708E+03  mag=    -1.0000
  16 F= -.91370736E+03 E0= -.91370736E+03  d E =-.913707E+03  mag=    -1.0000
  17 F= -.91365882E+03 E0= -.91365882E+03  d E =-.913659E+03  mag=    -1.0000
  18 F= -.91371289E+03 E0= -.91371289E+03  d E =-.913713E+03  mag=    -1.0000
  19 F= -.91371945E+03 E0= -.91371945E+03  d E =-.913719E+03  mag=    -1.0000
  20 F= -.91344088E+03 E0= -.91344088E+03  d E =-.913441E+03  mag=    -1.0000
  21 F= -.91372123E+03 E0= -.91372123E+03  d E =-.913721E+03  mag=    -1.0000
  22 F= -.91361930E+03 E0= -.91361930E+03  d E =-.913619E+03  mag=    -1.0000
  23 F= -.91371907E+03 E0= -.91371907E+03  d E =-.913719E+03  mag=    -1.0000
  24 F= -.91372107E+03 E0= -.91372107E+03  d E =-.913721E+03  mag=    -1.0000
  25 F= -.91344163E+03 E0= -.91344163E+03  d E =-.913442E+03  mag=    -1.0000
  26 F= -.91372515E+03 E0= -.91372515E+03  d E =-.913725E+03  mag=    -1.0000
   1 F= -.91372629E+03 E0= -.91372629E+03  d E =-.296330E-15  mag=    -1.0000
   1 F= -.91371263E+03 E0= -.91371263E+03  d E =-.308196E-11  mag=    -1.0000

       N       E                     dE             d eps       ncg     rms          rms(c)
DAV:   1    -0.913712620241E+03   -0.91371E+03   -0.12713E-04   808   0.469E-02    0.112E-02
DAV:   2    -0.913712624307E+03   -0.40664E-05   -0.41075E-05   784   0.248E-02    0.979E-03
DAV:   3    -0.913712625940E+03   -0.16329E-05   -0.21488E-05   784   0.171E-02
   1 F= -.91371263E+03 E0= -.91371263E+03  d E =-.308196E-11  mag=    -1.0000

  free  energy   TOTEN  =      -913.71262594 eV
  energy  without entropy=     -913.71262594  energy(sigma->0) =     -913.71262594
```

It has 1 electron more than the nominal charges would give. It started from an earlier relaxed structure of charge 0, whose atoms had ended in other places. In 29 steps F fell by 0.41 eV, E0 ended at −913.7126 eV, and the largest force ended at 0.242 eV/Å. The cell's moment is −1.00 μB. The relaxation and the second sampling of k took 73 min of wall time on 16 CPU cores.

Its atoms are F 1 to 66, Mg 67 to 72, Sc 73 to 78, In 79 to 85 and Sm 86 to 90. These are the relaxed atoms nearest to the defect, and any others that moved far or hold much spin, with the moments that VASP found in their spheres.

| Atom | From the defect (Å) | Offset x, y, z (Å) | Moved (Å) | Moment (μB) |
|---|---|---|---|---|
| In79 (the defect's) | 0.00 | 0.00 0.00 0.00 | 0.21 | 0.00 |
| F34 | 2.04 | −1.39 0.21 −1.48 | 0.62 | 0.00 |
| F35 | 2.05 | 1.51 0.10 1.39 | 0.19 | 0.00 |
| F5 | 2.14 | 0.45 2.08 −0.24 | 0.55 | 0.00 |
| F59 | 2.16 | 0.43 −2.11 0.12 | 0.09 | 0.00 |
| F44 | 2.18 | 1.35 −0.63 −1.59 | 0.46 | 0.00 |
| F66 | 2.24 | −1.33 −1.17 1.38 | 0.04 | 0.00 |
| F6 | 2.29 | −1.31 1.36 1.29 | 0.11 | 0.00 |
| Mg71 | 3.41 | −2.32 0.11 2.50 | 0.07 | 0.00 |
| F10 | 3.60 | 0.94 1.64 −3.06 | 1.00 | 0.00 |
| F41 | 3.61 | −0.58 −2.43 −2.60 | 0.64 | −0.05 |
| Sc76 | 3.64 | −0.96 −3.30 1.19 | 0.04 | 0.00 |
| F23 | 3.68 | −0.72 0.16 3.61 | 0.15 | 0.00 |
| Sc73 | 3.69 | −0.88 3.42 1.07 | 0.14 | 0.00 |
| F9 | 3.87 | −2.31 −3.10 −0.23 | 0.37 | 0.00 |
| F1 | 4.43 | 4.02 −0.57 −1.78 | 0.33 | 0.00 |
| F3 | 4.52 | 3.34 2.00 −2.28 | 0.73 | −0.02 |
| F13 | 5.32 | 1.24 −0.02 −5.17 | 0.43 | 0.00 |
| In83 | 5.82 | −1.49 −3.26 −4.59 | 0.08 | −0.44 |

VASP's levels round the last filled one were these, in eV.

```
 spin component 1
 k-point     1 :       0.2300    0.2280   -0.4580
  band No.  band energies     occupation
    338      -1.9218      1.00000
    339      -1.7929      1.00000
    340      -1.7556      1.00000
    341      -1.6436      1.00000
    342      -1.5606      1.00000
    343      -1.4945      1.00000
    344       4.0766      0.00000
    345       4.7252      0.00000
    346       4.8913      0.00000
    347       4.9326      0.00000
    348       4.9579      0.00000
    349       4.9777      0.00000
 spin component 2
 k-point     1 :       0.2300    0.2280   -0.4580
  band No.  band energies     occupation
    339      -1.8140      1.00000
    340      -1.7807      1.00000
    341      -1.6554      1.00000
    342      -1.5663      1.00000
    343      -1.5028      1.00000
    344       3.2444      1.00000
    345       4.6858      0.00000
    346       4.8645      0.00000
    347       4.9009      0.00000
    348       4.9549      0.00000
    349       4.9774      0.00000
    350       5.0382      0.00000
```

The mean potential at the atoms differs from the perfect cell's so that −0.060 eV is added to each, and the perfect cell's highest filled level, −1.898 eV, is taken away. The shares are from VASP's projections on the atoms.

| Spin | Band | Level (eV) | Filling | Atoms spanned | Largest shares |
|---|---|---|---|---|---|
| up | 341 | 0.19 | 1.00 | 4.2 | F13 45%, F10 14%, F3 11% |
| up | 342 | 0.28 | 1.00 | 5.4 | F13 30%, F8 19%, F1 18% |
| up | 343 | 0.34 | 1.00 | 5.1 | F10 33%, F13 22%, F3 14% |
| up | 344 | 5.91 | 0.00 | 4.3 | In83 46%, In84 7%, In81 5% |
| down | 341 | 0.18 | 1.00 | 4 | F13 46%, F10 15%, F3 10% |
| down | 342 | 0.27 | 1.00 | 5.3 | F13 31%, F8 20%, F1 18% |
| down | 343 | 0.33 | 1.00 | 5 | F10 33%, F13 24%, F3 13% |
| down | 344 | 5.08 | 1.00 | 3.2 | In83 54%, F51 7%, F41 7% |
| down | 345 | 6.52 | 0.00 | 15.6 | In82 15%, In85 14%, In84 9% |

The extra carrier sits on In83, 5.8 Å away, so this state is a polaron at a distance from the defect, and a nearer ion might bind it more strongly.

VASP's potentials at the atoms were these, in eV.

```
       1 -81.2439       2 -81.3278       3 -81.3614       4 -82.0196       5 -82.6756
       6 -82.5153       7 -82.4228       8 -81.4919       9 -81.9084      10 -81.1432
      11 -82.0266      12 -81.7589      13 -80.9416      14 -82.5048      15 -82.4982
      16 -82.0127      17 -81.9065      18 -82.0685      19 -81.8172      20 -81.6347
      21 -82.4634      22 -82.5102      23 -81.9877      24 -82.3724      25 -82.6218
      26 -82.5481      27 -82.7743      28 -82.7551      29 -82.0944      30 -82.3878
      31 -81.9687      32 -82.6498      33 -82.0712      34 -82.0013      35 -81.8056
      36 -82.4594      37 -82.3138      38 -82.5482      39 -82.2417      40 -82.3001
      41 -81.3233      42 -82.2317      43 -81.7826      44 -81.9184      45 -81.8357
      46 -81.3196      47 -82.5836      48 -82.5570      49 -81.9619      50 -82.0058
      51 -81.8771      52 -81.6857      53 -81.8919      54 -82.3882      55 -82.3684
      56 -81.9814      57 -82.4350      58 -82.6932      59 -82.7808      60 -82.7000
      61 -82.7385      62 -82.1147      63 -82.3980      64 -82.1217      65 -82.6730
      66 -82.4126      67 -41.0163      68 -41.4846      69 -41.5706      70 -41.1206
      71 -41.3592      72 -41.5624      73 -54.0055      74 -53.8684      75 -54.0984
      76 -53.8144      77 -53.8686      78 -54.1235      79-104.7956      80-104.3887
      81-104.5419      82-104.8198      83-103.6823      84-104.5822      85-104.8396
      86 -39.4549      87 -39.6846      88 -40.0566      89 -40.1543      90 -40.1670
```

The point-charge model gives +0.179 eV for the images. Beyond 4.31 Å the 68 far atoms' potentials differ from the model's by −0.184 V, with a scatter of 0.291 V. So E_corr = 0.179 − (−1)(−0.184) = −0.005 eV.

E_defect − E_perfect = −913.7126 − (−931.5438) = 17.831 eV.

With the second sampling of k the same atoms gave this.

```
   1 F= -.91369257E+03 E0= -.91369257E+03  d E =-.216781E-17  mag=    -1.0000
```

There the difference is −913.6926 − (−931.5224) = 17.830 eV. The error bar is √(0.001² + 0.291² + 0.020²), which is rounded to 0.29 eV.

Against the pure elements, with E_F = 0, E_f = 17.831 + (−0.005) + (−29.495) − (−22.216) + (−1)(−3.012) = 13.56 ± 0.29 eV. It becomes 13.56 + (−17.98) − (−11.05) = 6.63 eV when F-rich and 13.56 + (−6.88) − (0.04) = 6.64 eV when F-poor.

##### Charge −1, another start

VASP printed this energy after each step of the relaxation, in eV, and then these last iterations.

```
   1 F= -.91304823E+03 E0= -.91304823E+03  d E =-.762110E-57  mag=     1.0000
   1 F= -.91343029E+03 E0= -.91343029E+03  d E =-.913430E+03  mag=     1.0000
   2 F= -.91364877E+03 E0= -.91364877E+03  d E =-.913649E+03  mag=     1.0000
   3 F= -.91368056E+03 E0= -.91368056E+03  d E =-.913681E+03  mag=     1.0000
   4 F= -.91371821E+03 E0= -.91371821E+03  d E =-.913718E+03  mag=     1.0000
   5 F= -.91375779E+03 E0= -.91375779E+03  d E =-.913758E+03  mag=     1.0000
   6 F= -.91377575E+03 E0= -.91377575E+03  d E =-.913776E+03  mag=     1.0000
   7 F= -.91372381E+03 E0= -.91372381E+03  d E =-.913724E+03  mag=     1.0000
   8 F= -.91378520E+03 E0= -.91378520E+03  d E =-.913785E+03  mag=     1.0000
   9 F= -.91378564E+03 E0= -.91378564E+03  d E =-.913786E+03  mag=     1.0000
  10 F= -.91367174E+03 E0= -.91367174E+03  d E =-.913672E+03  mag=     1.0000
  11 F= -.91377886E+03 E0= -.91377886E+03  d E =-.913779E+03  mag=     1.0000
  12 F= -.91378573E+03 E0= -.91378573E+03  d E =-.913786E+03  mag=     1.0000
  13 F= -.91365199E+03 E0= -.91365199E+03  d E =-.913652E+03  mag=     1.0000
  14 F= -.91378667E+03 E0= -.91378667E+03  d E =-.913787E+03  mag=     1.0000
  15 F= -.91378331E+03 E0= -.91378331E+03  d E =-.913783E+03  mag=     1.0000
   1 F= -.91378422E+03 E0= -.91378422E+03  d E =-.308023E-56  mag=     1.0000

       N       E                     dE             d eps       ncg     rms          rms(c)
DAV:   1    -0.913784222793E+03   -0.91378E+03   -0.22560E-05   760   0.151E-02    0.526E-03
DAV:   2    -0.913784223265E+03   -0.47233E-06   -0.62736E-06   712   0.116E-02    0.443E-03
DAV:   3    -0.913784223588E+03   -0.32295E-06   -0.28927E-06   712   0.557E-03
   1 F= -.91378422E+03 E0= -.91378422E+03  d E =-.308023E-56  mag=     1.0000

  free  energy   TOTEN  =      -913.78422359 eV
  energy  without entropy=     -913.78422359  energy(sigma->0) =     -913.78422359
```

It has 1 electron more than the nominal charges would give. It started from the perfect crystal's positions, with the bonds round one or two ions bent to hold the extra charge, slightly shaken. In 17 steps F fell by 0.74 eV, E0 ended at −913.7842 eV, and the largest force ended at 0.343 eV/Å. The cell's moment is 1.00 μB. The relaxation and the second sampling of k took 54 min of wall time on 16 CPU cores.

Its atoms are F 1 to 66, Mg 67 to 72, Sc 73 to 78, In 79 to 85 and Sm 86 to 90. These are the relaxed atoms nearest to the defect, and any others that moved far or hold much spin, with the moments that VASP found in their spheres.

| Atom | From the defect (Å) | Offset x, y, z (Å) | Moved (Å) | Moment (μB) |
|---|---|---|---|---|
| In79 (the defect's) | 0.00 | 0.00 0.00 0.00 | 0.14 | 0.49 |
| F35 | 2.17 | 1.53 −0.06 1.53 | 0.15 | 0.04 |
| F59 | 2.23 | 0.28 −2.20 0.24 | 0.12 | 0.03 |
| F5 | 2.31 | 0.58 2.21 0.30 | 0.18 | 0.04 |
| F34 | 2.31 | −1.01 −0.63 −1.98 | 0.56 | 0.07 |
| F44 | 2.35 | 1.71 −0.94 −1.31 | 0.13 | 0.02 |
| F66 | 2.64 | −1.43 −1.36 1.75 | 0.22 | 0.02 |
| F6 | 2.64 | −1.40 1.44 1.71 | 0.24 | 0.03 |
| F10 | 2.78 | 0.92 1.35 −2.24 | 0.38 | 0.01 |
| Mg71 | 3.58 | −2.27 0.05 2.77 | 0.03 | 0.00 |
| Sc76 | 3.77 | −0.99 −3.34 1.45 | 0.03 | 0.00 |
| Sc73 | 3.77 | −0.87 3.38 1.43 | 0.06 | 0.00 |
| Sm90 | 3.85 | 1.45 −3.28 −1.41 | 0.07 | 0.00 |
| F42 | 3.97 | −2.01 3.42 −0.21 | 0.04 | 0.00 |

VASP's levels round the last filled one were these, in eV.

```
 spin component 1
 k-point     1 :       0.2300    0.2280   -0.4580
  band No.  band energies     occupation
    339      -1.7456      1.00000
    340      -1.7368      1.00000
    341      -1.6067      1.00000
    342      -1.4821      1.00000
    343      -1.3989      1.00000
    344       2.8824      1.00000
    345       4.3734      0.00000
    346       4.8975      0.00000
    347       4.9796      0.00000
    348       5.1484      0.00000
    349       5.1513      0.00000
    350       5.1663      0.00000
 spin component 2
 k-point     1 :       0.2300    0.2280   -0.4580
  band No.  band energies     occupation
    338      -1.8423      1.00000
    339      -1.7260      1.00000
    340      -1.6632      1.00000
    341      -1.5441      1.00000
    342      -1.4432      1.00000
    343      -1.3529      1.00000
    344       4.0236      0.00000
    345       4.3829      0.00000
    346       4.8982      0.00000
    347       4.9882      0.00000
    348       5.1498      0.00000
    349       5.1516      0.00000
```

The mean potential at the atoms differs from the perfect cell's so that −0.057 eV is added to each, and the perfect cell's highest filled level, −1.898 eV, is taken away. The shares are from VASP's projections on the atoms.

| Spin | Band | Level (eV) | Filling | Atoms spanned | Largest shares |
|---|---|---|---|---|---|
| up | 340 | 0.10 | 1.00 | 5.5 | F34 32%, F2 25%, F66 9% |
| up | 341 | 0.23 | 1.00 | 2.4 | F34 61%, F10 20%, F11 4% |
| up | 342 | 0.36 | 1.00 | 1.5 | F35 80%, F44 3%, F39 3% |
| up | 343 | 0.44 | 1.00 | 1.5 | F35 82%, F5 5%, F33 4% |
| up | 344 | 4.72 | 1.00 | 2.6 | In79 61%, F34 10%, F5 6% |
| up | 345 | 6.21 | 0.00 | 10.7 | In81 18%, In84 16%, In80 13% |
| down | 339 | 0.12 | 1.00 | 3.5 | F2 49%, F66 20%, F6 8% |
| down | 340 | 0.18 | 1.00 | 2.2 | F34 66%, F41 8%, F44 5% |
| down | 341 | 0.30 | 1.00 | 2.3 | F34 63%, F10 18%, F11 4% |
| down | 342 | 0.40 | 1.00 | 1.5 | F35 80%, F34 3%, F44 3% |
| down | 343 | 0.49 | 1.00 | 1.5 | F35 82%, F5 5%, F33 3% |
| down | 344 | 5.87 | 0.00 | 2.6 | In79 60%, F34 7%, F35 5% |

VASP's potentials at the atoms were these, in eV.

```
       1 -81.5474       2 -81.1400       3 -82.3573       4 -82.4817       5 -81.9468
       6 -81.6203       7 -82.1630       8 -81.8555       9 -81.9674      10 -81.4328
      11 -81.9975      12 -82.0394      13 -81.4094      14 -82.6773      15 -82.7247
      16 -82.4067      17 -82.1629      18 -82.3023      19 -81.9764      20 -82.3644
      21 -82.6700      22 -82.7015      23 -81.7234      24 -82.4850      25 -82.4513
      26 -82.3319      27 -82.6584      28 -82.5771      29 -82.0473      30 -82.3244
      31 -81.9795      32 -82.4592      33 -81.8004      34 -80.9647      35 -80.7270
      36 -82.4596      37 -82.4993      38 -82.2146      39 -82.0286      40 -82.0711
      41 -81.9318      42 -82.0824      43 -81.8437      44 -81.7979      45 -82.0226
      46 -81.4384      47 -82.6784      48 -82.7325      49 -82.3262      50 -82.1970
      51 -82.3684      52 -81.9117      53 -82.3231      54 -82.6682      55 -82.6430
      56 -81.7387      57 -82.3848      58 -82.4436      59 -82.3113      60 -82.5637
      61 -82.6118      62 -82.0635      63 -82.2584      64 -81.9862      65 -82.4862
      66 -81.5626      67 -41.2570      68 -41.1529      69 -41.5568      70 -41.2943
      71 -40.7831      72 -41.5645      73 -53.5393      74 -54.0007      75 -53.9198
      76 -53.5218      77 -53.9792      78 -53.9129      79-103.6350      80-104.6836
      81-104.8911      82-104.6619      83-104.6338      84-104.8563      85-104.7349
      86 -39.8595      87 -39.8340      88 -39.8574      89 -39.9283      90 -39.9784
```

The point-charge model gives +0.179 eV for the images. Beyond 4.31 Å the 66 far atoms' potentials differ from the model's by −0.081 V, with a scatter of 0.057 V. So E_corr = 0.179 − (−1)(−0.081) = +0.098 eV.

E_defect − E_perfect = −913.7842 − (−931.5438) = 17.760 eV.

With the second sampling of k the same atoms gave this.

```
   1 F= -.91376146E+03 E0= -.91376146E+03  d E =-.712506E-22  mag=     1.0000
```

There the difference is −913.7615 − (−931.5224) = 17.761 eV. The error bar is √(0.001² + 0.057² + 0.009²), which is rounded to 0.06 eV.

Against the pure elements, with E_F = 0, E_f = 17.760 + (0.098) + (−29.495) − (−22.216) + (−1)(−3.012) = 13.59 ± 0.06 eV. It becomes 13.59 + (−17.98) − (−11.05) = 6.67 eV when F-rich and 13.59 + (−6.88) − (0.04) = 6.67 eV when F-poor. The first start shown for this charge has a formation energy lower by 0.031 eV, and that one counts.

##### Charge −2

VASP printed this energy after each step of the relaxation, in eV, and then these last iterations.

```
   1 F= -.90852514E+03 E0= -.90852446E+03  d E =-.134744E-02
   1 F= -.90892637E+03 E0= -.90892585E+03  d E =-.908926E+03
   2 F= -.90907689E+03 E0= -.90907681E+03  d E =-.909077E+03
   3 F= -.90924116E+03 E0= -.90924116E+03  d E =-.909241E+03
   4 F= -.90916435E+03 E0= -.90916435E+03  d E =-.909164E+03
   5 F= -.90931348E+03 E0= -.90931347E+03  d E =-.909313E+03
   6 F= -.90946547E+03 E0= -.90946545E+03  d E =-.909465E+03
   7 F= -.90966875E+03 E0= -.90966875E+03  d E =-.909669E+03
   8 F= -.90985260E+03 E0= -.90985260E+03  d E =-.909853E+03
   9 F= -.91003276E+03 E0= -.91003276E+03  d E =-.910033E+03
  10 F= -.91009193E+03 E0= -.91009193E+03  d E =-.910092E+03
  11 F= -.91036604E+03 E0= -.91036604E+03  d E =-.910366E+03
  12 F= -.91042014E+03 E0= -.91042014E+03  d E =-.910420E+03
  13 F= -.91049816E+03 E0= -.91049816E+03  d E =-.910498E+03
  14 F= -.91055673E+03 E0= -.91055673E+03  d E =-.910557E+03
  15 F= -.91060930E+03 E0= -.91060930E+03  d E =-.910609E+03
  16 F= -.91070742E+03 E0= -.91070742E+03  d E =-.910707E+03
  17 F= -.91078851E+03 E0= -.91078851E+03  d E =-.910789E+03
  18 F= -.91084621E+03 E0= -.91084621E+03  d E =-.910846E+03
  19 F= -.91091304E+03 E0= -.91091304E+03  d E =-.910913E+03
  20 F= -.91092329E+03 E0= -.91092329E+03  d E =-.910923E+03
  21 F= -.91102067E+03 E0= -.91102067E+03  d E =-.911021E+03
  22 F= -.91103345E+03 E0= -.91103345E+03  d E =-.911033E+03
  23 F= -.91104864E+03 E0= -.91104864E+03  d E =-.911049E+03
  24 F= -.91105960E+03 E0= -.91105960E+03  d E =-.911060E+03
  25 F= -.91106607E+03 E0= -.91106607E+03  d E =-.911066E+03
  26 F= -.91107201E+03 E0= -.91107201E+03  d E =-.911072E+03
  27 F= -.91107531E+03 E0= -.91107531E+03  d E =-.911075E+03
   1 F= -.91107697E+03 E0= -.91107697E+03  d E =-.380558E-17

       N       E                     dE             d eps       ncg     rms          rms(c)
...
DAV:   2    -0.911147894766E+03    0.11383E+00   -0.57637E-01   848   0.227E+00    0.148E+00
DAV:   3    -0.911077028544E+03    0.70866E-01   -0.12575E-01   832   0.136E+00    0.488E-01
DAV:   4    -0.911076966018E+03    0.62526E-04   -0.75412E-02   816   0.737E-01    0.251E-01
DAV:   5    -0.911077108938E+03   -0.14292E-03   -0.91446E-03   984   0.268E-01    0.184E-01
DAV:   6    -0.911077105548E+03    0.33901E-05   -0.71201E-03   736   0.239E-01    0.127E-01
DAV:   7    -0.911076969875E+03    0.13567E-03   -0.13440E-03   712   0.127E-01
   1 F= -.91107697E+03 E0= -.91107697E+03  d E =-.380558E-17

  free  energy   TOTEN  =      -911.07696987 eV
  energy  without entropy=     -911.07696987  energy(sigma->0) =     -911.07696987
```

It has 2 electrons more than the nominal charges would give. It started from the perfect crystal's positions, slightly shaken. In 29 steps F fell by 2.55 eV, E0 ended at −911.0770 eV, and the largest force ended at 0.044 eV/Å. Its electrons are even in number, and this run had no unpaired spins. The relaxation and the second sampling of k took 68 min of wall time on 16 CPU cores.

Its atoms are F 1 to 66, Mg 67 to 72, Sc 73 to 78, In 79 to 85 and Sm 86 to 90. These are the relaxed atoms nearest to the defect, and any others that moved far.

| Atom | From the defect (Å) | Offset x, y, z (Å) | Moved (Å) |
|---|---|---|---|
| In79 (the defect's) | 0.00 | 0.00 0.00 0.00 | 0.46 |
| F35 | 2.32 | 1.69 −0.05 1.59 | 0.33 |
| F59 | 2.33 | 0.53 −2.25 0.31 | 0.21 |
| F5 | 2.37 | 0.81 2.20 0.36 | 0.27 |
| F6 | 2.59 | −1.06 1.41 1.90 | 0.34 |
| F66 | 2.65 | −1.08 −1.41 1.97 | 0.32 |
| F44 | 2.66 | 2.09 −1.01 −1.29 | 0.14 |
| F10 | 3.05 | 1.20 1.35 −2.46 | 0.70 |
| F34 | 3.16 | −0.64 −1.94 −2.42 | 1.84 |
| Mg71 | 3.50 | −1.93 0.02 2.92 | 0.07 |
| Sm89 | 3.68 | −2.23 −0.14 −2.92 | 0.33 |
| Sc73 | 3.71 | −0.61 3.35 1.47 | 0.11 |
| F11 | 3.71 | −3.28 −1.23 −1.22 | 0.26 |
| Sc76 | 3.76 | −0.70 −3.36 1.53 | 0.06 |
| F43 | 4.06 | −3.67 1.08 −1.37 | 0.65 |
| F23 | 4.17 | −0.45 0.09 4.15 | 0.32 |
| F1 | 4.96 | 4.68 −0.19 −1.64 | 0.31 |
| F13 | 5.04 | 1.54 −0.09 −4.80 | 0.38 |
| F41 | 5.20 | 0.50 −4.14 −3.10 | 1.34 |
| F49 | 6.45 | 0.36 −3.30 −5.54 | 0.32 |

VASP's levels round the last filled one were these, in eV.

```
 k-point     1 :       0.2300    0.2280   -0.4580
  band No.  band energies     occupation
    339      -1.7301      2.00000
    340      -1.7050      2.00000
    341      -1.6284      2.00000
    342      -0.9459      2.00000
    343      -0.8384      2.00000
    344       1.9973      2.00000
    345       4.4073      0.00000
    346       4.8136      0.00000
    347       4.9268      0.00000
    348       4.9912      0.00000
    349       4.9966      0.00000
    350       5.0103      0.00000
```

The mean potential at the atoms differs from the perfect cell's so that −0.055 eV is added to each, and the perfect cell's highest filled level, −1.898 eV, is taken away. The shares are from VASP's projections on the atoms.

| Band | Level (eV) | Filling | Atoms spanned | Largest shares |
|---|---|---|---|---|
| 339 | 0.11 | 1.00 | 7.2 | F34 31%, F44 13%, F50 11% |
| 340 | 0.14 | 1.00 | 5.6 | F41 36%, F34 15%, F46 12% |
| 341 | 0.21 | 1.00 | 4.2 | F41 42%, F43 16%, F34 16% |
| 342 | 0.90 | 1.00 | 1.2 | F35 90% |
| 343 | 1.00 | 1.00 | 1.3 | F35 89%, F5 4% |
| 344 | 3.84 | 1.00 | 2.3 | In79 66%, F5 6%, F59 5% |
| 345 | 6.25 | 0.00 | 11.6 | In81 18%, In84 18%, In80 10% |

VASP's potentials at the atoms were these, in eV.

```
       1 -81.4417       2 -81.2913       3 -82.1584       4 -81.9025       5 -81.7885
       6 -81.6409       7 -82.2305       8 -81.7369       9 -81.8170      10 -81.3497
      11 -81.9189      12 -81.9568      13 -81.2415      14 -82.8562      15 -82.9300
      16 -82.3508      17 -82.1091      18 -82.0758      19 -82.0206      20 -81.8578
      21 -82.7200      22 -82.7659      23 -81.8620      24 -82.6083      25 -82.6794
      26 -82.3301      27 -82.8933      28 -82.8135      29 -82.3133      30 -82.2962
      31 -82.1178      32 -82.6869      33 -81.7975      34 -81.3295      35 -80.1002
      36 -82.1634      37 -82.2858      38 -82.1586      39 -81.9522      40 -82.1824
      41 -81.3481      42 -81.8704      43 -81.5324      44 -81.3334      45 -82.0540
      46 -81.2706      47 -82.9334      48 -82.9157      49 -82.1449      50 -82.0041
      51 -82.0490      52 -82.0621      53 -82.3658      54 -82.7659      55 -82.7133
      56 -81.7200      57 -82.5350      58 -82.7173      59 -81.9200      60 -82.7621
      61 -82.8623      62 -82.3713      63 -82.3006      64 -82.0792      65 -82.7082
      66 -81.5392      67 -41.2172      68 -41.2599      69 -41.8304      70 -41.5415
      71 -40.8796      72 -41.7824      73 -53.5719      74 -54.1556      75 -54.0814
      76 -53.4053      77 -54.1484      78 -54.0705      79-102.7732      80-104.5757
      81-104.9322      82-104.8704      83-104.4043      84-104.9421      85-104.9744
      86 -39.7160      87 -39.6749      88 -39.8159      89 -40.3012      90 -39.8802
```

The point-charge model gives +0.715 eV for the images. Beyond 4.31 Å the 66 far atoms' potentials differ from the model's by −0.154 V, with a scatter of 0.194 V. So E_corr = 0.715 − (−2)(−0.154) = +0.408 eV.

E_defect − E_perfect = −911.0770 − (−931.5438) = 20.467 eV.

With the second sampling of k the same atoms gave this.

```
   1 F= -.91105582E+03 E0= -.91105582E+03  d E =-.877518E-18
```

There the difference is −911.0558 − (−931.5224) = 20.467 eV. The error bar is √(0.000² + 0.387² + 0.001²), which is rounded to 0.39 eV.

Against the pure elements, with E_F = 0, E_f = 20.467 + (0.408) + (−29.495) − (−22.216) + (−2)(−3.012) = 19.62 ± 0.39 eV. It becomes 19.62 + (−17.98) − (−11.05) = 12.69 eV when F-rich and 19.62 + (−6.88) − (0.04) = 12.69 eV when F-poor.

Another start, started with one In reduced by two, ended at nearly the same energy, in 48 min of wall time on 16 CPU cores.

```
1 F= -.91105798E+03 E0= -.91105798E+03  d E =-.264939E-19
```

##### Its transition levels

Its lowest states cross where E_F = (19.62 − (6.35))/2 = 6.63 eV, from 0 to −2.

#### The In-on-Mg antisite, on site Mg2

##### Charge +1

VASP printed this energy after each step of the relaxation, in eV, and then these last iterations.

```
   1 F= -.94676860E+03 E0= -.94676860E+03  d E =-.602485E-19
   1 F= -.94757902E+03 E0= -.94757902E+03  d E =-.947579E+03
   2 F= -.94791064E+03 E0= -.94791064E+03  d E =-.947911E+03
   3 F= -.94800215E+03 E0= -.94800215E+03  d E =-.948002E+03
   4 F= -.94803312E+03 E0= -.94803312E+03  d E =-.948033E+03
   5 F= -.94804597E+03 E0= -.94804597E+03  d E =-.948046E+03
   6 F= -.94805241E+03 E0= -.94805241E+03  d E =-.948052E+03
   7 F= -.94805886E+03 E0= -.94805886E+03  d E =-.948059E+03
   8 F= -.94806387E+03 E0= -.94806387E+03  d E =-.948064E+03
   9 F= -.94806735E+03 E0= -.94806735E+03  d E =-.948067E+03
  10 F= -.94806918E+03 E0= -.94806918E+03  d E =-.948069E+03
  11 F= -.94807029E+03 E0= -.94807029E+03  d E =-.948070E+03
   1 F= -.94807082E+03 E0= -.94807082E+03  d E =-.172446E-66
   1 F= -.94778275E+03 E0= -.94778275E+03  d E =-.775685E-31
   1 F= -.94807101E+03 E0= -.94807101E+03  d E =-.212704E-16

       N       E                     dE             d eps       ncg     rms          rms(c)
...
DAV:  17    -0.948084299846E+03   -0.72904E-02   -0.15021E-02   968   0.465E-01    0.491E+00
DAV:  18    -0.948078942880E+03    0.53570E-02   -0.61473E-03  1128   0.361E-01    0.381E+00
DAV:  19    -0.948075602055E+03    0.33408E-02   -0.64428E-03  1016   0.312E-01    0.269E+00
DAV:  20    -0.948070460262E+03    0.51418E-02   -0.27574E-02  1072   0.778E-01    0.186E-01
DAV:  21    -0.948071009708E+03   -0.54945E-03   -0.11384E-02   952   0.290E-01    0.127E-01
DAV:  22    -0.948071011001E+03   -0.12928E-05   -0.83060E-04   608   0.103E-01
   1 F= -.94807101E+03 E0= -.94807101E+03  d E =-.212704E-16

  free  energy   TOTEN  =      -948.07101100 eV
  energy  without entropy=     -948.07101100  energy(sigma->0) =     -948.07101100
```

At this charge every ion could keep its nominal one. It started from the perfect crystal's positions, slightly shaken. In 15 steps F fell by 1.30 eV, E0 ended at −948.0710 eV, and the largest force ended at 0.043 eV/Å. Its electrons are even in number, and this run had no unpaired spins. The relaxation and the second sampling of k took 40 min of wall time on 16 CPU cores.

Its atoms are F 1 to 66, Mg 67 to 71, Sc 72 to 77, In 78 to 84 and Sm 85 to 90. These are the relaxed atoms nearest to the defect, and any others that moved far.

| Atom | From the defect (Å) | Offset x, y, z (Å) | Moved (Å) |
|---|---|---|---|
| In81 (the defect's) | 0.00 | 0.00 0.00 0.00 | 0.03 |
| F35 | 2.01 | −1.66 −0.22 −1.12 | 0.17 |
| F56 | 2.04 | 1.81 0.19 0.93 | 0.19 |
| F33 | 2.07 | 0.96 −1.32 −1.26 | 0.09 |
| F25 | 2.09 | −1.03 1.28 1.29 | 0.11 |
| F39 | 2.10 | 0.86 1.29 −1.41 | 0.11 |
| F65 | 2.11 | −0.93 −1.25 1.42 | 0.16 |
| F7 | 3.30 | −0.07 3.30 0.00 | 0.21 |
| F40 | 3.32 | −0.17 −3.31 −0.02 | 0.16 |
| In80 | 3.52 | −2.47 0.03 2.51 | 0.16 |
| Sm88 | 3.73 | 2.47 −0.02 −2.79 | 0.16 |
| F23 | 3.87 | −3.75 0.09 0.95 | 0.08 |
| F62 | 3.93 | 1.40 0.07 3.67 | 0.23 |
| Sc75 | 3.93 | 1.43 3.40 −1.36 | 0.04 |

VASP's levels round the last filled one were these, in eV.

```
 k-point     1 :       0.2300    0.2280   -0.4580
  band No.  band energies     occupation
    342      -1.9324      2.00000
    343      -1.9090      2.00000
    344      -1.8883      2.00000
    345      -1.8605      2.00000
    346      -1.8390      2.00000
    347      -1.8124      2.00000
    348       4.3972      0.00000
    349       4.7514      0.00000
    350       5.0919      0.00000
    351       5.1264      0.00000
    352       5.1414      0.00000
    353       5.1890      0.00000
```

The mean potential at the atoms differs from the perfect cell's so that −0.130 eV is added to each, and the perfect cell's highest filled level, −1.898 eV, is taken away. The shares are from VASP's projections on the atoms.

| Band | Level (eV) | Filling | Atoms spanned | Largest shares |
|---|---|---|---|---|
| 347 | −0.04 | 1.00 | 2.2 | F2 67%, F66 9%, F38 5% |
| 348 | 6.17 | 0.00 | 9 | In81 26%, In84 15%, In80 11% |

VASP's potentials at the atoms were these, in eV.

```
       1 -81.4726       2 -81.1174       3 -82.2734       4 -82.2907       5 -82.3181
       6 -82.2577       7 -82.1747       8 -81.6798       9 -81.9435      10 -81.7060
      11 -82.0522      12 -81.6266      13 -81.2106      14 -82.2274      15 -82.2075
      16 -81.9733      17 -82.0006      18 -82.0810      19 -81.4840      20 -81.8583
      21 -82.1705      22 -82.1741      23 -81.8405      24 -82.2713      25 -83.2037
      26 -82.3507      27 -82.4566      28 -82.5635      29 -82.0178      30 -82.2889
      31 -81.7731      32 -82.5400      33 -82.7724      34 -81.6668      35 -82.2228
      36 -82.2386      37 -82.3312      38 -82.2397      39 -82.8280      40 -82.1780
      41 -81.6830      42 -82.0213      43 -81.8083      44 -81.9432      45 -81.6515
      46 -81.2787      47 -82.2119      48 -82.2454      49 -81.9562      50 -81.9920
      51 -82.0577      52 -81.4784      53 -81.8623      54 -82.1821      55 -82.1387
      56 -82.7792      57 -82.2776      58 -82.4912      59 -82.4492      60 -82.5598
      61 -82.4538      62 -81.8390      63 -82.2285      64 -81.7288      65 -83.1120
      66 -82.0248      67 -40.8094      68 -41.1604      69 -40.8132      70 -41.1058
      71 -41.1651      72 -53.7862      73 -53.6150      74 -53.9058      75 -53.7336
      76 -53.5747      77 -53.9070      78-104.3367      79-104.3515      80-104.6747
      81-104.8997      82-104.3131      83-104.3475      84-104.7094      85 -39.9235
      86 -39.7669      87 -39.8145      88 -39.7864      89 -39.7986      90 -39.8534
```

The point-charge model gives +0.179 eV for the images. Beyond 4.31 Å the 68 far atoms' potentials differ from the model's by −0.129 V, with a scatter of 0.074 V. So E_corr = 0.179 − (+1)(−0.129) = +0.308 eV.

E_defect − E_perfect = −948.0710 − (−931.5438) = −16.527 eV.

With the second sampling of k the same atoms gave this.

```
   1 F= -.94804991E+03 E0= -.94804991E+03  d E =-.533885E-11
```

There the difference is −948.0499 − (−931.5224) = −16.528 eV. The error bar is √(0.000² + 0.074² + 0.000²), which is rounded to 0.08 eV.

Against the pure elements, with E_F = 0, E_f = −16.527 + (0.308) + (−4.028) − (−22.216) + (+1)(−3.012) = −1.04 ± 0.08 eV. It becomes −1.04 + (−11.56) − (−11.05) = −1.55 eV when F-rich and −1.04 + (−4.16) − (0.04) = −5.25 eV when F-poor.

##### Charge 0

VASP printed this energy after each step of the relaxation, in eV, and then these last iterations.

```
   1 F= -.94334570E+03 E0= -.94334570E+03  d E =-.355843E-07  mag=     1.0000
   1 F= -.94372440E+03 E0= -.94372440E+03  d E =-.943724E+03  mag=     1.0000
   2 F= -.94392257E+03 E0= -.94392257E+03  d E =-.943923E+03  mag=     1.0000
   3 F= -.94396303E+03 E0= -.94396303E+03  d E =-.943963E+03  mag=     1.0000
   4 F= -.94399680E+03 E0= -.94399680E+03  d E =-.943997E+03  mag=     1.0000
   5 F= -.94402342E+03 E0= -.94402342E+03  d E =-.944023E+03  mag=     1.0000
   6 F= -.94399880E+03 E0= -.94399880E+03  d E =-.943999E+03  mag=     1.0000
   7 F= -.94404704E+03 E0= -.94404704E+03  d E =-.944047E+03  mag=     1.0000
   8 F= -.94405934E+03 E0= -.94405934E+03  d E =-.944059E+03  mag=     1.0000
   9 F= -.94404838E+03 E0= -.94404838E+03  d E =-.944048E+03  mag=     1.0000
  10 F= -.94407682E+03 E0= -.94407682E+03  d E =-.944077E+03  mag=     1.0000
  11 F= -.94393515E+03 E0= -.94393515E+03  d E =-.943935E+03  mag=     1.0000
  12 F= -.94408339E+03 E0= -.94408339E+03  d E =-.944083E+03  mag=     1.0000
  13 F= -.94407920E+03 E0= -.94407920E+03  d E =-.944079E+03  mag=     1.0000
  14 F= -.94404135E+03 E0= -.94404135E+03  d E =-.944041E+03  mag=     1.0000
  15 F= -.94408098E+03 E0= -.94408098E+03  d E =-.944081E+03  mag=     1.0000
  16 F= -.94409209E+03 E0= -.94409209E+03  d E =-.944092E+03  mag=     1.0000
  17 F= -.94408818E+03 E0= -.94408818E+03  d E =-.944088E+03  mag=     1.0000
  18 F= -.94410099E+03 E0= -.94410099E+03  d E =-.944101E+03  mag=     1.0000
  19 F= -.94408072E+03 E0= -.94408072E+03  d E =-.944081E+03  mag=     1.0000
  20 F= -.94410138E+03 E0= -.94410138E+03  d E =-.944101E+03  mag=     1.0000
  21 F= -.94410383E+03 E0= -.94410383E+03  d E =-.944104E+03  mag=     1.0000
  22 F= -.94402260E+03 E0= -.94402260E+03  d E =-.944023E+03  mag=     1.0000
  23 F= -.94410116E+03 E0= -.94410116E+03  d E =-.944101E+03  mag=     1.0000
  24 F= -.94410260E+03 E0= -.94410260E+03  d E =-.944103E+03  mag=     1.0000
  25 F= -.94311493E+03 E0= -.94311493E+03  d E =-.943115E+03  mag=     1.0000
   1 F= -.94410368E+03 E0= -.94410368E+03  d E =-.155030E-52  mag=     1.0000

       N       E                     dE             d eps       ncg     rms          rms(c)
DAV:   1    -0.944103662068E+03   -0.94410E+03   -0.46074E-04   800   0.901E-02    0.232E-02
DAV:   2    -0.944103674674E+03   -0.12606E-04   -0.11482E-04   816   0.450E-02    0.199E-02
DAV:   3    -0.944103680050E+03   -0.53763E-05   -0.49905E-05   816   0.342E-02
   1 F= -.94410368E+03 E0= -.94410368E+03  d E =-.155030E-52  mag=     1.0000

  free  energy   TOTEN  =      -944.10368005 eV
  energy  without entropy=     -944.10368005  energy(sigma->0) =     -944.10368005
```

It has 1 electron more than the nominal charges would give. It started from PET-OMat's structure, with the bonds round one or two ions bent to hold the extra charge, slightly shaken. In 27 steps F fell by 0.76 eV, E0 ended at −944.1037 eV, and the largest force ended at 0.104 eV/Å. The cell's moment is 1.00 μB. The relaxation and the second sampling of k took 75 min of wall time on 16 CPU cores.

Its atoms are F 1 to 66, Mg 67 to 71, Sc 72 to 77, In 78 to 84 and Sm 85 to 90. These are the relaxed atoms nearest to the defect, and any others that moved far or hold much spin, with the moments that VASP found in their spheres.

| Atom | From the defect (Å) | Offset x, y, z (Å) | Moved (Å) | Moment (μB) |
|---|---|---|---|---|
| In81 (the defect's) | 0.00 | 0.00 0.00 0.00 | 0.20 | 0.42 |
| F35 | 2.12 | −1.69 −0.28 −1.25 | 0.11 | 0.02 |
| F33 | 2.20 | 0.74 −1.39 −1.54 | 0.25 | 0.03 |
| F25 | 2.24 | −1.48 1.29 1.07 | 0.36 | 0.04 |
| F39 | 2.25 | 0.68 1.28 −1.72 | 0.31 | 0.03 |
| F56 | 2.25 | 2.21 −0.10 0.42 | 0.86 | 0.07 |
| F65 | 2.25 | −1.24 −1.36 1.29 | 0.20 | 0.04 |
| F7 | 3.23 | −0.25 3.22 −0.14 | 0.19 | 0.00 |
| F40 | 3.37 | −0.35 −3.35 −0.16 | 0.11 | 0.00 |
| In80 | 3.54 | −2.62 −0.04 2.39 | 0.16 | 0.01 |
| Sm88 | 3.67 | 2.30 −0.07 −2.86 | 0.11 | 0.00 |
| F62 | 3.76 | 1.27 0.01 3.53 | 0.24 | 0.01 |
| In84 | 3.78 | 2.99 −0.04 2.30 | 0.05 | 0.02 |
| Sc75 | 3.85 | 1.27 3.32 −1.48 | 0.04 | 0.00 |
| F2 | 4.36 | 4.06 −0.18 −1.56 | 0.41 | 0.00 |

VASP's levels round the last filled one were these, in eV.

```
 spin component 1
 k-point     1 :       0.2300    0.2280   -0.4580
  band No.  band energies     occupation
    343      -1.9510      1.00000
    344      -1.9271      1.00000
    345      -1.8793      1.00000
    346      -1.6898      1.00000
    347      -1.5953      1.00000
    348       2.9470      1.00000
    349       4.5627      0.00000
    350       5.0779      0.00000
    351       5.0960      0.00000
    352       5.2451      0.00000
    353       5.2562      0.00000
    354       5.2739      0.00000
 spin component 2
 k-point     1 :       0.2300    0.2280   -0.4580
  band No.  band energies     occupation
    342      -1.9588      1.00000
    343      -1.9461      1.00000
    344      -1.9209      1.00000
    345      -1.8647      1.00000
    346      -1.6743      1.00000
    347      -1.5859      1.00000
    348       3.9256      0.00000
    349       4.5727      0.00000
    350       5.0866      0.00000
    351       5.1452      0.00000
    352       5.2533      0.00000
    353       5.2621      0.00000
```

The mean potential at the atoms differs from the perfect cell's so that −0.143 eV is added to each, and the perfect cell's highest filled level, −1.898 eV, is taken away. The shares are from VASP's projections on the atoms.

| Spin | Band | Level (eV) | Filling | Atoms spanned | Largest shares |
|---|---|---|---|---|---|
| up | 347 | 0.16 | 1.00 | 2.1 | F2 66%, F66 16%, F38 4% |
| up | 348 | 4.70 | 1.00 | 3.2 | In81 54%, F56 10%, F25 7% |
| up | 349 | 6.32 | 0.00 | 11.2 | In83 17%, In79 16%, In82 14% |
| down | 347 | 0.17 | 1.00 | 2.2 | F2 66%, F66 15%, F56 4% |
| down | 348 | 5.68 | 0.00 | 4 | In81 48%, F56 8%, In84 6% |

E_defect − E_perfect = −944.1037 − (−931.5438) = −12.560 eV.

With the second sampling of k the same atoms gave this.

```
   1 F= -.94408045E+03 E0= -.94408045E+03  d E =-.177552E-12  mag=     1.0000
```

There the difference is −944.0805 − (−931.5224) = −12.558 eV. The error bar is √(0.002² + 0.003²), which is rounded to 0.01 eV.

Against the pure elements, with E_F = 0, E_f = −12.560 + (−4.028) − (−22.216) = 5.63 ± 0.01 eV. It becomes 5.63 + (−11.56) − (−11.05) = 5.12 eV when F-rich and 5.63 + (−4.16) − (0.04) = 1.42 eV when F-poor.

##### Charge −1

VASP printed this energy after each step of the relaxation, in eV, and then these last iterations.

```
   1 F= -.93725420E+03 E0= -.93725293E+03  d E =-.253227E-02
   1 F= -.93879611E+03 E0= -.93879611E+03  d E =-.938796E+03
   2 F= -.93919291E+03 E0= -.93919291E+03  d E =-.939193E+03
   3 F= -.93945956E+03 E0= -.93945956E+03  d E =-.939460E+03
   4 F= -.93973948E+03 E0= -.93973948E+03  d E =-.939739E+03
   5 F= -.93996487E+03 E0= -.93996487E+03  d E =-.939965E+03
   6 F= -.94022818E+03 E0= -.94022818E+03  d E =-.940228E+03
   7 F= -.94042809E+03 E0= -.94042809E+03  d E =-.940428E+03
   8 F= -.94053391E+03 E0= -.94053391E+03  d E =-.940534E+03
   9 F= -.94067902E+03 E0= -.94067902E+03  d E =-.940679E+03
  10 F= -.94082565E+03 E0= -.94082565E+03  d E =-.940826E+03
  11 F= -.94096227E+03 E0= -.94096227E+03  d E =-.940962E+03
  12 F= -.94113614E+03 E0= -.94113614E+03  d E =-.941136E+03
  13 F= -.94131995E+03 E0= -.94131995E+03  d E =-.941320E+03
  14 F= -.94143137E+03 E0= -.94143137E+03  d E =-.941431E+03
  15 F= -.94171137E+03 E0= -.94171137E+03  d E =-.941711E+03
  16 F= -.94184358E+03 E0= -.94184358E+03  d E =-.941844E+03
  17 F= -.94189311E+03 E0= -.94189311E+03  d E =-.941893E+03
  18 F= -.94194670E+03 E0= -.94194670E+03  d E =-.941947E+03
  19 F= -.94199969E+03 E0= -.94199969E+03  d E =-.942000E+03
  20 F= -.94203253E+03 E0= -.94203253E+03  d E =-.942033E+03
  21 F= -.94206068E+03 E0= -.94206068E+03  d E =-.942061E+03
  22 F= -.94210126E+03 E0= -.94210126E+03  d E =-.942101E+03
  23 F= -.94215507E+03 E0= -.94215507E+03  d E =-.942155E+03
  24 F= -.94220972E+03 E0= -.94220972E+03  d E =-.942210E+03
  25 F= -.94228126E+03 E0= -.94228126E+03  d E =-.942281E+03
  26 F= -.94233700E+03 E0= -.94233700E+03  d E =-.942337E+03
  27 F= -.94236289E+03 E0= -.94236289E+03  d E =-.942363E+03
  28 F= -.94237320E+03 E0= -.94237320E+03  d E =-.942373E+03
  29 F= -.94239529E+03 E0= -.94239529E+03  d E =-.942395E+03
  30 F= -.94240572E+03 E0= -.94240572E+03  d E =-.942406E+03
  31 F= -.94241089E+03 E0= -.94241089E+03  d E =-.942411E+03
  32 F= -.94241391E+03 E0= -.94241391E+03  d E =-.942414E+03
  33 F= -.94241616E+03 E0= -.94241616E+03  d E =-.942416E+03
   1 F= -.94241685E+03 E0= -.94241685E+03  d E =-.599544E-15

       N       E                     dE             d eps       ncg     rms          rms(c)
...
DAV:   5    -0.942419513499E+03   -0.32067E-02   -0.65643E-02  1000   0.690E-01    0.440E-01
DAV:   6    -0.942417871941E+03    0.16416E-02   -0.89960E-03   976   0.252E-01    0.253E-01
DAV:   7    -0.942417409296E+03    0.46264E-03   -0.72462E-03   944   0.270E-01    0.143E-01
DAV:   8    -0.942416775296E+03    0.63400E-03   -0.13823E-03   736   0.258E-01    0.102E-01
DAV:   9    -0.942416966343E+03   -0.19105E-03   -0.69152E-03   888   0.259E-01    0.129E-01
DAV:  10    -0.942416850459E+03    0.11588E-03   -0.75710E-04   568   0.963E-02
   1 F= -.94241685E+03 E0= -.94241685E+03  d E =-.599544E-15

  free  energy   TOTEN  =      -942.41685046 eV
  energy  without entropy=     -942.41685046  energy(sigma->0) =     -942.41685046
```

It has 2 electrons more than the nominal charges would give. It started from the perfect crystal's positions, slightly shaken. In 35 steps F fell by 5.16 eV, E0 ended at −942.4168 eV, and the largest force ended at 0.050 eV/Å. Its electrons are even in number, and this run had no unpaired spins. The relaxation and the second sampling of k took 64 min of wall time on 16 CPU cores.

Its atoms are F 1 to 66, Mg 67 to 71, Sc 72 to 77, In 78 to 84 and Sm 85 to 90. These are the relaxed atoms nearest to the defect, and any others that moved far.

| Atom | From the defect (Å) | Offset x, y, z (Å) | Moved (Å) |
|---|---|---|---|
| In81 (the defect's) | 0.00 | 0.00 0.00 0.00 | 0.46 |
| F33 | 2.15 | 0.70 −1.31 −1.55 | 0.17 |
| F39 | 2.18 | 0.66 1.31 −1.60 | 0.15 |
| F35 | 2.19 | −1.76 −0.04 −1.29 | 0.19 |
| F25 | 2.21 | −1.38 1.30 1.14 | 0.21 |
| F65 | 2.21 | −1.38 −1.28 1.17 | 0.17 |
| In84 | 3.02 | 2.35 0.03 1.89 | 0.46 |
| F40 | 3.29 | −0.54 −3.24 −0.25 | 0.20 |
| F7 | 3.31 | −0.45 3.27 −0.21 | 0.23 |
| F56 | 3.56 | 3.38 −0.02 −1.10 | 2.78 |
| In80 | 3.58 | −2.77 0.01 2.26 | 0.14 |
| Sm88 | 3.78 | 2.28 0.00 −3.02 | 0.29 |
| F62 | 3.82 | 1.11 0.04 3.65 | 0.13 |
| Sc75 | 3.87 | 1.03 3.38 −1.58 | 0.03 |
| F26 | 4.32 | 2.56 −2.32 −2.59 | 0.30 |
| F11 | 5.82 | 3.31 −1.22 −4.63 | 0.35 |
| F2 | 6.15 | 4.95 0.55 −3.61 | 2.67 |
| F34 | 6.74 | −4.49 −0.95 −4.94 | 0.71 |

These pairs are much closer than any of their kind in the perfect crystal: In–In at 3.02 Å.

VASP's levels round the last filled one were these, in eV.

```
 k-point     1 :       0.2300    0.2280   -0.4580
  band No.  band energies     occupation
    343      -1.5852      2.00000
    344      -1.5099      2.00000
    345      -1.1455      2.00000
    346      -1.0831      2.00000
    347      -1.0575      2.00000
    348       0.5828      2.00000
    349       4.2749      0.00000
    350       4.6074      0.00000
    351       5.1032      0.00000
    352       5.1536      0.00000
    353       5.1862      0.00000
    354       5.2073      0.00000
```

The mean potential at the atoms differs from the perfect cell's so that −0.159 eV is added to each, and the perfect cell's highest filled level, −1.898 eV, is taken away. The shares are from VASP's projections on the atoms.

| Band | Level (eV) | Filling | Atoms spanned | Largest shares |
|---|---|---|---|---|
| 343 | 0.15 | 1.00 | 5.1 | F2 40%, F34 12%, F1 9% |
| 344 | 0.23 | 1.00 | 4.5 | F2 39%, F43 22%, F1 11% |
| 345 | 0.59 | 1.00 | 3.8 | F2 37%, F34 31%, F35 17% |
| 346 | 0.66 | 1.00 | 1.6 | F35 80%, F2 6%, F34 4% |
| 347 | 0.68 | 1.00 | 1.4 | F35 84%, F2 4%, F34 4% |
| 348 | 2.32 | 1.00 | 5 | In84 31%, In81 30%, F62 5% |
| 349 | 6.01 | 0.00 | 5.5 | In84 32%, In81 27%, In80 4% |

VASP's potentials at the atoms were these, in eV.

```
       1 -81.1927       2 -80.8013       3 -82.3763       4 -82.1950       5 -82.5224
       6 -81.9474       7 -82.1727       8 -81.8251       9 -82.0451      10 -81.7437
      11 -82.3637      12 -81.7090      13 -81.1230      14 -82.5098      15 -82.4996
      16 -82.2815      17 -82.1937      18 -82.1512      19 -81.7421      20 -82.1061
      21 -82.3986      22 -82.4388      23 -81.7035      24 -82.2511      25 -82.7290
      26 -82.0962      27 -82.4095      28 -82.2961      29 -82.0545      30 -82.3921
      31 -81.9125      32 -82.1116      33 -82.2859      34 -81.1312      35 -80.3917
      36 -82.4869      37 -82.4467      38 -82.3181      39 -82.4427      40 -82.0431
      41 -81.6602      42 -82.0745      43 -81.5182      44 -81.7639      45 -81.3504
      46 -81.0178      47 -82.4972      48 -82.5420      49 -82.2201      50 -81.9375
      51 -82.2075      52 -81.8014      53 -82.2434      54 -82.4312      55 -82.3889
      56 -81.1283      57 -81.3430      58 -82.1247      59 -82.5036      60 -82.2647
      61 -82.3526      62 -81.7916      63 -82.3294      64 -81.8271      65 -82.7314
      66 -82.1095      67 -41.1246      68 -41.3229      69 -41.1515      70 -40.9720
      71 -41.3215      72 -53.7161      73 -53.7406      74 -53.8116      75 -53.7798
      76 -53.7754      77 -53.8118      78-104.5603      79-104.6790      80-104.5729
      81-104.3304      82-104.4209      83-104.6804      84-104.3866      85 -40.0650
      86 -39.9295      87 -39.8739      88 -39.7544      89 -39.7984      90 -39.9369
```

The point-charge model gives +0.179 eV for the images. Beyond 4.31 Å the 65 far atoms' potentials differ from the model's by −0.273 V, with a scatter of 0.226 V. So E_corr = 0.179 − (−1)(−0.273) = −0.094 eV.

E_defect − E_perfect = −942.4168 − (−931.5438) = −10.873 eV.

With the second sampling of k the same atoms gave this.

```
   1 F= -.94239448E+03 E0= -.94239448E+03  d E =-.269888E-20
```

There the difference is −942.3945 − (−931.5224) = −10.872 eV. The error bar is √(0.001² + 0.226² + 0.002²), which is rounded to 0.23 eV.

Against the pure elements, with E_F = 0, E_f = −10.873 + (−0.094) + (−4.028) − (−22.216) + (−1)(−3.012) = 10.23 ± 0.23 eV. It becomes 10.23 + (−11.56) − (−11.05) = 9.72 eV when F-rich and 10.23 + (−4.16) − (0.04) = 6.03 eV when F-poor.

Another start, started with one In reduced by two, ended at nearly the same energy, in 47 min of wall time on 16 CPU cores.

```
1 F= -.94241423E+03 E0= -.94241423E+03  d E =-.609532E-14
```

##### Its transition levels

Its lowest states cross where E_F = (10.23 − (−1.04))/2 = 5.64 eV, from +1 to −1.

#### The In-on-Sc antisite, on site Sc3

##### Charge 0

VASP printed this energy after each step of the relaxation, in eV, and then these last iterations.

```
   1 F= -.93673365E+03 E0= -.93673365E+03  d E =-.140209E-19
   1 F= -.93679377E+03 E0= -.93679377E+03  d E =-.936794E+03
   2 F= -.93680852E+03 E0= -.93680852E+03  d E =-.936809E+03
   3 F= -.93680511E+03 E0= -.93680511E+03  d E =-.936805E+03
   4 F= -.93680679E+03 E0= -.93680679E+03  d E =-.936807E+03
   5 F= -.93611647E+03 E0= -.93611647E+03  d E =-.936116E+03
   6 F= -.93679675E+03 E0= -.93679675E+03  d E =-.936797E+03
   7 F= -.93679673E+03 E0= -.93679673E+03  d E =-.936797E+03
   8 F= -.93676780E+03 E0= -.93676780E+03  d E =-.936768E+03
   9 F= -.93680520E+03 E0= -.93680520E+03  d E =-.936805E+03
  10 F= -.93680428E+03 E0= -.93680428E+03  d E =-.936804E+03
  11 F= -.93681064E+03 E0= -.93681064E+03  d E =-.936811E+03
  12 F= -.93620518E+03 E0= -.93620518E+03  d E =-.936205E+03
   1 F= -.93681218E+03 E0= -.93681218E+03  d E =-.136972E-52

       N       E                     dE             d eps       ncg     rms          rms(c)
DAV:   1    -0.936812166980E+03   -0.93681E+03   -0.42152E-04   424   0.789E-02    0.611E-02
DAV:   2    -0.936812178042E+03   -0.11063E-04   -0.96616E-05   416   0.397E-02    0.637E-02
DAV:   3    -0.936812183494E+03   -0.54514E-05   -0.42975E-05   416   0.275E-02
   1 F= -.93681218E+03 E0= -.93681218E+03  d E =-.136972E-52

  free  energy   TOTEN  =      -936.81218349 eV
  energy  without entropy=     -936.81218349  energy(sigma->0) =     -936.81218349
```

At this charge every ion could keep its nominal one. It started from PET-OMat's structure, slightly shaken. In 14 steps F fell by 0.08 eV, E0 ended at −936.8122 eV, and the largest force ended at 0.105 eV/Å. Its electrons are even in number, and this run had no unpaired spins. The relaxation and the second sampling of k took 34 min of wall time on 16 CPU cores.

Its atoms are F 1 to 66, Mg 67 to 72, Sc 73 to 77, In 78 to 84 and Sm 85 to 90. These are the relaxed atoms nearest to the defect, and any others that moved far.

| Atom | From the defect (Å) | Offset x, y, z (Å) | Moved (Å) |
|---|---|---|---|
| In81 (the defect's) | 0.00 | 0.00 0.00 0.00 | 0.02 |
| F31 | 2.02 | 1.62 −0.07 1.20 | 0.08 |
| F30 | 2.07 | −1.64 −0.02 −1.27 | 0.07 |
| F7 | 2.08 | 1.06 −0.01 −1.79 | 0.11 |
| F27 | 2.20 | −1.30 −1.24 1.26 | 0.05 |
| F28 | 2.20 | −1.33 1.27 1.21 | 0.05 |
| F32 | 2.21 | 0.46 2.14 −0.28 | 0.06 |
| F25 | 2.21 | 0.33 −2.16 −0.36 | 0.07 |
| Mg69 | 3.35 | −2.34 0.02 2.40 | 0.02 |
| In84 | 3.64 | −0.97 3.41 0.83 | 0.02 |
| In80 | 3.64 | −1.07 −3.38 0.83 | 0.03 |
| F19 | 3.69 | −0.80 0.09 3.60 | 0.01 |
| Mg72 | 3.96 | 3.14 0.02 2.42 | 0.04 |
| Mg71 | 3.98 | 1.39 3.37 −1.61 | 0.01 |

VASP's levels round the last filled one were these, in eV.

```
 k-point     1 :       0.2300    0.2280   -0.4580
  band No.  band energies     occupation
    338      -2.0240      2.00000
    339      -2.0108      2.00000
    340      -1.9145      2.00000
    341      -1.9092      2.00000
    342      -1.8365      2.00000
    343      -1.7799      2.00000
    344       4.4539      0.00000
    345       4.7419      0.00000
    346       5.0517      0.00000
    347       5.1879      0.00000
    348       5.2546      0.00000
    349       5.3464      0.00000
```

The mean potential at the atoms differs from the perfect cell's so that −0.090 eV is added to each, and the perfect cell's highest filled level, −1.898 eV, is taken away. The shares are from VASP's projections on the atoms.

| Band | Level (eV) | Filling | Atoms spanned | Largest shares |
|---|---|---|---|---|
| 343 | 0.03 | 1.00 | 4.3 | F35 35%, F2 32%, F5 4% |
| 344 | 6.26 | 0.00 | 16.8 | In79 13%, In83 11%, In78 9% |

E_defect − E_perfect = −936.8122 − (−931.5438) = −5.268 eV.

With the second sampling of k the same atoms gave this.

```
   1 F= -.93679058E+03 E0= -.93679058E+03  d E =-.203765E-13
```

There the difference is −936.7906 − (−931.5224) = −5.268 eV. The error bar is √(0.000² + 0.005²), which is rounded to 0.01 eV.

Against the pure elements, with E_F = 0, E_f = −5.268 + (−11.084) − (−22.216) = 5.86 ± 0.01 eV. It becomes 5.86 + (−16.88) − (−11.05) = 0.04 eV when F-rich and 5.86 + (−5.78) − (0.04) = 0.04 eV when F-poor.

##### Charge −1

VASP printed this energy after each step of the relaxation, in eV, and then these last iterations.

```
   1 F= -.93201053E+03 E0= -.93201053E+03  d E =-.111596E-08  mag=     1.0000
   1 F= -.93231344E+03 E0= -.93231344E+03  d E =-.932313E+03  mag=     1.0000
   2 F= -.93237246E+03 E0= -.93237246E+03  d E =-.932372E+03  mag=     1.0000
   3 F= -.93240026E+03 E0= -.93240026E+03  d E =-.932400E+03  mag=     1.0000
   4 F= -.93239524E+03 E0= -.93239524E+03  d E =-.932395E+03  mag=     1.0000
   5 F= -.93243510E+03 E0= -.93243510E+03  d E =-.932435E+03  mag=     1.0000
   6 F= -.93243502E+03 E0= -.93243502E+03  d E =-.932435E+03  mag=     1.0000
   7 F= -.93244185E+03 E0= -.93244185E+03  d E =-.932442E+03  mag=     1.0000
   8 F= -.93110077E+03 E0= -.93110077E+03  d E =-.931101E+03  mag=     1.0000
   9 F= -.93242713E+03 E0= -.93242713E+03  d E =-.932427E+03  mag=     1.0000
  10 F= -.93242043E+03 E0= -.93242043E+03  d E =-.932420E+03  mag=     1.0000
  11 F= -.93244366E+03 E0= -.93244366E+03  d E =-.932444E+03  mag=     1.0000
  12 F= -.93244867E+03 E0= -.93244867E+03  d E =-.932449E+03  mag=     1.0000
  13 F= -.93244586E+03 E0= -.93244586E+03  d E =-.932446E+03  mag=     1.0000
  14 F= -.93211013E+03 E0= -.93211013E+03  d E =-.932110E+03  mag=     1.0000
  15 F= -.93244048E+03 E0= -.93244048E+03  d E =-.932440E+03  mag=     1.0000
  16 F= -.93242676E+03 E0= -.93242676E+03  d E =-.932427E+03  mag=     1.0000
  17 F= -.93243951E+03 E0= -.93243951E+03  d E =-.932440E+03  mag=     1.0000
  18 F= -.93205753E+03 E0= -.93205753E+03  d E =-.932058E+03  mag=     1.0000
   1 F= -.93243994E+03 E0= -.93243994E+03  d E =-.376741E-08  mag=     1.0000

       N       E                     dE             d eps       ncg     rms          rms(c)
DAV:   1    -0.932439936142E+03   -0.93244E+03   -0.57295E-04   808   0.554E-02    0.174E-02
DAV:   2    -0.932439941219E+03   -0.50776E-05   -0.73409E-05   808   0.386E-02    0.158E-02
DAV:   3    -0.932439944021E+03   -0.28018E-05   -0.33738E-05   808   0.221E-02
   1 F= -.93243994E+03 E0= -.93243994E+03  d E =-.376741E-08  mag=     1.0000

  free  energy   TOTEN  =      -932.43994402 eV
  energy  without entropy=     -932.43994402  energy(sigma->0) =     -932.43994402
```

It started from the perfect crystal's positions, with the bonds round one or two ions bent to hold the extra charge, slightly shaken. In 20 steps F fell by 0.43 eV, E0 ended at −932.4399 eV, and the largest force ended at 0.100 eV/Å. The cell's moment is 1.00 μB. The relaxation and the second sampling of k took 87 min of wall time on 16 CPU cores.

Its atoms are F 1 to 66, Mg 67 to 72, Sc 73 to 77, In 78 to 84 and Sm 85 to 90. These are the relaxed atoms nearest to the defect, and any others that moved far or hold much spin, with the moments that VASP found in their spheres.

| Atom | From the defect (Å) | Offset x, y, z (Å) | Moved (Å) | Moment (μB) |
|---|---|---|---|---|
| In81 (the defect's) | 0.00 | 0.00 0.00 0.00 | 0.04 | 0.04 |
| F31 | 2.02 | 1.67 −0.09 1.13 | 0.13 | 0.01 |
| F30 | 2.08 | −1.63 −0.01 −1.30 | 0.06 | 0.00 |
| F7 | 2.09 | 1.05 0.00 −1.81 | 0.11 | 0.00 |
| F28 | 2.21 | −1.38 1.28 1.15 | 0.10 | 0.00 |
| F27 | 2.21 | −1.35 −1.26 1.21 | 0.08 | 0.00 |
| F32 | 2.22 | 0.47 2.15 −0.29 | 0.07 | 0.00 |
| F25 | 2.22 | 0.33 −2.16 −0.38 | 0.07 | 0.00 |
| Mg69 | 3.34 | −2.36 0.01 2.36 | 0.04 | 0.00 |
| F19 | 3.59 | −0.80 0.08 3.50 | 0.08 | 0.02 |
| In84 | 3.64 | −0.98 3.41 0.80 | 0.03 | 0.02 |
| In80 | 3.65 | −1.08 −3.39 0.81 | 0.05 | 0.02 |
| Mg72 | 3.95 | 3.14 0.00 2.40 | 0.05 | 0.00 |
| Mg71 | 3.99 | 1.39 3.37 −1.62 | 0.01 | 0.00 |
| In79 | 4.88 | 0.82 0.03 4.81 | 0.03 | 0.16 |

VASP's levels round the last filled one were these, in eV.

```
 spin component 1
 k-point     1 :       0.2300    0.2280   -0.4580
  band No.  band energies     occupation
    339      -1.9762      1.00000
    340      -1.9672      1.00000
    341      -1.9430      1.00000
    342      -1.9361      1.00000
    343      -1.8884      1.00000
    344       4.2383      1.00000
    345       4.5875      0.00000
    346       4.8159      0.00000
    347       5.1075      0.00000
    348       5.1716      0.00000
    349       5.2706      0.00000
    350       5.3453      0.00000
 spin component 2
 k-point     1 :       0.2300    0.2280   -0.4580
  band No.  band energies     occupation
    338      -1.9870      1.00000
    339      -1.9693      1.00000
    340      -1.9584      1.00000
    341      -1.9359      1.00000
    342      -1.9204      1.00000
    343      -1.8695      1.00000
    344       4.3928      0.00000
    345       4.6687      0.00000
    346       4.9847      0.00000
    347       5.1099      0.00000
    348       5.1753      0.00000
    349       5.2778      0.00000
```

The mean potential at the atoms differs from the perfect cell's so that −0.116 eV is added to each, and the perfect cell's highest filled level, −1.898 eV, is taken away. The shares are from VASP's projections on the atoms.

| Spin | Band | Level (eV) | Filling | Atoms spanned | Largest shares |
|---|---|---|---|---|---|
| up | 344 | 6.02 | 1.00 | 12.4 | In79 21%, In78 13%, In83 9% |
| up | 345 | 6.37 | 0.00 | 11.9 | In81 23%, In84 11%, In80 9% |
| down | 343 | −0.09 | 1.00 | 2.7 | F19 60%, F21 6%, F22 4% |
| down | 344 | 6.18 | 0.00 | 16.5 | In79 15%, In78 10%, In81 9% |

The orbital that holds the electron, or part of it, spans 12.4 atoms and lies near the conduction band's edge, so the electron has gone to the band. From this start the defect doesn't localise that carrier, so this isn't counted as a charge state of its own. The carrier is taken as free, which leaves out any weaker binding.

##### Charge −2, started with one In reduced by two

VASP printed this energy after each step of the relaxation, in eV, and then these last iterations.

```
   1 F= -.92482000E+03 E0= -.92482000E+03  d E =-.203501E-11
   1 F= -.92750510E+03 E0= -.92750510E+03  d E =-.927505E+03
   2 F= -.92802189E+03 E0= -.92802189E+03  d E =-.928022E+03
   3 F= -.92828144E+03 E0= -.92828144E+03  d E =-.928281E+03
   4 F= -.92835945E+03 E0= -.92835945E+03  d E =-.928359E+03
   5 F= -.92843871E+03 E0= -.92843871E+03  d E =-.928439E+03
   6 F= -.92850614E+03 E0= -.92850614E+03  d E =-.928506E+03
   7 F= -.92856085E+03 E0= -.92856085E+03  d E =-.928561E+03
   8 F= -.92862675E+03 E0= -.92862675E+03  d E =-.928627E+03
   9 F= -.92869853E+03 E0= -.92869853E+03  d E =-.928699E+03
  10 F= -.92881281E+03 E0= -.92881281E+03  d E =-.928813E+03
  11 F= -.92893391E+03 E0= -.92893391E+03  d E =-.928934E+03
  12 F= -.92896773E+03 E0= -.92896773E+03  d E =-.928968E+03
  13 F= -.92902371E+03 E0= -.92902371E+03  d E =-.929024E+03
  14 F= -.92923887E+03 E0= -.92923887E+03  d E =-.929239E+03
  15 F= -.92937235E+03 E0= -.92937235E+03  d E =-.929372E+03
  16 F= -.92946135E+03 E0= -.92946135E+03  d E =-.929461E+03
  17 F= -.92956623E+03 E0= -.92956623E+03  d E =-.929566E+03
  18 F= -.92960955E+03 E0= -.92960955E+03  d E =-.929610E+03
  19 F= -.92964082E+03 E0= -.92964082E+03  d E =-.929641E+03
  20 F= -.92966017E+03 E0= -.92966017E+03  d E =-.929660E+03
  21 F= -.92967207E+03 E0= -.92967207E+03  d E =-.929672E+03
  22 F= -.92968221E+03 E0= -.92968221E+03  d E =-.929682E+03
  23 F= -.92968908E+03 E0= -.92968908E+03  d E =-.929689E+03
  24 F= -.92969494E+03 E0= -.92969494E+03  d E =-.929695E+03
  25 F= -.92970310E+03 E0= -.92970310E+03  d E =-.929703E+03
  26 F= -.92970339E+03 E0= -.92970339E+03  d E =-.929703E+03
   1 F= -.92970586E+03 E0= -.92970586E+03  d E =-.198484E-17
   1 F= -.92971242E+03 E0= -.92971242E+03  d E =-.401702E-17
   1 F= -.92972102E+03 E0= -.92972102E+03  d E =-.483732E-14
   1 F= -.92971186E+03 E0= -.92971186E+03  d E =-.267631E-11
   1 F= -.92972734E+03 E0= -.92972734E+03  d E =-.900800E-11

       N       E                     dE             d eps       ncg     rms          rms(c)
...
DAV:   6    -0.929731868330E+03    0.19498E-02   -0.54990E-02   872   0.623E-01    0.530E-01
DAV:   7    -0.929728774321E+03    0.30940E-02   -0.26794E-02   976   0.612E-01    0.269E-01
DAV:   8    -0.929727341958E+03    0.14324E-02   -0.15142E-02   952   0.568E-01    0.177E-01
DAV:   9    -0.929728259700E+03   -0.91774E-03   -0.15197E-02   904   0.326E-01    0.241E-01
DAV:  10    -0.929727348568E+03    0.91113E-03   -0.48708E-03   824   0.223E-01    0.739E-02
DAV:  11    -0.929727340542E+03    0.80257E-05   -0.60068E-04   504   0.821E-02
   1 F= -.92972734E+03 E0= -.92972734E+03  d E =-.900800E-11

  free  energy   TOTEN  =      -929.72734054 eV
  energy  without entropy=     -929.72734054  energy(sigma->0) =     -929.72734054
```

It has 2 electrons more than the nominal charges would give. It started from the atoms of charge 0, with that cation's neighbours pushed out. In 32 steps F fell by 4.91 eV, E0 ended at −929.7273 eV, and the largest force ended at 0.056 eV/Å. Its electrons are even in number, and this run had no unpaired spins. The relaxation and the second sampling of k took 45 min of wall time on 16 CPU cores.

Its atoms are F 1 to 66, Mg 67 to 72, Sc 73 to 77, In 78 to 84 and Sm 85 to 90. These are the relaxed atoms nearest to the defect, and any others that moved far.

| Atom | From the defect (Å) | Offset x, y, z (Å) | Moved (Å) |
|---|---|---|---|
| In81 (the defect's) | 0.00 | 0.00 0.00 0.00 | 0.74 |
| F31 | 2.21 | 0.89 −0.12 2.02 | 0.37 |
| F25 | 2.38 | −0.08 −2.35 0.32 | 0.37 |
| F32 | 2.43 | 0.15 2.38 0.49 | 0.51 |
| F30 | 2.49 | −2.27 −0.11 −1.01 | 0.27 |
| F28 | 2.87 | −1.97 1.33 1.62 | 0.15 |
| F27 | 2.95 | −1.97 −1.34 1.74 | 0.17 |
| F7 | 3.01 | 0.11 0.03 −3.01 | 1.86 |
| Sc75 | 3.26 | 2.08 −0.03 −2.51 | 0.09 |
| F63 | 3.26 | 3.16 −0.05 −0.80 | 0.15 |
| F66 | 3.53 | 1.69 2.03 −2.33 | 0.08 |
| F39 | 3.57 | 1.64 −2.09 −2.38 | 0.05 |
| Mg71 | 3.64 | 0.83 3.38 −1.06 | 0.05 |
| Mg68 | 3.67 | 0.76 −3.44 −1.05 | 0.08 |
| F2 | 3.70 | −0.77 2.98 −2.05 | 0.33 |
| F5 | 4.34 | −2.11 −1.21 −3.60 | 0.38 |
| F26 | 4.68 | −2.28 1.07 −3.94 | 0.49 |
| F9 | 5.01 | 1.91 −0.05 −4.63 | 1.05 |
| F59 | 5.07 | 3.73 1.10 −3.25 | 0.41 |
| Sm87 | 5.14 | −0.65 −0.06 −5.10 | 0.32 |
| F11 | 5.50 | −0.40 2.28 −4.98 | 0.40 |
| F10 | 5.88 | −0.93 −2.31 −5.33 | 0.71 |
| F1 | 6.60 | 1.51 −3.76 −5.21 | 0.32 |
| F34 | 6.80 | 1.94 3.43 −5.54 | 0.50 |

VASP's levels round the last filled one were these, in eV.

```
 k-point     1 :       0.2300    0.2280   -0.4580
  band No.  band energies     occupation
    339      -1.7121      2.00000
    340      -1.6607      2.00000
    341      -1.6192      2.00000
    342      -1.4960      2.00000
    343      -1.2487      2.00000
    344       2.1011      2.00000
    345       4.3910      0.00000
    346       4.9236      0.00000
    347       5.1482      0.00000
    348       5.2025      0.00000
    349       5.2282      0.00000
    350       5.2577      0.00000
```

The mean potential at the atoms differs from the perfect cell's so that −0.121 eV is added to each, and the perfect cell's highest filled level, −1.898 eV, is taken away. The shares are from VASP's projections on the atoms.

| Band | Level (eV) | Filling | Atoms spanned | Largest shares |
|---|---|---|---|---|
| 340 | 0.12 | 1.00 | 4.6 | F30 34%, F27 29%, F28 13% |
| 341 | 0.16 | 1.00 | 2.3 | F30 65%, F28 10%, F40 4% |
| 342 | 0.28 | 1.00 | 1.6 | F31 79%, F27 4% |
| 343 | 0.53 | 1.00 | 1.4 | F31 86%, F15 3% |
| 344 | 3.88 | 1.00 | 2.8 | In81 58%, F31 8%, Sc75 5% |
| 345 | 6.17 | 0.00 | 10.2 | In79 19%, In78 16%, In83 13% |

VASP's potentials at the atoms were these, in eV.

```
       1 -81.7937       2 -81.2757       3 -82.7143       4 -82.7636       5 -82.2414
       6 -81.9690       7 -81.6606       8 -81.9136       9 -82.0466      10 -82.0799
      11 -82.1739      12 -81.9721      13 -81.7817      14 -82.5638      15 -82.6025
      16 -82.3436      17 -82.3791      18 -82.5046      19 -81.8461      20 -82.5491
      21 -82.6412      22 -82.5623      23 -81.5890      24 -82.2139      25 -81.8099
      26 -82.3043      27 -81.2379      28 -81.3240      29 -81.9889      30 -80.9591
      31 -80.5026      32 -81.7376      33 -82.0936      34 -81.7942      35 -81.2938
      36 -82.5590      37 -82.5381      38 -82.1517      39 -82.2633      40 -81.8941
      41 -82.0020      42 -81.6673      43 -82.1119      44 -82.0213      45 -82.0233
      46 -81.7123      47 -82.5349      48 -82.5935      49 -82.2517      50 -82.4386
      51 -82.3924      52 -81.7707      53 -82.2711      54 -82.5029      55 -82.5190
      56 -81.5582      57 -82.2392      58 -82.1656      59 -82.0577      60 -82.3538
      61 -82.3475      62 -81.9661      63 -82.1431      64 -81.6340      65 -82.1831
      66 -82.2416      67 -41.5560      68 -40.9949      69 -40.9979      70 -41.4882
      71 -41.0155      72 -41.2184      73 -53.1645      74 -53.9078      75 -53.7186
      76 -53.8749      77 -53.5555      78-104.8032      79-104.8780      80-104.2773
      81-102.8530      82-104.7360      83-104.7757      84-104.2774      85 -39.9002
      86 -40.2324      87 -40.1293      88 -39.9367      89 -40.2476      90 -39.8168
```

The point-charge model gives +0.715 eV for the images. Beyond 4.31 Å the 65 far atoms' potentials differ from the model's by −0.202 V, with a scatter of 0.155 V. So E_corr = 0.715 − (−2)(−0.202) = +0.311 eV.

E_defect − E_perfect = −929.7273 − (−931.5438) = 1.816 eV.

With the second sampling of k the same atoms gave this.

```
   1 F= -.92970398E+03 E0= -.92970398E+03  d E =-.213910E-43
```

There the difference is −929.7040 − (−931.5224) = 1.818 eV. The error bar is √(0.002² + 0.309² + 0.003²), which is rounded to 0.31 eV.

Against the pure elements, with E_F = 0, E_f = 1.816 + (0.311) + (−11.084) − (−22.216) + (−2)(−3.012) = 19.28 ± 0.31 eV. It becomes 19.28 + (−16.88) − (−11.05) = 13.46 eV when F-rich and 19.28 + (−5.78) − (0.04) = 13.46 eV when F-poor.

##### Its transition levels

Its lowest states cross where E_F = (19.28 − (5.86))/2 = 6.71 eV, from 0 to −2.

#### The F vacancy, on site F10

##### Charge +1, from the atoms of charge 0

VASP printed this energy after each step of the relaxation, in eV, and then these last iterations.

```
   1 F= -.92493658E+03 E0= -.92493658E+03  d E =-.751757E-14
   1 F= -.92634739E+03 E0= -.92634739E+03  d E =-.926347E+03
   2 F= -.92654368E+03 E0= -.92654368E+03  d E =-.926544E+03
   3 F= -.92677060E+03 E0= -.92677060E+03  d E =-.926771E+03
   4 F= -.92676009E+03 E0= -.92676009E+03  d E =-.926760E+03
   5 F= -.92667698E+03 E0= -.92667698E+03  d E =-.926677E+03
   6 F= -.92681469E+03 E0= -.92681469E+03  d E =-.926815E+03
   7 F= -.92684026E+03 E0= -.92684026E+03  d E =-.926840E+03
   8 F= -.92686456E+03 E0= -.92686456E+03  d E =-.926865E+03
   9 F= -.92688040E+03 E0= -.92688040E+03  d E =-.926880E+03
  10 F= -.92688675E+03 E0= -.92688675E+03  d E =-.926887E+03
  11 F= -.92689029E+03 E0= -.92689029E+03  d E =-.926890E+03
  12 F= -.92689175E+03 E0= -.92689175E+03  d E =-.926892E+03
  13 F= -.92689213E+03 E0= -.92689213E+03  d E =-.926892E+03
  14 F= -.92689232E+03 E0= -.92689232E+03  d E =-.926892E+03
   1 F= -.92689291E+03 E0= -.92689291E+03  d E =-.119656E-31

       N       E                     dE             d eps       ncg     rms          rms(c)
...
DAV:   5    -0.926893879610E+03   -0.11425E-02   -0.21700E-02   976   0.383E-01    0.270E-01
DAV:   6    -0.926893234832E+03    0.64478E-03   -0.41359E-03   832   0.181E-01    0.151E-01
DAV:   7    -0.926893164642E+03    0.70190E-04   -0.33090E-03   856   0.195E-01    0.100E-01
DAV:   8    -0.926892788577E+03    0.37606E-03   -0.92142E-04   640   0.217E-01    0.484E-02
DAV:   9    -0.926892966737E+03   -0.17816E-03   -0.27432E-03   824   0.140E-01    0.853E-02
DAV:  10    -0.926892906210E+03    0.60528E-04   -0.18918E-04   400   0.645E-02
   1 F= -.92689291E+03 E0= -.92689291E+03  d E =-.119656E-31

  free  energy   TOTEN  =      -926.89290621 eV
  energy  without entropy=     -926.89290621  energy(sigma->0) =     -926.89290621
```

At this charge every ion could keep its nominal one. It started from an earlier relaxed structure of charge 0, whose atoms had ended in other places. In 16 steps F fell by 1.96 eV, E0 ended at −926.8929 eV, and the largest force ended at 0.063 eV/Å. Its electrons are even in number, and this run had no unpaired spins. The relaxation and the second sampling of k took 32 min of wall time on 16 CPU cores.

Its atoms are F 1 to 65, Mg 66 to 71, Sc 72 to 77, In 78 to 83 and Sm 84 to 89. These are the relaxed atoms nearest to the defect, and any others that moved far.

| Atom | From the defect (Å) | Offset x, y, z (Å) | Moved (Å) |
|---|---|---|---|
| F3 | 1.87 | 1.66 0.66 −0.57 | 0.64 |
| F5 | 2.07 | −0.58 0.91 1.77 | 0.64 |
| F43 | 2.17 | 0.48 −2.08 0.35 | 0.33 |
| Sm86 | 2.45 | 0.63 2.32 0.48 | 0.16 |
| F33 | 2.46 | −2.11 −1.26 0.20 | 0.36 |
| Sm84 | 2.66 | −0.97 −1.30 2.11 | 0.21 |
| Sm85 | 2.69 | 1.82 −1.38 −1.43 | 0.20 |
| F8 | 2.77 | −1.13 2.36 −0.89 | 0.20 |
| F12 | 2.90 | 0.10 −1.00 −2.72 | 0.09 |
| F35 | 3.61 | −3.36 1.00 −0.86 | 0.11 |
| F34 | 3.65 | 0.75 −1.05 3.41 | 0.28 |
| F1 | 3.75 | 3.26 −1.84 0.27 | 0.26 |
| F9 | 3.77 | 2.57 2.22 1.64 | 0.07 |
| F17 | 3.78 | −2.41 0.04 −2.91 | 0.02 |

VASP's levels round the last filled one were these, in eV.

```
 k-point     1 :       0.2300    0.2280   -0.4580
  band No.  band energies     occupation
    333      -2.1505      2.00000
    334      -2.1428      2.00000
    335      -2.1122      2.00000
    336      -2.0953      2.00000
    337      -2.0721      2.00000
    338      -2.0006      2.00000
    339       4.2776      0.00000
    340       4.8282      0.00000
    341       5.0282      0.00000
    342       5.0686      0.00000
    343       5.0993      0.00000
    344       5.1201      0.00000
```

The mean potential at the atoms differs from the perfect cell's so that +0.054 eV is added to each, and the perfect cell's highest filled level, −1.898 eV, is taken away. The shares are from VASP's projections on the atoms.

| Band | Level (eV) | Filling | Atoms spanned | Largest shares |
|---|---|---|---|---|
| 338 | −0.05 | 1.00 | 2.2 | F2 67%, F37 5%, F65 4% |
| 339 | 6.23 | 0.00 | 8.4 | In81 28%, In79 12%, In82 10% |

VASP's potentials at the atoms were these, in eV.

```
       1 -81.8171       2 -81.3424       3 -82.6249       4 -82.9896       5 -82.7971
       6 -82.5225       7 -82.2174       8 -82.2158       9 -82.3401      10 -82.6708
      11 -81.8951      12 -81.5470      13 -82.4208      14 -82.4208      15 -82.2323
      16 -82.6897      17 -82.5831      18 -81.7152      19 -82.4301      20 -82.4029
      21 -82.3874      22 -81.7847      23 -82.2592      24 -82.4000      25 -82.7804
      26 -82.4265      27 -82.4263      28 -81.9402      29 -82.2215      30 -81.7055
      31 -82.4098      32 -82.2179      33 -81.9064      34 -81.4914      35 -82.6594
      36 -82.9110      37 -82.5362      38 -82.4544      39 -82.2924      40 -82.4358
      41 -82.2478      42 -81.9161      43 -82.2540      44 -81.7525      45 -81.6547
      46 -82.4165      47 -82.4509      48 -82.4135      49 -82.5275      50 -82.8604
      51 -81.6346      52 -82.2341      53 -82.4452      54 -82.4045      55 -81.7676
      56 -82.2261      57 -82.4601      58 -82.7913      59 -82.4166      60 -82.4441
      61 -81.9587      62 -82.4130      63 -81.8436      64 -82.4108      65 -82.4951
      66 -41.2048      67 -41.1465      68 -41.2326      69 -41.3773      70 -41.1696
      71 -41.2657      72 -53.9875      73 -53.7665      74 -53.8450      75 -53.8649
      76 -53.7346      77 -53.8341      78-104.7684      79-104.5995      80-104.4937
      81-104.9334      82-104.6173      83-104.5105      84 -40.0199      85 -40.0623
      86 -40.1930      87 -40.1236      88 -40.2472      89 -40.4337
```

The point-charge model gives +0.179 eV for the images. Beyond 4.31 Å the 65 far atoms' potentials differ from the model's by +0.113 V, with a scatter of 0.090 V. So E_corr = 0.179 − (+1)(0.113) = +0.066 eV.

E_defect − E_perfect = −926.8929 − (−931.5438) = 4.651 eV.

With the second sampling of k the same atoms gave this.

```
   1 F= -.92687263E+03 E0= -.92687263E+03  d E =-.771060E-36
```

There the difference is −926.8726 − (−931.5224) = 4.650 eV. The error bar is √(0.001² + 0.090² + 0.001²), which is rounded to 0.09 eV.

Against the pure elements, with E_F = 0, E_f = 4.651 + (0.066) + (−2.857) + (+1)(−3.012) = −1.15 ± 0.09 eV. It becomes −1.15 + (0.04) = −1.11 eV when F-rich and −1.15 + (−3.66) = −4.81 eV when F-poor.

Another start ended at nearly the same energy, in 31 min of wall time on 16 CPU cores.

```
1 F= -.92689064E+03 E0= -.92689064E+03  d E =-.252588E-46
```

##### Charge 0, from the atoms of charge +1

VASP printed this energy after each step of the relaxation, in eV, and then these last iterations.

```
   1 F= -.92235699E+03 E0= -.92235616E+03  d E =-.167355E-02  mag=     0.9996
   1 F= -.92264083E+03 E0= -.92264083E+03  d E =-.922641E+03  mag=     1.0000
   2 F= -.92280041E+03 E0= -.92280041E+03  d E =-.922800E+03  mag=     1.0000
   3 F= -.92294173E+03 E0= -.92294173E+03  d E =-.922942E+03  mag=     1.0000
   4 F= -.92296803E+03 E0= -.92296803E+03  d E =-.922968E+03  mag=     1.0000
   5 F= -.92307332E+03 E0= -.92307332E+03  d E =-.923073E+03  mag=     1.0000
   6 F= -.92311446E+03 E0= -.92311446E+03  d E =-.923114E+03  mag=     1.0000
   7 F= -.92315029E+03 E0= -.92315029E+03  d E =-.923150E+03  mag=     1.0000
   8 F= -.92318813E+03 E0= -.92318813E+03  d E =-.923188E+03  mag=     1.0000
   9 F= -.92320097E+03 E0= -.92320097E+03  d E =-.923201E+03  mag=     1.0000
  10 F= -.92313871E+03 E0= -.92313871E+03  d E =-.923139E+03  mag=     1.0000
  11 F= -.92321325E+03 E0= -.92321325E+03  d E =-.923213E+03  mag=     1.0000
  12 F= -.92321860E+03 E0= -.92321860E+03  d E =-.923219E+03  mag=     1.0000
  13 F= -.92322028E+03 E0= -.92322028E+03  d E =-.923220E+03  mag=     1.0000
  14 F= -.92303115E+03 E0= -.92303115E+03  d E =-.923031E+03  mag=     1.0000
  15 F= -.92322209E+03 E0= -.92322209E+03  d E =-.923222E+03  mag=     1.0000
  16 F= -.92322272E+03 E0= -.92322272E+03  d E =-.923223E+03  mag=     1.0000
  17 F= -.92322149E+03 E0= -.92322149E+03  d E =-.923221E+03  mag=     1.0000
  18 F= -.92313581E+03 E0= -.92313581E+03  d E =-.923136E+03  mag=     1.0000
  19 F= -.92322107E+03 E0= -.92322107E+03  d E =-.923221E+03  mag=     1.0000
   1 F= -.92322176E+03 E0= -.92322176E+03  d E =-.720126E-19  mag=     1.0000

       N       E                     dE             d eps       ncg     rms          rms(c)
DAV:   1    -0.923221761427E+03   -0.92322E+03   -0.49255E-05   752   0.255E-02    0.124E-02
DAV:   2    -0.923221759715E+03    0.17116E-05   -0.12508E-05   752   0.153E-02    0.832E-03
DAV:   3    -0.923221759548E+03    0.16729E-06   -0.51978E-06   752   0.812E-03
   1 F= -.92322176E+03 E0= -.92322176E+03  d E =-.720126E-19  mag=     1.0000

  free  energy   TOTEN  =      -923.22175955 eV
  energy  without entropy=     -923.22175955  energy(sigma->0) =     -923.22175955
```

It has 1 electron more than the nominal charges would give. It started from an earlier relaxed structure of charge +1, whose atoms had ended in other places. In 21 steps F fell by 0.86 eV, E0 ended at −923.2218 eV, and the largest force ended at 0.169 eV/Å. The cell's moment is 1.00 μB. The relaxation and the second sampling of k took 55 min of wall time on 16 CPU cores.

Its atoms are F 1 to 65, Mg 66 to 71, Sc 72 to 77, In 78 to 83 and Sm 84 to 89. These are the relaxed atoms nearest to the defect, and any others that moved far or hold much spin, with the moments that VASP found in their spheres.

| Atom | From the defect (Å) | Offset x, y, z (Å) | Moved (Å) | Moment (μB) |
|---|---|---|---|---|
| F3 | 1.56 | 1.52 0.34 0.07 | 1.26 | 0.01 |
| F5 | 2.20 | −0.59 1.01 1.87 | 0.55 | 0.00 |
| F43 | 2.22 | 0.49 −2.13 0.39 | 0.28 | 0.00 |
| F33 | 2.26 | −2.02 −1.00 0.14 | 0.64 | 0.00 |
| F8 | 2.42 | −1.11 1.97 −0.85 | 0.58 | 0.00 |
| Sm86 | 2.50 | 0.66 2.37 0.47 | 0.21 | 0.00 |
| Sm84 | 2.58 | −0.95 −1.24 2.06 | 0.15 | 0.00 |
| Sm85 | 2.68 | 1.88 −1.34 −1.37 | 0.21 | 0.00 |
| F12 | 2.92 | 0.16 −1.09 −2.70 | 0.13 | 0.00 |
| F34 | 3.65 | 0.73 −1.00 3.43 | 0.32 | 0.00 |
| F17 | 3.70 | −2.33 0.02 −2.88 | 0.10 | 0.00 |
| F35 | 3.81 | −3.54 1.03 −0.95 | 0.32 | 0.00 |
| F9 | 3.84 | 2.58 2.30 1.67 | 0.13 | 0.00 |
| F4 | 3.86 | 1.09 3.39 −1.51 | 0.38 | 0.05 |
| F1 | 3.96 | 3.38 −2.05 0.22 | 0.50 | 0.00 |
| F40 | 4.35 | −1.54 −4.01 −0.65 | 0.38 | 0.05 |
| In81 | 4.40 | 2.89 2.15 −2.53 | 0.15 | 0.42 |
| F10 | 4.83 | 1.08 4.65 0.73 | 0.40 | 0.00 |

VASP's levels round the last filled one were these, in eV.

```
 spin component 1
 k-point     1 :       0.2300    0.2280   -0.4580
  band No.  band energies     occupation
    334      -2.1373      1.00000
    335      -2.1166      1.00000
    336      -2.0947      1.00000
    337      -2.0773      1.00000
    338      -2.0476      1.00000
    339       2.4955      1.00000
    340       4.6505      0.00000
    341       4.9257      0.00000
    342       4.9482      0.00000
    343       4.9624      0.00000
    344       4.9970      0.00000
    345       5.0456      0.00000
 spin component 2
 k-point     1 :       0.2300    0.2280   -0.4580
  band No.  band energies     occupation
    333      -2.1420      1.00000
    334      -2.1322      1.00000
    335      -2.1048      1.00000
    336      -2.0849      1.00000
    337      -2.0728      1.00000
    338      -2.0434      1.00000
    339       3.6734      0.00000
    340       4.7115      0.00000
    341       4.9269      0.00000
    342       4.9509      0.00000
    343       4.9637      0.00000
    344       4.9985      0.00000
```

The mean potential at the atoms differs from the perfect cell's so that +0.038 eV is added to each, and the perfect cell's highest filled level, −1.898 eV, is taken away. The shares are from VASP's projections on the atoms.

| Spin | Band | Level (eV) | Filling | Atoms spanned | Largest shares |
|---|---|---|---|---|---|
| up | 339 | 4.43 | 1.00 | 3 | In81 56%, F50 8%, F40 7% |
| up | 340 | 6.59 | 0.00 | 10.9 | In82 20%, In78 18%, In79 10% |
| down | 338 | −0.11 | 1.00 | 3.9 | F45 47%, F51 13%, F53 11% |
| down | 339 | 5.61 | 0.00 | 3.3 | In81 53%, F50 6%, F40 6% |

The extra carrier sits on In81, 4.4 Å away, so this state is a polaron at a distance from the defect, and a nearer ion might bind it more strongly.

E_defect − E_perfect = −923.2218 − (−931.5438) = 8.322 eV.

With the second sampling of k the same atoms gave this.

```
   1 F= -.92320231E+03 E0= -.92320231E+03  d E =-.296868E-12  mag=     1.0000
```

There the difference is −923.2023 − (−931.5224) = 8.320 eV. The error bar is √(0.002² + 0.007²), which is rounded to 0.01 eV.

Against the pure elements, with E_F = 0, E_f = 8.322 + (−2.857) = 5.47 ± 0.01 eV. It becomes 5.47 + (0.04) = 5.51 eV when F-rich and 5.47 + (−3.66) = 1.81 eV when F-poor.

Another start ended at nearly the same energy, in 77 min of wall time on 16 CPU cores.

```
1 F= -.92321747E+03 E0= -.92321747E+03  d E =-.443026E-11  mag=     1.0000
```

##### Charge 0, another start, from the atoms of charge −1

VASP printed this energy after each step of the relaxation, in eV, and then these last iterations.

```
   1 F= -.92165434E+03 E0= -.92165434E+03  d E =-.255759E-19  mag=     1.0000
   1 F= -.92273290E+03 E0= -.92273290E+03  d E =-.922733E+03  mag=     1.0000
   2 F= -.92287566E+03 E0= -.92287566E+03  d E =-.922876E+03  mag=     1.0000
   3 F= -.92303236E+03 E0= -.92303236E+03  d E =-.923032E+03  mag=     1.0000
   4 F= -.92306649E+03 E0= -.92306649E+03  d E =-.923066E+03  mag=     1.0000
   5 F= -.92310259E+03 E0= -.92310259E+03  d E =-.923103E+03  mag=     1.0000
   6 F= -.92309602E+03 E0= -.92309602E+03  d E =-.923096E+03  mag=     1.0000
   7 F= -.92313568E+03 E0= -.92313568E+03  d E =-.923136E+03  mag=     1.0000
   8 F= -.92314095E+03 E0= -.92314095E+03  d E =-.923141E+03  mag=     1.0000
   9 F= -.92286325E+03 E0= -.92286325E+03  d E =-.922863E+03  mag=     1.0000
  10 F= -.92314206E+03 E0= -.92314206E+03  d E =-.923142E+03  mag=     1.0000
  11 F= -.92313527E+03 E0= -.92313527E+03  d E =-.923135E+03  mag=     1.0000
  12 F= -.92313891E+03 E0= -.92313891E+03  d E =-.923139E+03  mag=     1.0000
  13 F= -.92168941E+03 E0= -.92168941E+03  d E =-.921689E+03  mag=     1.0000
  14 F= -.92312880E+03 E0= -.92312880E+03  d E =-.923129E+03  mag=     1.0000
  15 F= -.92313666E+03 E0= -.92313666E+03  d E =-.923137E+03  mag=     1.0000
   1 F= -.92313829E+03 E0= -.92313829E+03  d E =-.139488E-15  mag=     1.0000

       N       E                     dE             d eps       ncg     rms          rms(c)
DAV:   1    -0.923138288109E+03   -0.92314E+03   -0.24860E-05   800   0.150E-02    0.478E-03
DAV:   2    -0.923138289344E+03   -0.12354E-05   -0.68585E-06   752   0.126E-02    0.408E-03
DAV:   3    -0.923138289640E+03   -0.29536E-06   -0.31460E-06   752   0.565E-03
   1 F= -.92313829E+03 E0= -.92313829E+03  d E =-.139488E-15  mag=     1.0000

  free  energy   TOTEN  =      -923.13828964 eV
  energy  without entropy=     -923.13828964  energy(sigma->0) =     -923.13828964
```

It has 1 electron more than the nominal charges would give. It started from an earlier relaxed structure of charge −1, whose atoms had ended in other places. In 17 steps F fell by 1.48 eV, E0 ended at −923.1383 eV, and the largest force ended at 0.155 eV/Å. The cell's moment is 1.00 μB. The relaxation and the second sampling of k took 41 min of wall time on 16 CPU cores.

Its atoms are F 1 to 65, Mg 66 to 71, Sc 72 to 77, In 78 to 83 and Sm 84 to 89. These are the relaxed atoms nearest to the defect, and any others that moved far or hold much spin, with the moments that VASP found in their spheres.

| Atom | From the defect (Å) | Offset x, y, z (Å) | Moved (Å) | Moment (μB) |
|---|---|---|---|---|
| F3 | 1.78 | 1.58 0.65 −0.50 | 0.74 | 0.02 |
| F5 | 2.13 | −0.56 0.94 1.83 | 0.57 | 0.00 |
| F33 | 2.17 | −2.08 −0.59 0.15 | 1.04 | 0.00 |
| F43 | 2.17 | 0.73 −1.98 0.49 | 0.32 | 0.00 |
| Sm86 | 2.50 | 0.59 2.39 0.45 | 0.24 | 0.00 |
| Sm84 | 2.56 | −0.98 −1.36 1.94 | 0.20 | 0.00 |
| F8 | 2.66 | −1.23 2.19 −0.87 | 0.33 | 0.00 |
| Sm85 | 2.73 | 1.91 −1.33 −1.42 | 0.24 | 0.00 |
| F12 | 2.95 | 0.20 −1.02 −2.76 | 0.11 | 0.00 |
| F9 | 3.59 | 2.39 2.01 1.76 | 0.24 | 0.00 |
| F40 | 3.59 | −1.54 −3.24 0.24 | 1.50 | 0.02 |
| F34 | 3.60 | 0.65 −1.00 3.40 | 0.36 | 0.00 |
| F17 | 3.73 | −2.34 0.03 −2.91 | 0.08 | 0.00 |
| F4 | 3.84 | 1.33 3.27 −1.53 | 0.15 | 0.04 |
| F1 | 3.98 | 3.46 −1.97 0.15 | 0.44 | 0.00 |
| F35 | 4.01 | −3.70 1.07 −1.13 | 0.56 | 0.00 |
| F58 | 4.27 | −0.27 −3.45 2.50 | 0.45 | 0.00 |
| In81 | 4.52 | 3.10 2.17 −2.47 | 0.08 | 0.44 |
| F10 | 4.79 | 1.06 4.63 0.68 | 0.36 | 0.00 |

VASP's levels round the last filled one were these, in eV.

```
 spin component 1
 k-point     1 :       0.2300    0.2280   -0.4580
  band No.  band energies     occupation
    334      -2.1022      1.00000
    335      -2.0907      1.00000
    336      -1.9317      1.00000
    337      -1.8354      1.00000
    338      -1.7635      1.00000
    339       1.8137      1.00000
    340       4.6045      0.00000
    341       4.9243      0.00000
    342       4.9430      0.00000
    343       4.9725      0.00000
    344       5.0104      0.00000
    345       5.0745      0.00000
 spin component 2
 k-point     1 :       0.2300    0.2280   -0.4580
  band No.  band energies     occupation
    333      -2.1191      1.00000
    334      -2.0952      1.00000
    335      -2.0812      1.00000
    336      -1.9287      1.00000
    337      -1.8259      1.00000
    338      -1.7559      1.00000
    339       3.1532      0.00000
    340       4.6560      0.00000
    341       4.9249      0.00000
    342       4.9470      0.00000
    343       4.9749      0.00000
    344       5.0106      0.00000
```

The mean potential at the atoms differs from the perfect cell's so that +0.038 eV is added to each, and the perfect cell's highest filled level, −1.898 eV, is taken away. The shares are from VASP's projections on the atoms.

| Spin | Band | Level (eV) | Filling | Atoms spanned | Largest shares |
|---|---|---|---|---|---|
| up | 337 | 0.10 | 1.00 | 4.3 | F34 37%, F40 29%, F43 8% |
| up | 338 | 0.17 | 1.00 | 3.6 | F34 46%, F40 22%, F33 9% |
| up | 339 | 3.75 | 1.00 | 2.7 | In81 59%, F50 7%, F4 6% |
| up | 340 | 6.54 | 0.00 | 10.9 | In78 19%, In79 16%, In82 16% |
| down | 337 | 0.11 | 1.00 | 4 | F34 41%, F40 26%, F43 8% |
| down | 338 | 0.18 | 1.00 | 4.1 | F34 38%, F40 28%, F33 10% |
| down | 339 | 5.09 | 0.00 | 2.8 | In81 58%, F50 6%, F4 5% |

The extra carrier sits on In81, 4.5 Å away, so this state is a polaron at a distance from the defect, and a nearer ion might bind it more strongly.

E_defect − E_perfect = −923.1383 − (−931.5438) = 8.406 eV.

With the second sampling of k the same atoms gave this.

```
   1 F= -.92311835E+03 E0= -.92311835E+03  d E =-.359024E-26  mag=     1.0000
```

There the difference is −923.1183 − (−931.5224) = 8.404 eV. The error bar is √(0.002² + 0.010²), which is rounded to 0.01 eV.

Against the pure elements, with E_F = 0, E_f = 8.406 + (−2.857) = 5.55 ± 0.01 eV. It becomes 5.55 + (0.04) = 5.59 eV when F-rich and 5.55 + (−3.66) = 1.89 eV when F-poor. The first start shown for this charge has a formation energy lower by 0.083 eV, and that one counts.

##### Charge −1, from the atoms of charge 0

VASP printed this energy after each step of the relaxation, in eV, and then these last iterations.

```
   1 F= -.91914594E+03 E0= -.91914594E+03  d E =-.286776E-13
   1 F= -.92000060E+03 E0= -.92000060E+03  d E =-.920001E+03
   2 F= -.92026892E+03 E0= -.92026892E+03  d E =-.920269E+03
   3 F= -.92040886E+03 E0= -.92040886E+03  d E =-.920409E+03
   4 F= -.92046711E+03 E0= -.92046711E+03  d E =-.920467E+03
   5 F= -.92049868E+03 E0= -.92049868E+03  d E =-.920499E+03
   6 F= -.92052009E+03 E0= -.92052009E+03  d E =-.920520E+03
   7 F= -.92052965E+03 E0= -.92052965E+03  d E =-.920530E+03
   8 F= -.92054291E+03 E0= -.92054291E+03  d E =-.920543E+03
   9 F= -.92056877E+03 E0= -.92056877E+03  d E =-.920569E+03
  10 F= -.92062005E+03 E0= -.92062005E+03  d E =-.920620E+03
  11 F= -.92060580E+03 E0= -.92060580E+03  d E =-.920606E+03
  12 F= -.92065368E+03 E0= -.92065368E+03  d E =-.920654E+03
  13 F= -.92067756E+03 E0= -.92067756E+03  d E =-.920678E+03
  14 F= -.92070239E+03 E0= -.92070239E+03  d E =-.920702E+03
  15 F= -.92074669E+03 E0= -.92074669E+03  d E =-.920747E+03
  16 F= -.92075647E+03 E0= -.92075647E+03  d E =-.920756E+03
  17 F= -.92076874E+03 E0= -.92076874E+03  d E =-.920769E+03
  18 F= -.92077489E+03 E0= -.92077489E+03  d E =-.920775E+03
  19 F= -.92077870E+03 E0= -.92077870E+03  d E =-.920779E+03
  20 F= -.92077945E+03 E0= -.92077945E+03  d E =-.920779E+03
   1 F= -.92078191E+03 E0= -.92078191E+03  d E =-.182382E-61
   1 F= -.92068439E+03 E0= -.92068439E+03  d E =-.765245E-24
   1 F= -.92078301E+03 E0= -.92078301E+03  d E =-.910674E-11

       N       E                     dE             d eps       ncg     rms          rms(c)
...
DAV:   8    -0.920785573691E+03    0.50638E-02   -0.83505E-02  1088   0.964E-01    0.412E-01
DAV:   9    -0.920784851410E+03    0.72228E-03   -0.18688E-02  1000   0.394E-01    0.292E-01
DAV:  10    -0.920783915673E+03    0.93574E-03   -0.33317E-03   936   0.204E-01    0.162E-01
DAV:  11    -0.920783081240E+03    0.83443E-03   -0.18453E-03   800   0.290E-01    0.839E-02
DAV:  12    -0.920782901347E+03    0.17989E-03   -0.27787E-03   912   0.223E-01    0.491E-02
DAV:  13    -0.920783013920E+03   -0.11257E-03   -0.13410E-03   736   0.111E-01
   1 F= -.92078301E+03 E0= -.92078301E+03  d E =-.910674E-11

  free  energy   TOTEN  =      -920.78301392 eV
  energy  without entropy=     -920.78301392  energy(sigma->0) =     -920.78301392
```

It has 2 electrons more than the nominal charges would give. It started from an earlier relaxed structure of charge 0, whose atoms had ended in other places. In 24 steps F fell by 1.64 eV, E0 ended at −920.7830 eV, and the largest force ended at 0.056 eV/Å. Its electrons are even in number, and this run had no unpaired spins. The relaxation and the second sampling of k took 19 min of wall time on 16 CPU cores.

Its atoms are F 1 to 65, Mg 66 to 71, Sc 72 to 77, In 78 to 83 and Sm 84 to 89. These are the relaxed atoms nearest to the defect, and any others that moved far.

| Atom | From the defect (Å) | Offset x, y, z (Å) | Moved (Å) |
|---|---|---|---|
| F3 | 1.12 | 1.05 0.33 −0.20 | 1.44 |
| F33 | 2.18 | −2.10 −0.57 0.13 | 1.07 |
| F5 | 2.19 | −0.60 1.00 1.86 | 0.57 |
| F43 | 2.33 | 0.81 −2.12 0.53 | 0.21 |
| Sm84 | 2.48 | −0.93 −1.32 1.88 | 0.16 |
| Sm86 | 2.50 | 0.61 2.40 0.38 | 0.26 |
| F8 | 2.66 | −1.33 2.17 −0.78 | 0.38 |
| Sm85 | 2.72 | 1.92 −1.28 −1.44 | 0.22 |
| F12 | 2.94 | 0.16 −1.07 −2.73 | 0.10 |
| F40 | 3.54 | −1.55 −3.15 0.44 | 1.72 |
| F9 | 3.55 | 2.35 1.97 1.79 | 0.31 |
| F34 | 3.59 | 0.67 −0.95 3.39 | 0.41 |
| F17 | 3.75 | −2.36 0.05 −2.92 | 0.06 |
| F4 | 3.93 | 0.93 3.49 −1.54 | 0.60 |
| F1 | 3.96 | 3.47 −1.90 0.14 | 0.38 |
| F35 | 4.10 | −3.76 1.12 −1.18 | 0.66 |
| F58 | 4.30 | −0.23 −3.42 2.59 | 0.54 |
| In81 | 4.39 | 3.12 2.09 −2.27 | 0.25 |
| F10 | 4.85 | 1.15 4.65 0.77 | 0.49 |

VASP's levels round the last filled one were these, in eV.

```
 k-point     1 :       0.2300    0.2280   -0.4580
  band No.  band energies     occupation
    334      -1.9367      2.00000
    335      -1.8990      2.00000
    336      -1.8519      2.00000
    337      -1.8302      2.00000
    338      -1.7073      2.00000
    339       1.5691      2.00000
    340       4.5672      0.00000
    341       4.8145      0.00000
    342       4.8284      0.00000
    343       4.8770      0.00000
    344       4.8916      0.00000
    345       4.9594      0.00000
```

The mean potential at the atoms differs from the perfect cell's so that +0.025 eV is added to each, and the perfect cell's highest filled level, −1.898 eV, is taken away. The shares are from VASP's projections on the atoms.

| Band | Level (eV) | Filling | Atoms spanned | Largest shares |
|---|---|---|---|---|
| 338 | 0.22 | 1.00 | 4.8 | F40 31%, F33 26%, F34 18% |
| 339 | 3.49 | 1.00 | 2.5 | In81 62%, F50 7%, F49 5% |
| 340 | 6.49 | 0.00 | 14.4 | In82 15%, In79 11%, In78 10% |

An extra carrier sits on In81, 4.4 Å away, so this state is a polaron at a distance from the defect, and a nearer ion might bind it more strongly.

VASP's potentials at the atoms were these, in eV.

```
       1 -81.8176       2 -81.5931       3 -82.2958       4 -81.7719       5 -82.3289
       6 -82.3639       7 -82.4523       8 -81.8747       9 -82.0569      10 -82.1555
      11 -81.9149      12 -81.3609      13 -82.6262      14 -82.6037      15 -82.0658
      16 -82.4718      17 -82.2591      18 -81.7827      19 -81.4163      20 -82.4972
      21 -82.5820      22 -82.1221      23 -82.5118      24 -82.7746      25 -82.8708
      26 -82.8125      27 -82.8136      28 -82.2669      29 -82.4004      30 -82.0197
      31 -82.7474      32 -82.1783      33 -81.4013      34 -81.1526      35 -82.5300
      36 -82.5989      37 -82.8719      38 -82.3213      39 -82.4645      40 -81.4219
      41 -82.2698      42 -81.7345      43 -82.1080      44 -81.9191      45 -81.2276
      46 -82.6312      47 -82.6469      48 -81.7098      49 -81.7588      50 -81.8658
      51 -81.8361      52 -82.2417      53 -82.5698      54 -82.5000      55 -81.9550
      56 -82.4440      57 -82.7833      58 -81.9845      59 -82.7663      60 -82.7965
      61 -82.1864      62 -82.4668      63 -82.0482      64 -82.7608      65 -82.6005
      66 -41.2620      67 -41.3801      68 -41.7005      69 -41.1833      70 -41.4905
      71 -41.6315      72 -54.1232      73 -53.9663      74 -54.1817      75 -53.9430
      76 -54.0014      77 -54.1628      78-104.5839      79-104.6140      80-104.9327
      81-103.2190      82-104.6711      83-104.8989      84 -39.9505      85 -39.9473
      86 -40.0483      87 -40.2082      88 -39.8133      89 -40.4780
```

The point-charge model gives +0.179 eV for the images. Beyond 4.31 Å the 62 far atoms' potentials differ from the model's by −0.016 V, with a scatter of 0.276 V. So E_corr = 0.179 − (−1)(−0.016) = +0.163 eV.

E_defect − E_perfect = −920.7830 − (−931.5438) = 10.761 eV.

With the second sampling of k the same atoms gave this.

```
   1 F= -.92076325E+03 E0= -.92076325E+03  d E =-.653835E-63
```

There the difference is −920.7632 − (−931.5224) = 10.759 eV. The error bar is √(0.002² + 0.276² + 0.001²), which is rounded to 0.28 eV.

Against the pure elements, with E_F = 0, E_f = 10.761 + (0.163) + (−2.857) + (−1)(−3.012) = 11.08 ± 0.28 eV. It becomes 11.08 + (0.04) = 11.12 eV when F-rich and 11.08 + (−3.66) = 7.42 eV when F-poor.

Another start ended at nearly the same energy, in 48 min of wall time on 16 CPU cores.

```
1 F= -.92077632E+03 E0= -.92077632E+03  d E =-.214910E-22
```

##### Its transition levels

Its lowest states cross where E_F = (11.08 − (−1.15))/2 = 6.11 eV, from +1 to −1.

#### The F interstitial, from void 1

##### Charge +1

VASP printed this energy after each step of the relaxation, in eV, and then these last iterations.

```
   1 F= -.93012447E+03 E0= -.93011767E+03  d E =-.136022E-01  mag=     2.0000
   1 F= -.93171341E+03 E0= -.93170672E+03  d E =-.931713E+03  mag=     2.0000
   2 F= -.93123985E+03 E0= -.93123720E+03  d E =-.931240E+03  mag=     2.0000
   3 F= -.93195328E+03 E0= -.93194734E+03  d E =-.931953E+03  mag=     2.0000
   4 F= -.93200076E+03 E0= -.93199576E+03  d E =-.932001E+03  mag=     2.0000
   5 F= -.93217707E+03 E0= -.93217212E+03  d E =-.932177E+03  mag=     2.0000
   6 F= -.93219701E+03 E0= -.93219286E+03  d E =-.932197E+03  mag=     2.0000
   7 F= -.93031160E+03 E0= -.93030723E+03  d E =-.930312E+03  mag=     1.7512
   8 F= -.92510876E+03 E0= -.92510597E+03  d E =-.925109E+03  mag=     0.2348
   9 F= -.91727542E+03 E0= -.91727542E+03  d E =-.917275E+03  mag=    -0.0000
   1 F= -.92565053E+03 E0= -.92564949E+03  d E =-.208121E-02  mag=     0.0000
   1 F= -.93037361E+03 E0= -.93037361E+03  d E =-.930374E+03  mag=    -0.0000
   2 F= -.93140866E+03 E0= -.93140866E+03  d E =-.931409E+03  mag=    -0.0000
   3 F= -.93174812E+03 E0= -.93174812E+03  d E =-.931748E+03  mag=     0.0000
   4 F= -.93194464E+03 E0= -.93194464E+03  d E =-.931945E+03  mag=     0.0000
   5 F= -.93204652E+03 E0= -.93204652E+03  d E =-.932047E+03  mag=     0.0000
   6 F= -.93212247E+03 E0= -.93212247E+03  d E =-.932122E+03  mag=    -0.0000
   7 F= -.93214648E+03 E0= -.93214648E+03  d E =-.932146E+03  mag=     0.0000
   8 F= -.93221219E+03 E0= -.93221219E+03  d E =-.932212E+03  mag=    -0.0000
   9 F= -.93223243E+03 E0= -.93223243E+03  d E =-.932232E+03  mag=    -0.0000
  10 F= -.93226907E+03 E0= -.93226907E+03  d E =-.932269E+03  mag=    -0.0000
  11 F= -.93224415E+03 E0= -.93224415E+03  d E =-.932244E+03  mag=    -0.0000
  12 F= -.93230058E+03 E0= -.93230058E+03  d E =-.932301E+03  mag=     0.0000
  13 F= -.93230975E+03 E0= -.93230975E+03  d E =-.932310E+03  mag=    -0.0000
  14 F= -.93230686E+03 E0= -.93230686E+03  d E =-.932307E+03  mag=    -0.0000
  15 F= -.93232041E+03 E0= -.93232041E+03  d E =-.932320E+03  mag=     0.0000
  16 F= -.93226007E+03 E0= -.93226007E+03  d E =-.932260E+03  mag=     0.0000
  17 F= -.93232221E+03 E0= -.93232221E+03  d E =-.932322E+03  mag=    -0.0000
  18 F= -.93232493E+03 E0= -.93232493E+03  d E =-.932325E+03  mag=     0.0000
  19 F= -.93231359E+03 E0= -.93231359E+03  d E =-.932314E+03  mag=    -0.0000
  20 F= -.93232371E+03 E0= -.93232371E+03  d E =-.932324E+03  mag=     0.0000
  21 F= -.93216883E+03 E0= -.93216883E+03  d E =-.932169E+03  mag=     0.0000
  22 F= -.93231487E+03 E0= -.93231487E+03  d E =-.932315E+03  mag=    -0.0000
   1 F= -.93231574E+03 E0= -.93231574E+03  d E =-.155443E-28  mag=    -0.0000

       N       E                     dE             d eps       ncg     rms          rms(c)
DAV:   1    -0.932315743190E+03   -0.93232E+03   -0.11252E-05   816   0.873E-03    0.404E-03
DAV:   2    -0.932315743930E+03   -0.74012E-06   -0.23631E-06   768   0.706E-03    0.415E-03
DAV:   3    -0.932315743968E+03   -0.37850E-07   -0.94950E-07   768   0.314E-03
   1 F= -.93231574E+03 E0= -.93231574E+03  d E =-.155443E-28  mag=    -0.0000

  free  energy   TOTEN  =      -932.31574397 eV
  energy  without entropy=     -932.31574397  energy(sigma->0) =     -932.31574397
```

It has 2 holes more than the nominal charges would give. It started from PET-OMat's structure, with the bonds round one or two ions bent to hold the extra charge, slightly shaken. In 34 steps F fell by 2.19 eV, E0 ended at −932.3157 eV, and the largest force ended at 0.310 eV/Å. The cell's moment is 0.00 μB. The last 24 of those steps, a run of their own, and the second sampling of k took 91 min of wall time on 16 CPU cores.

Its atoms are F 1 to 67, Mg 68 to 73, Sc 74 to 79, In 80 to 85 and Sm 86 to 91. These are the relaxed atoms nearest to the defect, and any others that moved far or hold much spin, with the moments that VASP found in their spheres.

| Atom | From the defect (Å) | Offset x, y, z (Å) | Moved (Å) | Moment (μB) |
|---|---|---|---|---|
| F67 (the defect's) | 0.00 | 0.00 0.00 0.00 |  | 0.00 |
| F1 | 1.68 | 0.61 −1.40 −0.70 | 1.03 | 0.00 |
| Sm89 | 2.40 | 1.93 −0.07 1.42 | 0.20 | 0.00 |
| Sm87 | 2.49 | −1.26 −0.07 −2.14 | 0.19 | 0.00 |
| F44 | 2.54 | −2.26 −1.12 −0.33 | 0.22 | 0.00 |
| F3 | 2.62 | −0.60 2.05 −1.51 | 0.07 | 0.00 |
| F43 | 2.93 | 2.63 1.12 −0.64 | 0.05 | 0.00 |
| F39 | 2.96 | 0.38 1.25 2.66 | 0.08 | 0.00 |
| F33 | 3.07 | 0.39 −1.34 2.74 | 0.06 | 0.00 |
| F10 | 3.23 | −2.87 1.24 −0.81 | 0.17 | 0.00 |
| F35 | 3.39 | −2.02 −0.15 2.72 | 0.13 | 0.00 |
| F9 | 3.43 | −0.18 3.29 0.96 | 0.13 | 0.00 |
| F11 | 3.47 | 3.26 −1.17 −0.22 | 0.09 | 0.00 |
| F8 | 3.47 | 1.26 −2.89 −1.44 | 0.20 | 0.00 |

These pairs are much closer than any of their kind in the perfect crystal: F–F at 1.68 Å and F–F at 1.78 Å.

VASP's levels round the last filled one were these, in eV. The second spin's were the same.

```
 spin component 1
 k-point     1 :       0.2300    0.2280   -0.4580
  band No.  band energies     occupation
    340      -2.0372      1.00000
    341      -1.9988      1.00000
    342      -1.9802      1.00000
    343      -1.9483      1.00000
    344      -1.8875      1.00000
    345      -1.7921      1.00000
    346      -1.0865      0.00000
    347       4.3694      0.00000
    348       4.9103      0.00000
    349       5.1895      0.00000
    350       5.2126      0.00000
    351       5.2522      0.00000
```

The mean potential at the atoms differs from the perfect cell's so that −0.020 eV is added to each, and the perfect cell's highest filled level, −1.898 eV, is taken away. The shares are from VASP's projections on the atoms.

| Band | Level (eV) | Filling | Atoms spanned | Largest shares |
|---|---|---|---|---|
| 345 | 0.09 | 1.00 | 2.2 | F35 67%, F33 9%, F5 4% |
| 346 | 0.79 | 0.00 | 2.9 | F1 46%, F67 29%, F8 22% |

VASP's potentials at the atoms were these, in eV.

```
       1 -86.1236       2 -81.6184       3 -82.5879       4 -82.6233       5 -82.4334
       6 -82.1330       7 -82.0765       8 -84.2962       9 -82.4159      10 -81.9288
      11 -82.2529      12 -81.7071      13 -81.9935      14 -82.2192      15 -82.2143
      16 -82.3420      17 -82.3873      18 -82.4166      19 -81.5607      20 -82.1620
      21 -82.2609      22 -82.2176      23 -81.7223      24 -82.1807      25 -82.1603
      26 -82.4710      27 -82.2553      28 -82.2198      29 -81.7034      30 -82.1439
      31 -81.6285      32 -82.1828      33 -82.0277      34 -81.7644      35 -81.1360
      36 -82.7023      37 -82.7126      38 -82.3356      39 -82.1935      40 -82.0506
      41 -81.9833      42 -82.0942      43 -81.9697      44 -82.2465      45 -81.7759
      46 -81.5221      47 -82.2299      48 -82.2075      49 -82.1802      50 -82.3101
      51 -82.3635      52 -81.6226      53 -82.3100      54 -82.2341      55 -82.2145
      56 -81.6474      57 -82.1519      58 -82.2095      59 -82.5317      60 -82.2395
      61 -82.2286      62 -81.7099      63 -82.3061      64 -81.6729      65 -82.1948
      66 -82.0419      67 -84.9696      68 -41.1077      69 -40.9983      70 -41.0835
      71 -41.0744      72 -40.9955      73 -41.0694      74 -53.7325      75 -53.5891
      76 -53.6786      77 -53.7724      78 -53.5747      79 -53.6705      80-105.0121
      81-104.5127      82-104.3484      83-104.6276      84-104.4684      85-104.3670
      86 -39.9070      87 -40.5025      88 -40.3540      89 -40.1984      90 -40.1628
      91 -40.1560
```

The point-charge model gives +0.179 eV for the images. Beyond 4.31 Å the 64 far atoms' potentials differ from the model's by −0.041 V, with a scatter of 0.127 V. So E_corr = 0.179 − (+1)(−0.041) = +0.220 eV.

E_defect − E_perfect = −932.3157 − (−931.5438) = −0.772 eV.

With the second sampling of k the same atoms gave this.

```
   1 F= -.93229036E+03 E0= -.93229036E+03  d E =-.796686E-21  mag=     0.0000
```

There the difference is −932.2904 − (−931.5224) = −0.768 eV. The error bar is √(0.004² + 0.127² + 0.015²), which is rounded to 0.13 eV.

Against the pure elements, with E_F = 0, E_f = −0.772 + (0.220) − (−2.857) + (+1)(−3.012) = −0.71 ± 0.13 eV. It becomes −0.71 − (0.04) = −0.75 eV when F-rich and −0.71 − (−3.66) = 2.95 eV when F-poor.

##### Charge 0

VASP printed this energy after each step of the relaxation, in eV, and then these last iterations.

```
   1 F= -.93280602E+03 E0= -.93280220E+03  d E =-.764635E-02  mag=     1.0000
   1 F= -.93378340E+03 E0= -.93378338E+03  d E =-.933783E+03  mag=     1.0000
   2 F= -.93403774E+03 E0= -.93403774E+03  d E =-.934038E+03  mag=     1.0000
   3 F= -.93419076E+03 E0= -.93419076E+03  d E =-.934191E+03  mag=     1.0000
   4 F= -.93426265E+03 E0= -.93426265E+03  d E =-.934263E+03  mag=     1.0000
   5 F= -.93437049E+03 E0= -.93437049E+03  d E =-.934370E+03  mag=     1.0000
   6 F= -.93442998E+03 E0= -.93442998E+03  d E =-.934430E+03  mag=     1.0000
   7 F= -.93444280E+03 E0= -.93444280E+03  d E =-.934443E+03  mag=     1.0000
   8 F= -.93443116E+03 E0= -.93443116E+03  d E =-.934431E+03  mag=     1.0000
   9 F= -.93446120E+03 E0= -.93446120E+03  d E =-.934461E+03  mag=     1.0000
  10 F= -.93428997E+03 E0= -.93428997E+03  d E =-.934290E+03  mag=     1.0000
  11 F= -.93447160E+03 E0= -.93447160E+03  d E =-.934472E+03  mag=     1.0000
  12 F= -.93444322E+03 E0= -.93444322E+03  d E =-.934443E+03  mag=     1.0000
  13 F= -.93447813E+03 E0= -.93447813E+03  d E =-.934478E+03  mag=     1.0000
  14 F= -.93448033E+03 E0= -.93448033E+03  d E =-.934480E+03  mag=     1.0000
  15 F= -.93448782E+03 E0= -.93448782E+03  d E =-.934488E+03  mag=     1.0000
  16 F= -.93448954E+03 E0= -.93448954E+03  d E =-.934490E+03  mag=     1.0000
  17 F= -.93446335E+03 E0= -.93446335E+03  d E =-.934463E+03  mag=     1.0000
  18 F= -.93449163E+03 E0= -.93449163E+03  d E =-.934492E+03  mag=     1.0000
  19 F= -.93448971E+03 E0= -.93448971E+03  d E =-.934490E+03  mag=     1.0000
  20 F= -.93448186E+03 E0= -.93448186E+03  d E =-.934482E+03  mag=     1.0000
  21 F= -.93449300E+03 E0= -.93449300E+03  d E =-.934493E+03  mag=     1.0000
  22 F= -.93448045E+03 E0= -.93448045E+03  d E =-.934480E+03  mag=     1.0000
   1 F= -.93448177E+03 E0= -.93448177E+03  d E =-.123523E-61  mag=     1.0000

       N       E                     dE             d eps       ncg     rms          rms(c)
DAV:   1    -0.934481772110E+03   -0.93448E+03   -0.22665E-05   816   0.168E-02    0.163E-02
DAV:   2    -0.934481772553E+03   -0.44354E-06   -0.87389E-06   752   0.141E-02    0.130E-02
DAV:   3    -0.934481773062E+03   -0.50852E-06   -0.40742E-06   720   0.687E-03
   1 F= -.93448177E+03 E0= -.93448177E+03  d E =-.123523E-61  mag=     1.0000

  free  energy   TOTEN  =      -934.48177306 eV
  energy  without entropy=     -934.48177306  energy(sigma->0) =     -934.48177306
```

It has 1 hole more than the nominal charges would give. It started from PET-OMat's structure, with the bonds round one or two ions bent to hold the extra charge, slightly shaken. In 24 steps F fell by 1.68 eV, E0 ended at −934.4818 eV, and the largest force ended at 0.200 eV/Å. The cell's moment is 1.00 μB. The relaxation and the second sampling of k took 129 min of wall time on 16 CPU cores.

Its atoms are F 1 to 67, Mg 68 to 73, Sc 74 to 79, In 80 to 85 and Sm 86 to 91. These are the relaxed atoms nearest to the defect, and any others that moved far or hold much spin, with the moments that VASP found in their spheres.

| Atom | From the defect (Å) | Offset x, y, z (Å) | Moved (Å) | Moment (μB) |
|---|---|---|---|---|
| F67 (the defect's) | 0.00 | 0.00 0.00 0.00 |  | 0.41 |
| F1 | 1.99 | 0.86 −1.57 −0.88 | 0.67 | 0.47 |
| Sm89 | 2.37 | 2.09 −0.56 0.97 | 0.04 | −0.01 |
| Sm87 | 2.52 | −0.81 −0.56 −2.32 | 0.04 | −0.01 |
| F3 | 2.58 | −0.37 1.66 −1.93 | 0.14 | 0.00 |
| F44 | 2.61 | −1.92 −1.67 −0.61 | 0.18 | 0.00 |
| F39 | 2.71 | 0.72 0.78 2.49 | 0.18 | 0.00 |
| F10 | 2.80 | −2.51 0.67 −1.05 | 0.05 | 0.01 |
| F9 | 2.89 | 0.08 2.82 0.62 | 0.06 | 0.01 |
| F33 | 3.11 | 0.63 −1.85 2.42 | 0.06 | 0.00 |
| F43 | 3.11 | 2.86 0.61 −1.08 | 0.14 | 0.00 |
| F35 | 3.17 | −1.78 −0.60 2.55 | 0.08 | 0.00 |
| F38 | 3.35 | 2.65 1.63 1.24 | 0.08 | 0.00 |
| Sm88 | 3.42 | −1.85 2.82 −0.56 | 0.03 | 0.00 |

VASP's levels round the last filled one were these, in eV.

```
 spin component 1
 k-point     1 :       0.2300    0.2280   -0.4580
  band No.  band energies     occupation
    341      -2.0815      1.00000
    342      -2.0444      1.00000
    343      -2.0041      1.00000
    344      -1.9636      1.00000
    345      -1.9237      1.00000
    346      -1.8218      1.00000
    347       4.4799      0.00000
    348       5.0085      0.00000
    349       5.1013      0.00000
    350       5.1459      0.00000
    351       5.1716      0.00000
    352       5.2159      0.00000
 spin component 2
 k-point     1 :       0.2300    0.2280   -0.4580
  band No.  band energies     occupation
    340      -2.0800      1.00000
    341      -2.0384      1.00000
    342      -2.0023      1.00000
    343      -1.9607      1.00000
    344      -1.9184      1.00000
    345      -1.8205      1.00000
    346      -0.5238      0.00000
    347       4.4820      0.00000
    348       5.0110      0.00000
    349       5.1017      0.00000
    350       5.1460      0.00000
    351       5.1721      0.00000
```

The mean potential at the atoms differs from the perfect cell's so that −0.029 eV is added to each, and the perfect cell's highest filled level, −1.898 eV, is taken away. The shares are from VASP's projections on the atoms.

| Spin | Band | Level (eV) | Filling | Atoms spanned | Largest shares |
|---|---|---|---|---|---|
| up | 346 | 0.05 | 1.00 | 2.4 | F35 63%, F33 7%, F5 5% |
| up | 347 | 6.35 | 0.00 | 11 | In84 16%, In81 15%, In80 15% |
| down | 345 | 0.05 | 1.00 | 2.4 | F35 63%, F33 7%, F5 5% |
| down | 346 | 1.35 | 0.00 | 2.4 | F1 49%, F67 43%, F8 6% |

E_defect − E_perfect = −934.4818 − (−931.5438) = −2.938 eV.

With the second sampling of k the same atoms gave this.

```
   1 F= -.93445835E+03 E0= -.93445835E+03  d E =-.199171E-11  mag=     1.0000
```

There the difference is −934.4583 − (−931.5224) = −2.936 eV. The error bar is √(0.002² + 0.017²), which is rounded to 0.02 eV.

Against the pure elements, with E_F = 0, E_f = −2.938 − (−2.857) = −0.08 ± 0.02 eV. It becomes −0.08 − (0.04) = −0.12 eV when F-rich and −0.08 − (−3.66) = 3.58 eV when F-poor.

##### Charge −1

VASP printed this energy after each step of the relaxation, in eV, and then these last iterations.

```
   1 F= -.93524101E+03 E0= -.93524101E+03  d E =-.625067E-53
   1 F= -.93540673E+03 E0= -.93540673E+03  d E =-.935407E+03
   2 F= -.93545526E+03 E0= -.93545526E+03  d E =-.935455E+03
   3 F= -.93548005E+03 E0= -.93548005E+03  d E =-.935480E+03
   4 F= -.93547602E+03 E0= -.93547602E+03  d E =-.935476E+03
   5 F= -.93548069E+03 E0= -.93548069E+03  d E =-.935481E+03
   6 F= -.93533365E+03 E0= -.93533365E+03  d E =-.935334E+03
   7 F= -.93548841E+03 E0= -.93548841E+03  d E =-.935488E+03
   8 F= -.93549013E+03 E0= -.93549013E+03  d E =-.935490E+03
   9 F= -.93548944E+03 E0= -.93548944E+03  d E =-.935489E+03
  10 F= -.93537892E+03 E0= -.93537892E+03  d E =-.935379E+03
  11 F= -.93548993E+03 E0= -.93548993E+03  d E =-.935490E+03
  12 F= -.93549044E+03 E0= -.93549044E+03  d E =-.935490E+03
  13 F= -.93546525E+03 E0= -.93546525E+03  d E =-.935465E+03
  14 F= -.93549786E+03 E0= -.93549786E+03  d E =-.935498E+03
  15 F= -.93549792E+03 E0= -.93549792E+03  d E =-.935498E+03
  16 F= -.93548941E+03 E0= -.93548941E+03  d E =-.935489E+03
  17 F= -.93550925E+03 E0= -.93550925E+03  d E =-.935509E+03
  18 F= -.93537211E+03 E0= -.93537211E+03  d E =-.935372E+03
  19 F= -.93551914E+03 E0= -.93551914E+03  d E =-.935519E+03
  20 F= -.93551815E+03 E0= -.93551815E+03  d E =-.935518E+03
  21 F= -.93552552E+03 E0= -.93552552E+03  d E =-.935526E+03
  22 F= -.93547316E+03 E0= -.93547316E+03  d E =-.935473E+03
  23 F= -.93554044E+03 E0= -.93554044E+03  d E =-.935540E+03
  24 F= -.93554309E+03 E0= -.93554309E+03  d E =-.935543E+03
  25 F= -.93478121E+03 E0= -.93478121E+03  d E =-.934781E+03
  26 F= -.93553204E+03 E0= -.93553204E+03  d E =-.935532E+03
  27 F= -.93551891E+03 E0= -.93551891E+03  d E =-.935519E+03
  28 F= -.93553866E+03 E0= -.93553866E+03  d E =-.935539E+03
  29 F= -.93513239E+03 E0= -.93513239E+03  d E =-.935132E+03
  30 F= -.93554996E+03 E0= -.93554996E+03  d E =-.935550E+03
  31 F= -.93552640E+03 E0= -.93552640E+03  d E =-.935526E+03
  32 F= -.93555167E+03 E0= -.93555167E+03  d E =-.935552E+03
  33 F= -.93555526E+03 E0= -.93555526E+03  d E =-.935555E+03
  34 F= -.93551935E+03 E0= -.93551935E+03  d E =-.935519E+03
  35 F= -.93556038E+03 E0= -.93556038E+03  d E =-.935560E+03
  36 F= -.93556156E+03 E0= -.93556156E+03  d E =-.935562E+03
  37 F= -.93540006E+03 E0= -.93540006E+03  d E =-.935400E+03
  38 F= -.93555637E+03 E0= -.93555637E+03  d E =-.935556E+03
  39 F= -.93556058E+03 E0= -.93556058E+03  d E =-.935561E+03
  40 F= -.93527075E+03 E0= -.93527075E+03  d E =-.935271E+03
  41 F= -.93556326E+03 E0= -.93556326E+03  d E =-.935563E+03
  42 F= -.93552996E+03 E0= -.93552996E+03  d E =-.935530E+03
   1 F= -.93556398E+03 E0= -.93556398E+03  d E =-.416957E-22

       N       E                     dE             d eps       ncg     rms          rms(c)
DAV:   1    -0.935563977625E+03   -0.93556E+03   -0.12946E-04   408   0.468E-02    0.160E-02
DAV:   2    -0.935563981711E+03   -0.40861E-05   -0.39719E-05   408   0.303E-02    0.109E-02
DAV:   3    -0.935563983675E+03   -0.19637E-05   -0.19139E-05   392   0.179E-02
   1 F= -.93556398E+03 E0= -.93556398E+03  d E =-.416957E-22

  free  energy   TOTEN  =      -935.56398367 eV
  energy  without entropy=     -935.56398367  energy(sigma->0) =     -935.56398367
```

At this charge every ion could keep its nominal one. It started from PET-OMat's structure, slightly shaken. In 44 steps F fell by 0.32 eV, E0 ended at −935.5640 eV, and the largest force ended at 0.310 eV/Å. Its electrons are even in number, and this run had no unpaired spins. The relaxation and the second sampling of k took 77 min of wall time on 16 CPU cores.

Its atoms are F 1 to 67, Mg 68 to 73, Sc 74 to 79, In 80 to 85 and Sm 86 to 91. These are the relaxed atoms nearest to the defect, and any others that moved far.

| Atom | From the defect (Å) | Offset x, y, z (Å) | Moved (Å) |
|---|---|---|---|
| F67 (the defect's) | 0.00 | 0.00 0.00 0.00 |  |
| Sm89 | 2.35 | 1.89 −1.06 0.90 | 0.30 |
| Sm87 | 2.38 | −0.66 −1.06 −2.03 | 0.22 |
| F1 | 2.53 | 1.01 −2.13 −0.94 | 0.83 |
| F3 | 2.57 | −0.74 1.20 −2.15 | 0.64 |
| F10 | 2.65 | −2.53 0.10 −0.80 | 0.12 |
| F9 | 2.70 | 0.08 2.58 0.78 | 0.22 |
| F39 | 2.76 | 0.70 0.31 2.65 | 0.20 |
| F44 | 2.82 | −1.76 −2.18 −0.32 | 0.09 |
| Sm88 | 2.93 | −1.80 2.27 −0.41 | 0.10 |
| F38 | 3.02 | 2.51 1.14 1.25 | 0.27 |
| F43 | 3.06 | 2.87 0.13 −1.05 | 0.20 |
| F5 | 3.33 | −2.74 1.16 1.49 | 0.05 |
| F35 | 3.48 | −1.82 −1.08 2.76 | 0.17 |
| F8 | 4.61 | −3.50 2.36 −1.85 | 0.42 |

VASP's levels round the last filled one were these, in eV.

```
 k-point     1 :       0.2300    0.2280   -0.4580
  band No.  band energies     occupation
    341      -1.7596      2.00000
    342      -1.7010      2.00000
    343      -1.6447      2.00000
    344      -1.5666      2.00000
    345      -1.5180      2.00000
    346      -1.2221      2.00000
    347       4.4532      0.00000
    348       4.8790      0.00000
    349       4.9645      0.00000
    350       4.9984      0.00000
    351       5.0053      0.00000
    352       5.0639      0.00000
```

The mean potential at the atoms differs from the perfect cell's so that −0.030 eV is added to each, and the perfect cell's highest filled level, −1.898 eV, is taken away. The shares are from VASP's projections on the atoms.

| Band | Level (eV) | Filling | Atoms spanned | Largest shares |
|---|---|---|---|---|
| 341 | 0.11 | 1.00 | 4.2 | F13 46%, F67 11%, F10 7% |
| 342 | 0.17 | 1.00 | 7.9 | F67 21%, F2 19%, F1 15% |
| 343 | 0.22 | 1.00 | 2.8 | F2 59%, F67 7%, F11 7% |
| 344 | 0.30 | 1.00 | 1.6 | F2 78%, F38 3%, F66 3% |
| 345 | 0.35 | 1.00 | 4.6 | F67 40%, F10 18%, F1 14% |
| 346 | 0.65 | 1.00 | 3.3 | F1 45%, F67 29%, F8 12% |
| 347 | 6.32 | 0.00 | 11.5 | In84 20%, In81 15%, In80 10% |

VASP's potentials at the atoms were these, in eV.

```
       1 -80.9594       2 -80.8085       3 -82.4718       4 -82.1615       5 -82.2778
       6 -82.2288       7 -82.3059       8 -81.6241       9 -82.0250      10 -81.4112
      11 -81.5918      12 -81.9147      13 -80.9788      14 -82.6834      15 -82.7115
      16 -82.1419      17 -82.0146      18 -82.1989      19 -82.0057      20 -82.4473
      21 -82.5990      22 -82.5885      23 -81.7901      24 -82.3782      25 -82.6138
      26 -82.3506      27 -82.6731      28 -82.7004      29 -82.1531      30 -82.5184
      31 -81.9889      32 -82.7141      33 -82.0680      34 -81.5207      35 -81.2404
      36 -82.4457      37 -82.2686      38 -82.4036      39 -81.9679      40 -82.3492
      41 -82.0237      42 -82.0273      43 -81.7572      44 -82.1809      45 -81.8475
      46 -81.2831      47 -82.6968      48 -82.7395      49 -82.3021      50 -82.1778
      51 -81.9226      52 -81.9378      53 -82.2366      54 -82.5741      55 -82.5897
      56 -81.9852      57 -82.5408      58 -82.6483      59 -82.3556      60 -82.7469
      61 -82.7054      62 -82.1640      63 -82.4940      64 -82.1177      65 -82.6668
      66 -81.9725      67 -80.9113      68 -41.2630      69 -41.1074      70 -41.5984
      71 -41.1266      72 -41.2799      73 -41.6330      74 -53.7866      75 -53.9852
      76 -54.0781      77 -53.7246      78 -54.0027      79 -54.0670      80-104.4968
      81-104.8135      82-104.8440      83-104.4993      84-104.8435      85-104.8198
      86 -39.8042      87 -39.6435      88 -39.9328      89 -39.6718      90 -39.7969
      91 -40.0152
```

The point-charge model gives +0.179 eV for the images. Beyond 4.31 Å the 67 far atoms' potentials differ from the model's by −0.074 V, with a scatter of 0.126 V. So E_corr = 0.179 − (−1)(−0.074) = +0.105 eV.

E_defect − E_perfect = −935.5640 − (−931.5438) = −4.020 eV.

With the second sampling of k the same atoms gave this.

```
   1 F= -.93554420E+03 E0= -.93554420E+03  d E =-.714286E-26
```

There the difference is −935.5442 − (−931.5224) = −4.022 eV. The error bar is √(0.002² + 0.126² + 0.006²), which is rounded to 0.13 eV.

Against the pure elements, with E_F = 0, E_f = −4.020 + (0.105) − (−2.857) + (−1)(−3.012) = 1.95 ± 0.13 eV. It becomes 1.95 − (0.04) = 1.91 eV when F-rich and 1.95 − (−3.66) = 5.61 eV when F-poor.

##### Its transition levels

Its lowest states cross where E_F = (−0.08 − (−0.71))/1 = 0.63 eV, from +1 to 0 and E_F = (1.95 − (−0.08))/1 = 2.03 eV, from 0 to −1.

### Self-trapping

A carrier can trap itself in the perfect crystal, if the ions' relaxation pays for its confinement. To test that, it's added to the perfect supercell and started on one ion of the kind that makes up its band's edge, which needn't be the best site.

#### An added hole

VASP printed this energy after each step of the relaxation, in eV, and then these last iterations.

```
   1 F= -.92883272E+03 E0= -.92882612E+03  d E =-.132052E-01  mag=     1.0000
   1 F= -.92924838E+03 E0= -.92924470E+03  d E =-.929248E+03  mag=     0.9951
   2 F= -.92831870E+03 E0= -.92831821E+03  d E =-.928319E+03  mag=     0.9987
   3 F= -.92921223E+03 E0= -.92921006E+03  d E =-.929212E+03  mag=     0.9963
   4 F= -.92932758E+03 E0= -.92932393E+03  d E =-.929328E+03  mag=     1.0000
   5 F= -.92927582E+03 E0= -.92927098E+03  d E =-.929276E+03  mag=     1.0000
   6 F= -.92869474E+03 E0= -.92868856E+03  d E =-.928695E+03  mag=     1.0000
   7 F= -.92926224E+03 E0= -.92925701E+03  d E =-.929262E+03  mag=     1.0000
   8 F= -.92925914E+03 E0= -.92925336E+03  d E =-.929259E+03  mag=     1.0000
   9 F= -.92888108E+03 E0= -.92887486E+03  d E =-.928881E+03  mag=     1.0000
  10 F= -.92927228E+03 E0= -.92926630E+03  d E =-.929272E+03  mag=     1.0000
  11 F= -.92933273E+03 E0= -.92932699E+03  d E =-.929333E+03  mag=     1.0000
  12 F= -.92782824E+03 E0= -.92782345E+03  d E =-.927828E+03  mag=     1.0000
   1 F= -.92872968E+03 E0= -.92872494E+03  d E =-.946759E-02  mag=     1.0000
   1 F= -.92933833E+03 E0= -.92933299E+03  d E =-.106835E-01  mag=     1.0000

       N       E                     dE             d eps       ncg     rms          rms(c)
DAV:   1    -0.929351041295E+03   -0.92935E+03   -0.14115E-01  1704   0.496E-01    0.347E+00
DAV:   2    -0.929342372471E+03    0.86688E-02   -0.10454E-02  1160   0.248E-01    0.299E+00
DAV:   3    -0.929338217974E+03    0.41545E-02   -0.11598E-02   840   0.147E-01    0.178E+00
DAV:   4    -0.929338331830E+03   -0.11386E-03   -0.74547E-03   888   0.137E-01
   1 F= -.92933833E+03 E0= -.92933299E+03  d E =-.106835E-01  mag=     1.0000

  free  energy   TOTEN  =      -929.33833183 eV
  energy  without entropy=     -929.32764835  energy(sigma->0) =     -929.33299009
```

It started from the perfect crystal's positions, with the bonds round one or two ions bent to hold the extra charge, slightly shaken. In 15 steps F fell by 0.51 eV, E0 ended at −929.3330 eV, and the largest force ended at 0.584 eV/Å. The relaxation hadn't ended, with about 0.12 eV still to gain, so the energy is an upper bound. The cell's moment is 1.00 μB. The relaxation and the second sampling of k took 208 min of wall time on 16 CPU cores.

Its atoms are F 1 to 66, Mg 67 to 72, Sc 73 to 78, In 79 to 84 and Sm 85 to 90. None ended more than 0.44 Å from its place in the perfect crystal.

VASP's levels round the last filled one were these, in eV.

```
 spin component 1
 k-point     1 :       0.2300    0.2280   -0.4580
  band No.  band energies     occupation
    337      -2.2154      1.00000
    338      -2.2035      1.00000
    339      -2.1921      1.00000
    340      -2.1673      1.00000
    341      -2.1546      1.00000
    342      -2.1443      1.00000
    343       4.3884      0.00000
    344       4.9079      0.00000
    345       5.1103      0.00000
    346       5.1266      0.00000
    347       5.1488      0.00000
    348       5.1978      0.00000
 spin component 2
 k-point     1 :       0.2300    0.2280   -0.4580
  band No.  band energies     occupation
    336      -2.1575      1.00000
    337      -2.1437      1.00000
    338      -2.1325      0.99998
    339      -2.1213      0.99956
    340      -2.0983      0.95556
    341      -2.0838      0.75230
    342      -2.0665      0.29260
    343       4.3929      0.00000
    344       4.9128      0.00000
    345       5.1138      0.00000
    346       5.1279      0.00000
    347       5.1502      0.00000
```

The mean potential at the atoms differs from the perfect cell's so that +0.035 eV is added to each, and the perfect cell's highest filled level, −1.898 eV, is taken away. The shares are from VASP's projections on the atoms.

| Spin | Band | Level (eV) | Filling | Atoms spanned | Largest shares |
|---|---|---|---|---|---|
| up | 342 | −0.21 | 1.00 | 11.4 | F29 21%, F62 16%, F47 5% |
| up | 343 | 6.32 | 0.00 | 10.6 | In79 17%, In83 15%, In80 14% |
| down | 341 | −0.15 | 0.75 | 17.1 | F19 19%, F1 7%, F21 5% |
| down | 342 | −0.13 | 0.29 | 10.3 | F1 21%, F44 15%, F35 14% |

The orbital that holds the hole, or part of it, spans 17.1 atoms and lies near the valence band's edge, so the hole has gone to the band. It didn't trap itself from this one start, though another start might find a trapped state.

#### An added electron

VASP printed this energy after each step of the relaxation, in eV, and then these last iterations.

```
   1 F= -.92679761E+03 E0= -.92679761E+03  d E =-.204697E-12  mag=     1.0000
   1 F= -.92710827E+03 E0= -.92710827E+03  d E =-.927108E+03  mag=     1.0000
   2 F= -.92724781E+03 E0= -.92724781E+03  d E =-.927248E+03  mag=     1.0000
   3 F= -.92727363E+03 E0= -.92727363E+03  d E =-.927274E+03  mag=     1.0000
   4 F= -.92729397E+03 E0= -.92729397E+03  d E =-.927294E+03  mag=     1.0000
   5 F= -.92681679E+03 E0= -.92681679E+03  d E =-.926817E+03  mag=     1.0000
   6 F= -.92730552E+03 E0= -.92730552E+03  d E =-.927306E+03  mag=     1.0000
   7 F= -.92729711E+03 E0= -.92729711E+03  d E =-.927297E+03  mag=     1.0000
   8 F= -.92732197E+03 E0= -.92732197E+03  d E =-.927322E+03  mag=     1.0000
   9 F= -.92697907E+03 E0= -.92697907E+03  d E =-.926979E+03  mag=     1.0000
  10 F= -.92733325E+03 E0= -.92733325E+03  d E =-.927333E+03  mag=     1.0000
  11 F= -.92732866E+03 E0= -.92732866E+03  d E =-.927329E+03  mag=     1.0000
  12 F= -.92731646E+03 E0= -.92731646E+03  d E =-.927316E+03  mag=     1.0000
  13 F= -.92733795E+03 E0= -.92733795E+03  d E =-.927338E+03  mag=     1.0000
  14 F= -.92722503E+03 E0= -.92722503E+03  d E =-.927225E+03  mag=     1.0000
  15 F= -.92735826E+03 E0= -.92735826E+03  d E =-.927358E+03  mag=     1.0000
  16 F= -.92735126E+03 E0= -.92735126E+03  d E =-.927351E+03  mag=     1.0000
  17 F= -.92736739E+03 E0= -.92736739E+03  d E =-.927367E+03  mag=     1.0000
  18 F= -.92709996E+03 E0= -.92709996E+03  d E =-.927100E+03  mag=     1.0000
  19 F= -.92737062E+03 E0= -.92737062E+03  d E =-.927371E+03  mag=     1.0000
  20 F= -.92732720E+03 E0= -.92732720E+03  d E =-.927327E+03  mag=     1.0000
  21 F= -.92736586E+03 E0= -.92736586E+03  d E =-.927366E+03  mag=     1.0000
  22 F= -.92737167E+03 E0= -.92737167E+03  d E =-.927372E+03  mag=     1.0000
  23 F= -.92729994E+03 E0= -.92729994E+03  d E =-.927300E+03  mag=     1.0000
  24 F= -.92737489E+03 E0= -.92737489E+03  d E =-.927375E+03  mag=     1.0000
  25 F= -.92736239E+03 E0= -.92736239E+03  d E =-.927362E+03  mag=     1.0000
  26 F= -.92737479E+03 E0= -.92737479E+03  d E =-.927375E+03  mag=     1.0000
   1 F= -.92737559E+03 E0= -.92737559E+03  d E =-.167083E-20  mag=     1.0000

       N       E                     dE             d eps       ncg     rms          rms(c)
DAV:   1    -0.927375587078E+03   -0.92738E+03   -0.90056E-06   724   0.117E-02    0.515E-03
DAV:   2    -0.927375587620E+03   -0.54177E-06   -0.30122E-06   724   0.762E-03    0.296E-03
DAV:   3    -0.927375587818E+03   -0.19738E-06   -0.13432E-06   724   0.406E-03
   1 F= -.92737559E+03 E0= -.92737559E+03  d E =-.167083E-20  mag=     1.0000

  free  energy   TOTEN  =      -927.37558782 eV
  energy  without entropy=     -927.37558782  energy(sigma->0) =     -927.37558782
```

It started from the perfect crystal's positions, with the bonds round one or two ions bent to hold the extra charge, slightly shaken. In 28 steps F fell by 0.58 eV, E0 ended at −927.3756 eV, and the largest force ended at 0.293 eV/Å. The cell's moment is 1.00 μB. The relaxation and the second sampling of k took 83 min of wall time on 16 CPU cores.

Its atoms are F 1 to 66, Mg 67 to 72, Sc 73 to 78, In 79 to 84 and Sm 85 to 90. These are the relaxed atoms nearest to the carrier, which is placed at the centre of the change in the moments, and any others that moved far or hold much spin, with the moments that VASP found in their spheres.

| Atom | From the carrier (Å) | Offset x, y, z (Å) | Moved (Å) | Moment (μB) |
|---|---|---|---|---|
| In79 | 0.02 | −0.01 0.01 0.01 | 0.18 | 0.45 |
| F16 | 2.17 | 1.86 −0.09 −1.11 | 0.30 | 0.04 |
| F53 | 2.25 | −1.18 0.13 −1.92 | 0.15 | 0.02 |
| F17 | 2.27 | 0.07 2.24 −0.33 | 0.13 | 0.03 |
| F18 | 2.29 | −0.31 −2.21 −0.53 | 0.15 | 0.05 |
| F37 | 2.29 | −1.86 1.01 0.88 | 0.06 | 0.03 |
| F8 | 2.36 | 0.92 0.88 1.99 | 0.66 | 0.05 |
| F36 | 2.52 | −0.91 −1.32 1.94 | 0.38 | 0.03 |
| Sm86 | 3.78 | −1.43 3.32 1.09 | 0.02 | 0.00 |
| Mg67 | 3.83 | 0.88 −3.36 −1.61 | 0.03 | 0.00 |
| Sm90 | 3.85 | −2.62 −0.03 2.82 | 0.05 | 0.00 |
| Sm89 | 3.86 | −1.49 −3.38 1.12 | 0.06 | 0.00 |
| F4 | 3.86 | 3.60 1.10 0.86 | 0.08 | 0.00 |
| F10 | 3.89 | 2.16 −2.15 2.41 | 0.08 | 0.00 |
| F1 | 4.66 | −0.23 3.57 2.98 | 0.71 | 0.00 |

VASP's levels round the last filled one were these, in eV.

```
 spin component 1
 k-point     1 :       0.2300    0.2280   -0.4580
  band No.  band energies     occupation
    338      -1.9985      1.00000
    339      -1.9865      1.00000
    340      -1.9348      1.00000
    341      -1.9074      1.00000
    342      -1.8443      1.00000
    343       3.2666      1.00000
    344       4.6410      0.00000
    345       4.9003      0.00000
    346       4.9418      0.00000
    347       4.9647      0.00000
    348       5.0219      0.00000
    349       5.0549      0.00000
 spin component 2
 k-point     1 :       0.2300    0.2280   -0.4580
  band No.  band energies     occupation
    337      -2.0066      1.00000
    338      -1.9804      1.00000
    339      -1.9697      1.00000
    340      -1.9311      1.00000
    341      -1.8855      1.00000
    342      -1.8099      1.00000
    343       3.9913      0.00000
    344       4.7190      0.00000
    345       4.9233      0.00000
    346       4.9421      0.00000
    347       4.9651      0.00000
    348       5.0222      0.00000
```

The mean potential at the atoms differs from the perfect cell's so that −0.020 eV is added to each, and the perfect cell's highest filled level, −1.898 eV, is taken away. The shares are from VASP's projections on the atoms.

| Spin | Band | Level (eV) | Filling | Atoms spanned | Largest shares |
|---|---|---|---|---|---|
| up | 343 | 5.14 | 1.00 | 3.2 | In79 54%, F8 6%, F18 6% |
| up | 344 | 6.52 | 0.00 | 14.9 | In80 15%, In83 12%, In82 10% |
| down | 342 | 0.07 | 1.00 | 4.3 | F8 45%, F34 11%, F11 10% |
| down | 343 | 5.87 | 0.00 | 4.4 | In79 46%, In80 9%, In83 6% |

VASP's potentials at the atoms were these, in eV.

```
       1 -81.6818       2 -81.2796       3 -82.4586       4 -82.4191       5 -82.4682
       6 -82.2926       7 -82.4161       8 -81.2925       9 -82.2612      10 -81.8132
      11 -82.0072      12 -81.9271      13 -81.4915      14 -82.6423      15 -82.5865
      16 -81.9390      17 -82.0071      18 -81.8481      19 -81.8097      20 -82.0548
      21 -82.4393      22 -82.4683      23 -82.0642      24 -82.5228      25 -82.6802
      26 -82.4825      27 -82.7240      28 -82.7547      29 -82.1575      30 -82.5034
      31 -81.9555      32 -82.6602      33 -82.1489      34 -81.5215      35 -81.3562
      36 -81.9581      37 -82.0997      38 -82.4975      39 -82.2445      40 -82.4016
      41 -81.8246      42 -82.1298      43 -81.7825      44 -82.0936      45 -81.9302
      46 -81.3008      47 -82.5817      48 -82.5411      49 -82.0542      50 -82.1419
      51 -82.1553      52 -81.7644      53 -81.5644      54 -82.5234      55 -82.4917
      56 -81.9920      57 -82.5496      58 -82.6688      59 -82.5596      60 -82.7568
      61 -82.7459      62 -82.1012      63 -82.3706      64 -82.0035      65 -82.6856
      66 -82.1210      67 -41.2050      68 -41.2662      69 -41.5999      70 -41.1588
      71 -41.3252      72 -41.6244      73 -53.8068      74 -53.9510      75 -54.0807
      76 -53.8724      77 -53.9559      78 -54.0867      79-103.7854      80-104.6652
      81-104.8673      82-104.4969      83-104.6124      84-104.8469      85 -39.9539
      86 -40.0509      87 -39.9999      88 -39.9390      89 -39.8209      90 -39.9447
```

The point-charge model gives +0.179 eV for the images. Beyond 4.31 Å the 67 far atoms' potentials differ from the model's by −0.042 V, with a scatter of 0.068 V. So E_corr = 0.179 − (−1)(−0.042) = +0.137 eV.

E_defect − E_perfect = −927.3756 − (−931.5438) = 4.168 eV.

With the second sampling of k the same atoms gave this.

```
   1 F= -.92735340E+03 E0= -.92735340E+03  d E =-.747336E-21  mag=     1.0000
```

There the difference is −927.3534 − (−931.5224) = 4.169 eV. The error bar is √(0.001² + 0.068² + 0.006²), which is rounded to 0.07 eV.

Against a free electron at the band's edge its energy is 4.168 + 0.137 + (−1)(4.479) = −0.17 ± 0.07 eV, or +0.24 eV with the edge of r²SCAN+rVV10. A negative value means that it traps itself.

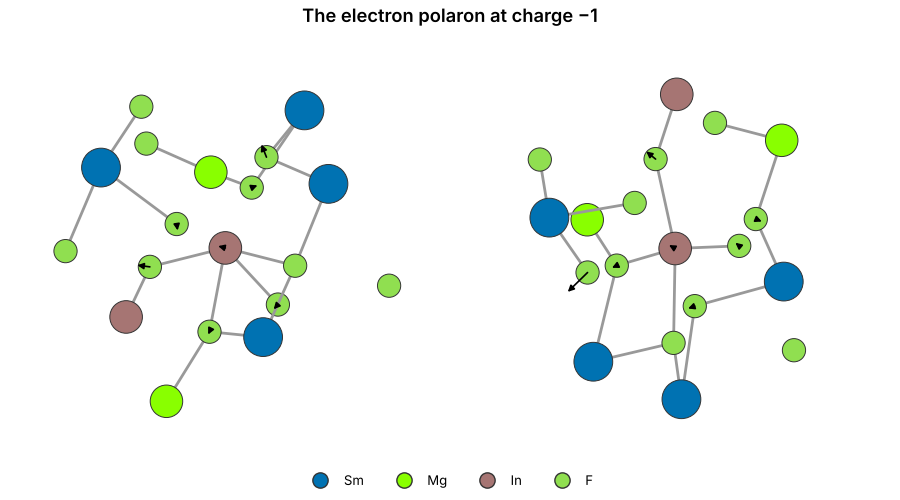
The relaxed atoms within 4.0 Å of the electron polaron at charge −1, in two views. An arrow starts at an atom's new place and shows the move that brought it there, at true scale, where that is over 0.1 Å.

### All the formation energies

| Defect | Charge | F-rich (eV) | F-poor (eV) | Error bar (eV) |
|---|---|---|---|---|
| Sm vacancy | +1 | 1.42 | 12.51 | 0.14 |
| Sm vacancy | 0 | 1.81 | 12.90 | 0.05 |
| Sm vacancy | −1 | 3.92 | 15.01 | 0.16 |
| Sm vacancy | −2 | 6.60 | 17.69 | 0.36 |
| Sm vacancy | −3 | 9.56 | 20.65 | 0.59 |
| Sm interstitial | +3 | −1.29 | −12.39 | 0.72 |
| Sm interstitial | +2 | 4.14 | −6.95 | 0.42 |
| Sm interstitial | +1 | 7.47 | −3.63 | 0.21 |
| Sm-on-Mg antisite | +1 | −0.41 | −4.11 | 0.12 |
| Sm-on-Mg antisite | 0 | 6.39 | 2.69 | 0.01 |
| Sm-on-Mg antisite | −1 | 12.52 | 8.83 | 0.37 |
| Sm-on-Sc antisite | 0 | 0.84 | 0.84 | 0.01 |
| Sm-on-In antisite | 0 | 0.73 | 0.73 | 0.01 |
| Mg vacancy | 0 | 1.96 | 9.35 | 0.01 |
| Mg vacancy | −1 | 3.80 | 11.19 | 0.14 |
| Mg vacancy | −2 | 6.23 | 13.62 | 0.44 |
| Mg interstitial | +2 | −1.15 | −8.55 | 0.31 |
| Mg interstitial | +1 | 4.61 | −2.79 | 0.19 |
| Mg interstitial | 0 | 8.79 | 1.40 | 0.01 |
| Mg-on-Sm antisite | +1 | 0.33 | 4.03 | 0.14 |
| Mg-on-Sm antisite | 0 | 0.42 | 4.11 | 0.01 |
| Mg-on-Sm antisite | −1 | 2.23 | 5.93 | 0.12 |
| Mg-on-Sc antisite | +1 | 0.59 | 4.29 | 0.11 |
| Mg-on-Sc antisite | 0 | 0.89 | 4.59 | 0.01 |
| Mg-on-Sc antisite | −1 | 2.63 | 6.32 | 0.09 |
| Mg-on-In antisite | −1 | 2.55 | 6.25 | 0.11 |
| Sc vacancy | +1 | 2.34 | 13.43 | 0.13 |
| Sc vacancy | 0 | 3.55 | 14.65 | 0.03 |
| Sc vacancy | −1 | 5.50 | 16.59 | 0.13 |
| Sc vacancy | −2 | 7.73 | 18.82 | 0.25 |
| Sc vacancy | −3 | 11.15 | 22.24 | 0.56 |
| Sc interstitial | +3 | −1.16 | −12.26 | 0.46 |
| Sc interstitial | +2 | 3.92 | −7.18 | 0.30 |
| Sc interstitial | +1 | 7.94 | −3.16 | 0.11 |
| Sc-on-Sm antisite | 0 | −0.47 | −0.47 | 0.01 |
| Sc-on-Mg antisite | +1 | −1.56 | −5.26 | 0.07 |
| Sc-on-Mg antisite | 0 | 5.29 | 1.59 | 0.02 |
| Sc-on-Mg antisite | −1 | 10.36 | 6.66 | 0.31 |
| Sc-on-In antisite | 0 | −0.03 | −0.03 | 0.01 |
| In vacancy | +1 | 1.95 | 13.04 | 0.10 |
| In vacancy | 0 | 3.14 | 14.23 | 0.01 |
| In vacancy | −1 | 4.97 | 16.06 | 0.14 |
| In vacancy | −2 | 7.25 | 18.34 | 0.33 |
| In vacancy | −3 | 9.92 | 21.02 | 0.71 |
| In interstitial | +3 | −1.27 | −12.36 | 0.55 |
| In interstitial | +2 | 3.92 | −7.18 | 0.36 |
| In interstitial | +1 | 7.50 | −3.60 | 0.14 |
| In-on-Sm antisite | 0 | −0.57 | −0.57 | 0.01 |
| In-on-Sm antisite | −1 | 6.63 | 6.64 | 0.29 |
| In-on-Sm antisite | −2 | 12.69 | 12.69 | 0.39 |
| In-on-Mg antisite | +1 | −1.55 | −5.25 | 0.08 |
| In-on-Mg antisite | 0 | 5.12 | 1.42 | 0.01 |
| In-on-Mg antisite | −1 | 9.72 | 6.03 | 0.23 |
| In-on-Sc antisite | 0 | 0.04 | 0.04 | 0.01 |
| In-on-Sc antisite | −2 | 13.46 | 13.46 | 0.31 |
| F vacancy | +1 | −1.11 | −4.81 | 0.09 |
| F vacancy | 0 | 5.51 | 1.81 | 0.01 |
| F vacancy | −1 | 11.12 | 7.42 | 0.28 |
| F interstitial | +1 | −0.75 | 2.95 | 0.13 |
| F interstitial | 0 | −0.12 | 3.58 | 0.02 |
| F interstitial | −1 | 1.91 | 5.61 | 0.13 |

These are for a Fermi level at the valence band's top, and each grows by its charge times the Fermi level.

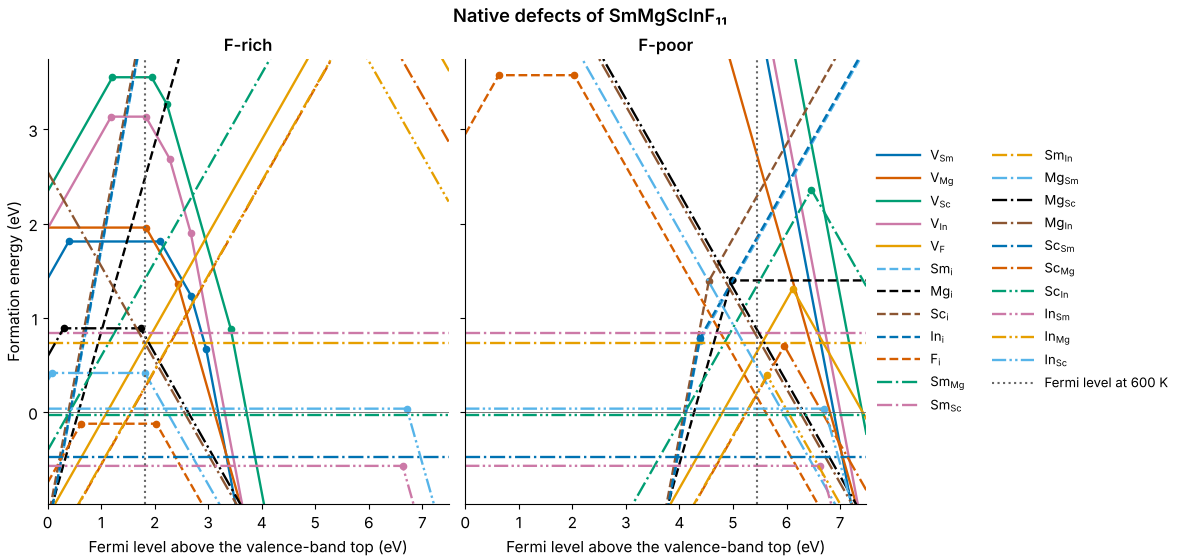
Each defect's formation energy against the Fermi level, in the lowest of the charge states that gave an energy, under F-rich and F-poor conditions. A line's slope is the charge, and a dot is a transition level. Vacancies (V) are solid, interstitials (i) dashed and antisites dash-dotted. The dotted line is the Fermi level at which the undoped crystal is neutral at 600 K. Lines above 3.7 eV or below −1.0 eV are cut off.

| Defect | Transition levels (eV above the valence band's top) |
|---|---|
| Sm vacancy | (+1/0) at 0.40 ± 0.14; (0/−1) at 2.11 ± 0.16; (−1/−2) at 2.68 ± 0.39; (−2/−3) at 2.96 ± 0.69 |
| Sm interstitial | (+3/+1) at 4.38 ± 0.38 |
| Sm-on-Mg antisite | (+1/−1) at 6.47 ± 0.19 (at −1 an electron is on a host In 4.3 Å away) |
| Sm-on-Sc antisite | 0 throughout, of the charges tried |
| Sm-on-In antisite | 0 throughout, of the charges tried |
| Mg vacancy | (0/−1) at 1.84 ± 0.14; (−1/−2) at 2.43 ± 0.46 |
| Mg interstitial | (+2/0) at 4.97 ± 0.15 |
| Mg-on-Sm antisite | (+1/0) at 0.08 ± 0.13; (0/−1) at 1.82 ± 0.12 (doubtful: partly filled orbitals at +1) (at 0 the hole is on a host F 3.1 Å away) |
| Mg-on-Sc antisite | (+1/0) at 0.30 ± 0.11; (0/−1) at 1.74 ± 0.09 (doubtful: at +1 a hole lies at the supercell's band edge, so it may be free, and that charge no state of its own) (at 0 the hole is on a host F 3.8 Å away) |
| Mg-on-In antisite | only −1 is known (no energy for charge 0) |
| Sc vacancy | (+1/0) at 1.21 ± 0.13; (0/−1) at 1.94 ± 0.14; (−1/−2) at 2.23 ± 0.28; (−2/−3) at 3.42 ± 0.61 (doubtful: partly filled orbitals at 0) |
| Sc interstitial | (+3/+1) at 4.55 ± 0.23 |
| Sc-on-Sm antisite | only 0 is known (no energy for charge −1) |
| Sc-on-Mg antisite | (+1/−1) at 5.96 ± 0.16 (at −1 an electron is on a host In 3.6 Å away) |
| Sc-on-In antisite | 0 throughout, of the charges tried |
| In vacancy | (+1/0) at 1.19 ± 0.09; (0/−1) at 1.83 ± 0.13; (−1/−2) at 2.28 ± 0.35; (−2/−3) at 2.67 ± 0.78 |
| In interstitial | (+3/+1) at 4.38 ± 0.28 |
| In-on-Sm antisite | (0/−2) at 6.63 ± 0.19 |
| In-on-Mg antisite | (+1/−1) at 5.64 ± 0.12 |
| In-on-Sc antisite | (0/−2) at 6.71 ± 0.15 |
| F interstitial | (+1/0) at 0.63 ± 0.13; (0/−1) at 2.03 ± 0.13 |
| F vacancy | (+1/−1) at 6.11 ± 0.15 (at −1 an electron is on a host In 4.4 Å away) |

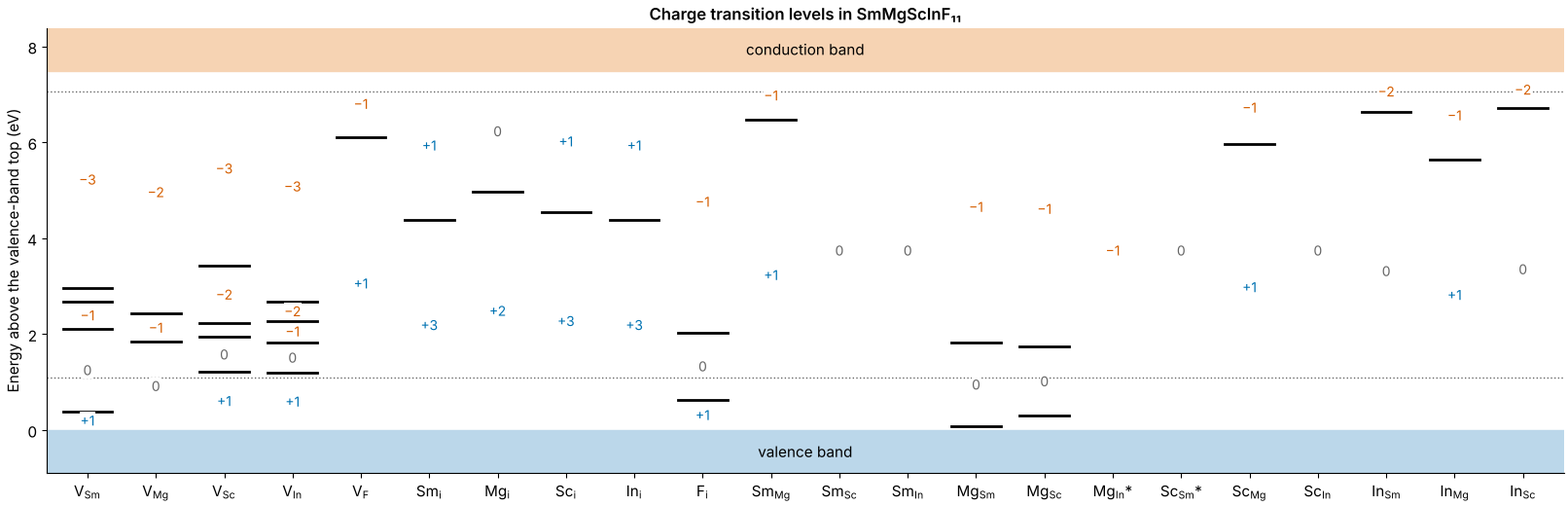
Each defect's transition levels in the gap, as black bars, with the charge that it takes for a Fermi level between them. Only some charges were tried, so a level can be missing, most of all for a dear defect. A defect without a bar keeps one of those charges across the gap, and a range too narrow for a label has none. A star marks one for which some charge gave no energy, so that its levels may be incomplete or misplaced. The band edges are HSE06's, and the dotted lines are those of r²SCAN+rVV10.

### Disorder that keeps the composition

A set of defects that changes neither the composition nor the charge has an energy that depends on no chemical potential or band edge. Its members are far apart, and take the cheapest of their calculated charges that cancel, one for each kind. Where a charge gave no energy, that can force unlikely ones, and the sum is only an upper bound. In its error bar their changes with k add with their signs.

| Set | Defects | Their E_f against the pure elements (eV) | Sum (eV) | For each defect (eV) |
|---|---|---|---|---|
| Sc–In exchange | Sc-on-In antisite at 0, In-on-Sc antisite at 0 | (−5.86) + (5.86) | 0.00 ± 0.01 | 0.00 |
| Sm–In exchange | Sm-on-In antisite at 0, In-on-Sm antisite at 0 | (−6.19) + (6.35) | 0.16 ± 0.01 | 0.08 |
| Sm–Sc exchange | Sm-on-Sc antisite at 0, Sc-on-Sm antisite at 0 | (−0.26) + (0.62) | 0.36 ± 0.01 | 0.18 |
| F Frenkel pair | F vacancy at +1, F interstitial at −1 | (−1.15) + (1.95) | 0.80 ± 0.16 | 0.40 |
| Mg–In exchange | Mg-on-In antisite at −1, In-on-Mg antisite at +1 | (2.04) + (−1.04) | 1.00 ± 0.14 | 0.50 |
| Mg–Sc exchange | Mg-on-Sc antisite at −1, Sc-on-Mg antisite at +1 | (7.94) + (−6.88) | 1.07 ± 0.12 | 0.53 |
| Sm–Mg exchange | Sm-on-Mg antisite at +1, Mg-on-Sm antisite at −1 | (−6.82) + (8.65) | 1.83 ± 0.17 | 0.91 |
| Schottky set | 11 × F vacancy at +1, In vacancy at −3, Mg vacancy at −2, Sc vacancy at −3, Sm vacancy at −3 | 11 × (−1.15) + (20.98) + (17.79) + (28.03) + (27.53), with 15 atoms returned to the crystal at −3.801 each | 24.64 ± 1.53 | 1.64 |
| Mg Frenkel pair | Mg vacancy at −2, Mg interstitial at +2 | (17.79) + (−12.71) | 5.07 ± 0.54 | 2.54 |
| Sm Frenkel pair | Sm vacancy at −3, Sm interstitial at +3 | (27.53) + (−19.27) | 8.26 ± 0.94 | 4.13 |
| In Frenkel pair | In vacancy at −3, In interstitial at +3 | (20.98) + (−12.32) | 8.65 ± 0.90 | 4.33 |
| Sc Frenkel pair | Sc vacancy at −3, Sc interstitial at +3 | (28.03) + (−18.04) | 9.99 ± 0.73 | 4.99 |

### A larger supercell

The error bars leave out the supercell's size, so the leading defects were relaxed again in 180 atoms, a cell with edges of 12.73, 12.90 and 16.59 Å. Only the directions in which it grew are tested. Each started from the smaller cell's displacements, with the k-point (0.188, −0.188, −0.208).

The perfect supercell's runs took 104 min of wall time on 16 CPU cores. VASP's last iterations for it, and its energy in eV, were these.

```
       N       E                     dE             d eps       ncg     rms          rms(c)
DAV:   1    -0.186313612009E+04   -0.18631E+04   -0.25209E-04   744   0.445E-02    0.365E-02
DAV:   2    -0.186313613017E+04   -0.10084E-04   -0.97615E-05   744   0.364E-02    0.117E-02
DAV:   3    -0.186313613454E+04   -0.43693E-05   -0.46834E-05   744   0.183E-02
   1 F= -.18631361E+04 E0= -.18631361E+04  d E =-.249488E-47

  free  energy   TOTEN  =     -1863.13613454 eV
  energy  without entropy=    -1863.13613454  energy(sigma->0) =    -1863.13613454
```

It printed this electrostatic potential at each atom, as an electron's energy in eV. Its atoms are F 1 to 132, Mg 133 to 144, Sc 145 to 156, In 157 to 168 and Sm 169 to 180.

```
       1 -81.7040       2 -81.2854       3 -82.5488       4 -82.5701       5 -82.3852
       6 -82.2424       7 -82.2526       8 -82.0015       9 -82.1657      10 -81.9093
      11 -82.0870      12 -81.9140      13 -81.5249      14 -82.5351      15 -82.5391
      16 -82.2770      17 -82.2652      18 -82.3302      19 -81.7973      20 -82.2519
      21 -82.4585      22 -82.4594      23 -81.8716      24 -82.4106      25 -82.4901
      26 -82.5712      27 -82.5620      28 -82.5603      29 -82.0370      30 -82.3620
      31 -81.9081      32 -82.4926      33 -82.0701      34 -81.6844      35 -81.2972
      36 -82.5402      37 -82.5694      38 -82.3874      39 -82.2398      40 -82.2562
      41 -81.9912      42 -82.1733      43 -81.8941      44 -82.0928      45 -81.9102
      46 -81.5219      47 -82.5377      48 -82.5399      49 -82.2718      50 -82.2546
      51 -82.3317      52 -81.8021      53 -82.2527      54 -82.4583      55 -82.4557
      56 -81.8723      57 -82.4161      58 -82.4939      59 -82.5716      60 -82.5633
      61 -82.5580      62 -82.0365      63 -82.3661      64 -81.9109      65 -82.4942
      66 -82.0675      67 -81.7032      68 -81.2845      69 -82.5486      70 -82.5704
      71 -82.3857      72 -82.2435      73 -82.2567      74 -82.0017      75 -82.1671
      76 -81.9099      77 -82.0865      78 -81.9113      79 -81.5259      80 -82.5358
      81 -82.5405      82 -82.2770      83 -82.2648      84 -82.3307      85 -81.7969
      86 -82.2518      87 -82.4622      88 -82.4585      89 -81.8724      90 -82.4137
      91 -82.4911      92 -82.5705      93 -82.5591      94 -82.5594      95 -82.0432
      96 -82.3608      97 -81.9084      98 -82.4922      99 -82.0692     100 -81.6838
     101 -81.2972     102 -82.5401     103 -82.5693     104 -82.3884     105 -82.2423
     106 -82.2603     107 -81.9912     108 -82.1730     109 -81.8942     110 -82.0924
     111 -81.9124     112 -81.5218     113 -82.5362     114 -82.5397     115 -82.2716
     116 -82.2540     117 -82.3323     118 -81.8017     119 -82.2526     120 -82.4608
     121 -82.4515     122 -81.8735     123 -82.4179     124 -82.4942     125 -82.5699
     126 -82.5620     127 -82.5552     128 -82.0343     129 -82.3625     130 -81.9124
     131 -82.4942     132 -82.0650     133 -41.1935     134 -41.1410     135 -41.4263
     136 -41.1891     137 -41.1461     138 -41.4260     139 -41.1941     140 -41.1420
     141 -41.4262     142 -41.1898     143 -41.1459     144 -41.4257     145 -53.7984
     146 -53.8563     147 -53.9393     148 -53.7958     149 -53.8537     150 -53.9423
     151 -53.7982     152 -53.8566     153 -53.9391     154 -53.7960     155 -53.8545
     156 -53.9424     157-104.6578     158-104.7099     159-104.6612     160-104.6564
     161-104.7080     162-104.6620     163-104.6578     164-104.7102     165-104.6623
     166-104.6564     167-104.7079     168-104.6620     169 -39.9171     170 -40.0588
     171 -40.0498     172 -39.9143     173 -40.0587     174 -40.0472     175 -39.9172
     176 -40.0586     177 -40.0495     178 -39.9145     179 -40.0590     180 -40.0471
```

#### The Sc-on-Sm antisite at 0

VASP's energies, step by step, were these.

```
   1 F= -.18428505E+04 E0= -.18428505E+04  d E =-.299610E-30
   1 F= -.18436924E+04 E0= -.18436924E+04  d E =-.184369E+04
   2 F= -.18439542E+04 E0= -.18439542E+04  d E =-.184395E+04
   3 F= -.18440791E+04 E0= -.18440791E+04  d E =-.184408E+04
   4 F= -.18441265E+04 E0= -.18441265E+04  d E =-.184413E+04
   5 F= -.18441497E+04 E0= -.18441497E+04  d E =-.184415E+04
   6 F= -.18441657E+04 E0= -.18441657E+04  d E =-.184417E+04
   7 F= -.18441760E+04 E0= -.18441760E+04  d E =-.184418E+04
   8 F= -.18441807E+04 E0= -.18441807E+04  d E =-.184418E+04
   9 F= -.18441489E+04 E0= -.18441489E+04  d E =-.184415E+04
  10 F= -.18441854E+04 E0= -.18441854E+04  d E =-.184419E+04
  11 F= -.18441854E+04 E0= -.18441854E+04  d E =-.184419E+04
  12 F= -.18441897E+04 E0= -.18441897E+04  d E =-.184419E+04
  13 F= -.18441765E+04 E0= -.18441765E+04  d E =-.184418E+04
  14 F= -.18441919E+04 E0= -.18441919E+04  d E =-.184419E+04
   1 F= -.18441933E+04 E0= -.18441933E+04  d E =-.577400E-11
   1 F= -.18439545E+04 E0= -.18439545E+04  d E =-.273946E-19
   1 F= -.18441911E+04 E0= -.18441911E+04  d E =-.810853E-79

  free  energy   TOTEN  =     -1844.19112227 eV
  energy  without entropy=    -1844.19112227  energy(sigma->0) =    -1844.19112227
```

The difference from the perfect cell is −1844.1911 − (−1863.1361) = 18.945 eV. So the formation energy changes by (18.945) − (19.034) = −0.09 eV. The relaxation took 130 min of wall time on 16 CPU cores.

#### The In-on-Sm antisite at 0

VASP's energies, step by step, were these.

```
   1 F= -.18484897E+04 E0= -.18484897E+04  d E =-.322754E-12
   1 F= -.18491443E+04 E0= -.18491443E+04  d E =-.184914E+04
   2 F= -.18493678E+04 E0= -.18493678E+04  d E =-.184937E+04
   3 F= -.18494639E+04 E0= -.18494639E+04  d E =-.184946E+04
   4 F= -.18495022E+04 E0= -.18495022E+04  d E =-.184950E+04
   5 F= -.18495230E+04 E0= -.18495230E+04  d E =-.184952E+04
   6 F= -.18495372E+04 E0= -.18495372E+04  d E =-.184954E+04
   7 F= -.18495458E+04 E0= -.18495458E+04  d E =-.184955E+04
   8 F= -.18495500E+04 E0= -.18495500E+04  d E =-.184955E+04
   9 F= -.18495538E+04 E0= -.18495538E+04  d E =-.184955E+04
  10 F= -.18495273E+04 E0= -.18495273E+04  d E =-.184953E+04
  11 F= -.18495585E+04 E0= -.18495585E+04  d E =-.184956E+04
  12 F= -.18495438E+04 E0= -.18495438E+04  d E =-.184954E+04
  13 F= -.18495567E+04 E0= -.18495567E+04  d E =-.184956E+04
  14 F= -.18495611E+04 E0= -.18495611E+04  d E =-.184956E+04
  15 F= -.18495612E+04 E0= -.18495612E+04  d E =-.184956E+04
  16 F= -.18495625E+04 E0= -.18495625E+04  d E =-.184956E+04
   1 F= -.18495631E+04 E0= -.18495631E+04  d E =-.122143E-40

  free  energy   TOTEN  =     -1849.56306337 eV
  energy  without entropy=    -1849.56306337  energy(sigma->0) =    -1849.56306337
```

The difference from the perfect cell is −1849.5631 − (−1863.1361) = 13.573 eV. So the formation energy changes by (13.573) − (13.633) = −0.06 eV. The relaxation took 93 min of wall time on 16 CPU cores.

The tables and diagrams keep the smaller cell's energies, so that all the defects are treated alike.

### Equilibrium

A charge state's concentration is its sites per cm³ times exp(−E_f/kT), held below the number of sites, which a defect's charges share, and the Fermi level is where all charges cancel. Different defects don't compete for a site. Only the chosen site and its equivalents are counted. The entropy of vibrations and of spins is left out, as are clusters of defects. Free carriers follow Boltzmann's statistics in one parabolic valley, whose mass comes from the curvatures along x, y and z at the band's very edge. Those are taken from the calculation that relaxed the crystal. In a band this undercounts the states, and so the carriers, if there are several valleys, other bands near the edge, or a heavy direction between the axes. For holes the inverse masses along x, y and z are 0.031, 0.094 and 0.021, so the mass is (1² × 32.26 × 10.64 × 47.62)^(1/3) = 25.38, where the first factor is the edge's degeneracy. For electrons the inverse masses along x, y and z are 1.459, 1.302 and 0.262, so the mass is (1² × 0.69 × 0.77 × 3.82)^(1/3) = 1.26, where the first factor is the edge's degeneracy. A band then offers 2(2πmkT/h²)^(3/2) states, which at 600 K is 9.1×10²¹ cm⁻³ for holes and 1.0×10²⁰ cm⁻³ for electrons. Self-trapped carriers count towards the neutrality too, with one site on each ion of the kind that holds them. The temperatures are chosen to show the trend, and aren't a recipe for growth. The crystal may not survive the higher ones.

#### F-rich

|  | 450 K | 600 K | 750 K | 900 K | E_f at 600 K (eV) |
|---|---|---|---|---|---|
| Fermi level (eV) | 1.81 | 1.81 | 1.82 | 1.83 |  |
| In-on-Sm antisite at 0 (cm⁻³) | 1.6×10²¹ | 1.6×10²¹ | 1.6×10²¹ | 1.6×10²¹ | −0.57 |
| Sc-on-Sm antisite at 0 (cm⁻³) | 1.6×10²¹ | 1.6×10²¹ | 1.6×10²¹ | 1.6×10²¹ | −0.47 |
| F interstitial at 0 (cm⁻³) | 1.6×10²¹ | 1.5×10²¹ | 1.4×10²¹ | 1.3×10²¹ | −0.12 |
| Sc-on-In antisite at 0 (cm⁻³) | 1.2×10²¹ | 1.1×10²¹ | 1.0×10²¹ | 1.0×10²¹ | −0.03 |
| In-on-Sc antisite at 0 (cm⁻³) | 4.6×10²⁰ | 5.4×10²⁰ | 5.9×10²⁰ | 6.3×10²⁰ | 0.04 |
| F interstitial at −1 (cm⁻³) | 4.7×10¹⁸ | 2.1×10¹⁹ | 5.1×10¹⁹ | 8.9×10¹⁹ | 0.10 |
| Sc-on-Mg antisite at +1 (cm⁻³) | 2.6×10¹⁸ | 1.2×10¹⁹ | 2.9×10¹⁹ | 5.1×10¹⁹ | 0.26 |
| In-on-Mg antisite at +1 (cm⁻³) | 2.1×10¹⁸ | 1.0×10¹⁹ | 2.5×10¹⁹ | 4.6×10¹⁹ | 0.26 |
| Mg-on-Sm antisite at 0 (cm⁻³) | 3.6×10¹⁶ | 5.3×10¹⁷ | 2.6×10¹⁸ | 7.6×10¹⁸ | 0.42 |
| Mg-on-Sm antisite at −1 (cm⁻³) | 2.9×10¹⁶ | 5.0×10¹⁷ | 2.7×10¹⁸ | 8.5×10¹⁸ | 0.42 |
| F vacancy at +1 (cm⁻³) | 2.5×10¹³ | 2.0×10¹⁵ | 2.8×10¹⁶ | 1.6×10¹⁷ | 0.70 |
| Sm-on-In antisite at 0 (cm⁻³) | 9.9×10¹² | 1.1×10¹⁵ | 1.9×10¹⁶ | 1.3×10¹⁷ | 0.73 |
| Mg-on-In antisite at −1 (cm⁻³) | 7.9×10¹² | 1.1×10¹⁵ | 2.0×10¹⁶ | 1.4×10¹⁷ | 0.74 |
| Mg-on-Sc antisite at −1 (cm⁻³) | 1.2×10¹² | 2.5×10¹⁴ | 6.4×10¹⁵ | 5.5×10¹⁶ | 0.81 |
| Free holes (cm⁻³) | 3.3×10¹ | 5.2×10⁶ | 7.4×10⁹ | 9.9×10¹¹ |  |
| Free electrons (cm⁻³) | under 1 | under 1 | under 1 | under 1 |  |
| Fermi level after cooling to 300 K (eV) | 1.88 | 1.92 | 1.95 | 1.96 |  |
| Free holes after cooling (cm⁻³) | under 1 | under 1 | under 1 | under 1 |  |
| Free electrons after cooling (cm⁻³) | under 1 | under 1 | under 1 | under 1 |  |
| Self-trapped electrons (cm⁻³) | under 1 | under 1 | under 1 | under 1 |  |
| Self-trapped electrons after cooling (cm⁻³) | under 1 | under 1 | under 1 | under 1 |  |

The neutrality was solved again 300 times, with each formation and trapping energy drawn independently from its error bar. The middle 68% of those put the Fermi level at 600 K at 1.76 to 1.87 eV and the In-on-Sm antisite at 0 at 1.6×10²¹ cm⁻³, and after cooling gave under 1 free holes and under 1 free electrons per cm³.

When F-rich, the In-on-Sm antisite at 0 fills 100% of the sites equivalent to its own at 600 K, which is beyond the dilute limit, so the figures only show that such disorder is easy.

#### F-poor

|  | 450 K | 600 K | 750 K | 900 K | E_f at 600 K (eV) |
|---|---|---|---|---|---|
| Fermi level (eV) | 5.44 | 5.45 | 5.45 | 5.46 |  |
| In-on-Sm antisite at 0 (cm⁻³) | 1.6×10²¹ | 1.6×10²¹ | 1.6×10²¹ | 1.6×10²¹ | −0.57 |
| Sc-on-Sm antisite at 0 (cm⁻³) | 1.6×10²¹ | 1.6×10²¹ | 1.6×10²¹ | 1.6×10²¹ | −0.47 |
| Sc-on-In antisite at 0 (cm⁻³) | 1.2×10²¹ | 1.1×10²¹ | 1.0×10²¹ | 1.0×10²¹ | −0.03 |
| In-on-Sc antisite at 0 (cm⁻³) | 4.5×10²⁰ | 5.4×10²⁰ | 5.9×10²⁰ | 6.3×10²⁰ | 0.04 |
| F interstitial at −1 (cm⁻³) | 2.3×10¹⁹ | 7.2×10¹⁹ | 1.4×10²⁰ | 2.1×10²⁰ | 0.16 |
| Sc-on-Mg antisite at +1 (cm⁻³) | 1.3×10¹⁹ | 3.9×10¹⁹ | 7.4×10¹⁹ | 1.1×10²⁰ | 0.19 |
| In-on-Mg antisite at +1 (cm⁻³) | 1.0×10¹⁹ | 3.3×10¹⁹ | 6.5×10¹⁹ | 1.0×10²⁰ | 0.20 |
| Mg-on-Sm antisite at −1 (cm⁻³) | 5.8×10¹⁵ | 1.5×10¹⁷ | 1.0×10¹⁸ | 3.7×10¹⁸ | 0.48 |
| In-on-Mg antisite at −1 (cm⁻³) | 4.9×10¹⁴ | 2.3×10¹⁶ | 2.3×10¹⁷ | 1.0×10¹⁸ | 0.58 |
| F vacancy at +1 (cm⁻³) | 1.2×10¹⁴ | 6.8×10¹⁵ | 7.5×10¹⁶ | 3.7×10¹⁷ | 0.64 |
| Sm-on-In antisite at 0 (cm⁻³) | 1.0×10¹³ | 1.1×10¹⁵ | 1.9×10¹⁶ | 1.3×10¹⁷ | 0.73 |
| Mg-on-In antisite at −1 (cm⁻³) | 1.6×10¹² | 3.2×10¹⁴ | 7.6×10¹⁵ | 6.3×10¹⁶ | 0.80 |
| Sm-on-Sc antisite at 0 (cm⁻³) | 7.1×10¹¹ | 1.6×10¹⁴ | 3.9×10¹⁵ | 3.4×10¹⁶ | 0.84 |
| Mg-on-Sc antisite at −1 (cm⁻³) | 2.4×10¹¹ | 7.5×10¹³ | 2.4×10¹⁵ | 2.4×10¹⁶ | 0.87 |
| Free holes (cm⁻³) | under 1 | under 1 | under 1 | under 1 |  |
| Free electrons (cm⁻³) | under 1 | 7.2×10² | 2.9×10⁶ | 7.9×10⁸ |  |
| Fermi level after cooling to 300 K (eV) | 5.51 | 5.54 | 5.56 | 5.58 |  |
| Free holes after cooling (cm⁻³) | under 1 | under 1 | under 1 | under 1 |  |
| Free electrons after cooling (cm⁻³) | under 1 | under 1 | under 1 | under 1 |  |
| Self-trapped electrons (cm⁻³) | 5.4×10⁰ | 1.0×10⁶ | 1.5×10⁹ | 2.0×10¹¹ |  |
| Self-trapped electrons after cooling (cm⁻³) | under 1 | under 1 | under 1 | under 1 |  |

The neutrality was solved again 300 times, with each formation and trapping energy drawn independently from its error bar. The middle 68% of those put the Fermi level at 600 K at 5.39 to 5.51 eV and the In-on-Sm antisite at 0 at 1.6×10²¹ cm⁻³, and after cooling gave under 1 free holes and under 1 free electrons per cm³.

When F-poor, the In-on-Sm antisite at 0 fills 100% of the sites equivalent to its own at 600 K, which is beyond the dilute limit, so the figures only show that such disorder is easy.

In cooling, each kind of defect keeps the number that it had when hot, and only its charge changes.

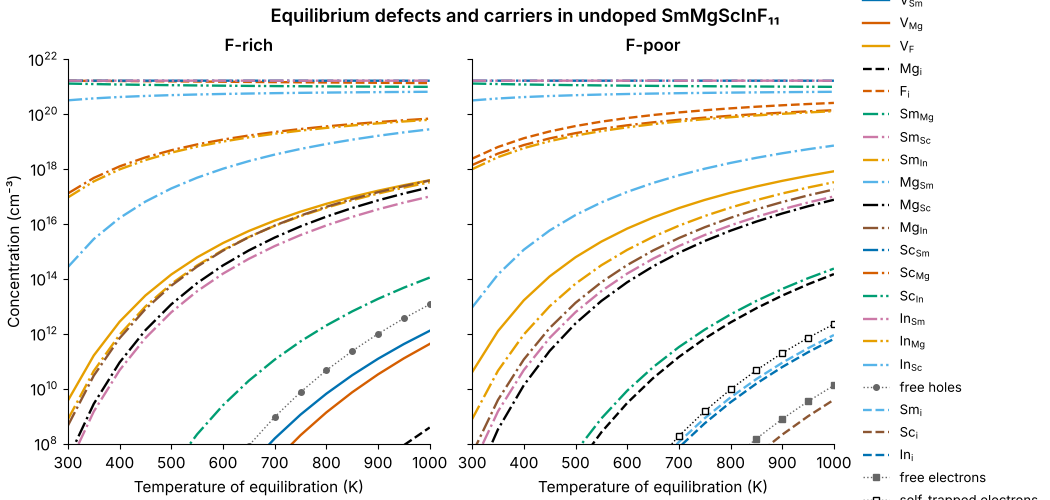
The concentrations of defects, summed over their charge states, and of carriers, if the crystal reaches equilibrium at each temperature. The formation energies and chemical potentials are those at 0 K. Two defects that compensate each other have nearly the same curve, so one can hide the other. What stays below the axis is left out.

### Limits on doping

Doping moves the Fermi level towards a band, which makes the defects of opposite sign cheaper, and it stops where one of them costs nothing. Each limit is taken at the point of the chemical potentials' region that favours it most, which a linear programme finds, and which can lie between corners. For p-type doping that is Δμ = −17.98 eV for Sm, −11.56 eV for Mg, −16.88 eV for Sc, −11.05 eV for In and 0.04 eV for F. For n-type doping that is Δμ = −6.88 eV for Sm, −4.16 eV for Mg, −5.78 eV for Sc, 0.04 eV for In and −3.66 eV for F. Even under the best conditions for p-type doping, the Sc-on-Mg antisite at +1 costs nothing once the Fermi level falls to 1.56 eV, which is 1.56 eV short of the valence band. Even under the best conditions for n-type doping, the F interstitial at −1 costs nothing once the Fermi level rises to 5.61 eV, which is 1.88 eV short of the conduction band. This says nothing of whether a suitable dopant exists.

### Limits

The supercell has 90 atoms. In 180 atoms the energy changed by −0.09 eV for the Sc-on-Sm antisite at 0 and −0.06 eV for the In-on-Sm antisite at 0. Each kind was calculated on one site, from one start for each charge, except for the few that were started again, where the lowest corrected formation energy counts. Clusters and impurities are left out, so the commonest defect is only that among defects of single atoms. The diagrams, the sets and the equilibrium lack the Mg-on-In antisite at 0 and Sc-on-Sm antisite at −1, for which no run reached a usable energy. Of the 61 states that count, 2 hadn't finished relaxing. In 37 of the others the energy had nearly stopped falling, but a force of over 0.1 eV/Å was left. The error bars cover the k-points, the charge correction and the unfinished relaxation, and leave out the cell's size, the functional and any lower minimum that no start found. The two functionals put the valence and conduction edges 1.10 and 0.42 eV apart. A level's distance from an edge depends on the functional by at least that much, and by more for any that gives a wider gap than HSE06. A level outside the semilocal gap is in the gap only by that shift, and may really be shallow. With 4f in the core, Sm can't change that shell's filling, so there are no 4f levels, and that shell's own moment is left out. Charges beyond those listed weren't tried. Semilocal DFT tends to bind holes too weakly. Only one of the polymorph's orderings was used, and it stands for orderings with 94% of the weight at 300 K.

## Bound pairs of defects in polymorph F2 of SmMgScInF₁₁

Defects of opposite charge attract, and two antisites that undo each other can sit side by side. So the cheapest neutral exchanges or pairs of vacancies were put in one cell and relaxed, the first on its chosen site and the second on the nearest site of its kind. A vacancy near its own interstitial wasn't tried. Such a pair may heal, but where it doesn't it can be much cheaper than the two apart. Such a cell is neutral, but its dipole still meets its images. That is taken away as for two point charges, of the size that the two have when apart, in the static permittivity, and half of it joins the error bar, taken at their nominal charges if those are larger.

The supercell of 90 atoms, the settings of VASP's r²SCAN+rVV10, the formation energy and the crystal's chemical potentials are those of the native point defects. There the perfect cell's energy was −931.5438 eV, and HSE06's band edges gave E_v = −3.012 eV and a gap of 7.49 eV.

### The In-on-Sc antisite with the Sc-on-In antisite

The two sites are 3.62 Å apart in the perfect crystal. VASP printed this energy after each step of the relaxation, in eV, and then these last iterations.

```
   1 F= -.93114632E+03 E0= -.93114632E+03  d E =-.101392E-35
   1 F= -.93148635E+03 E0= -.93148635E+03  d E =-.931486E+03
   2 F= -.93152006E+03 E0= -.93152006E+03  d E =-.931520E+03
   3 F= -.93153559E+03 E0= -.93153559E+03  d E =-.931536E+03
   4 F= -.93152641E+03 E0= -.93152641E+03  d E =-.931526E+03
   5 F= -.93154150E+03 E0= -.93154150E+03  d E =-.931541E+03
   6 F= -.93148813E+03 E0= -.93148813E+03  d E =-.931488E+03
   7 F= -.93154454E+03 E0= -.93154454E+03  d E =-.931545E+03
   8 F= -.93154364E+03 E0= -.93154364E+03  d E =-.931544E+03
   9 F= -.93148708E+03 E0= -.93148708E+03  d E =-.931487E+03
  10 F= -.93153679E+03 E0= -.93153679E+03  d E =-.931537E+03
  11 F= -.93154068E+03 E0= -.93154068E+03  d E =-.931541E+03
  12 F= -.93081708E+03 E0= -.93081708E+03  d E =-.930817E+03
   1 F= -.93154152E+03 E0= -.93154152E+03  d E =-.200717E-11

       N       E                     dE             d eps       ncg     rms          rms(c)
DAV:   1    -0.931541509868E+03   -0.93154E+03   -0.14692E-04   408   0.585E-02    0.168E-02
DAV:   2    -0.931541515726E+03   -0.58584E-05   -0.55343E-05   416   0.336E-02    0.134E-02
DAV:   3    -0.931541519056E+03   -0.33302E-05   -0.27570E-05   416   0.240E-02
   1 F= -.93154152E+03 E0= -.93154152E+03  d E =-.200717E-11

  free  energy   TOTEN  =      -931.54151906 eV
  energy  without entropy=     -931.54151906  energy(sigma->0) =     -931.54151906
```

With the other k-point the same atoms gave this.

```
   1 F= -.93151948E+03 E0= -.93151948E+03  d E =-.815538E-15
```

Among the native defects, the two relaxed states gave these values.

| State | E_defect − E_perfect (eV) | Far atoms' constant (V) | E_corr (eV) | E_f against the pure elements, at E_F = 0 (eV) |
|---|---|---|---|---|
| In-on-Sc antisite at 0 | −5.268 | 0.000 | 0.000 | 5.86 |
| Sc-on-In antisite at 0 | 5.272 | 0.000 | 0.000 | −5.86 |

The pair's cell lies −931.5415 − (−931.5438) = 0.002 eV from the perfect one, and its largest force ended at 0.186 eV/Å. The relaxation and the second sampling of k took 22 min of wall time on 16 CPU cores. Far apart the two are cheapest at charges 0 and 0, where they cost (−5.268) + (0.000) + (5.272) + (0.000) = 0.003 eV, counting each one's difference and its correction. Their binding energy is 0.003 − (0.002) = 0.00 ± 0.02 eV, where a positive value means that they attract. The error bar covers the k-points, the corrections and the three relaxations, and leaves out strain between images and the functional. An exchange adds and removes nothing, so the pair costs 0.00 eV under any conditions.

### The In-on-Sm antisite with the Sm-on-In antisite

The two sites are 5.13 Å apart in the perfect crystal. VASP printed this energy after each step of the relaxation, in eV, and then these last iterations.

```
   1 F= -.92944920E+03 E0= -.92944920E+03  d E =-.272591E-21
   1 F= -.93074373E+03 E0= -.93074373E+03  d E =-.930744E+03
   2 F= -.93098367E+03 E0= -.93098367E+03  d E =-.930984E+03
   3 F= -.93102233E+03 E0= -.93102233E+03  d E =-.931022E+03
   4 F= -.93105338E+03 E0= -.93105338E+03  d E =-.931053E+03
   5 F= -.93101572E+03 E0= -.93101572E+03  d E =-.931016E+03
   6 F= -.93107460E+03 E0= -.93107460E+03  d E =-.931075E+03
   7 F= -.93109623E+03 E0= -.93109623E+03  d E =-.931096E+03
   8 F= -.93112647E+03 E0= -.93112647E+03  d E =-.931126E+03
   9 F= -.93102625E+03 E0= -.93102625E+03  d E =-.931026E+03
  10 F= -.93116811E+03 E0= -.93116811E+03  d E =-.931168E+03
  11 F= -.93118063E+03 E0= -.93118063E+03  d E =-.931181E+03
  12 F= -.93120526E+03 E0= -.93120526E+03  d E =-.931205E+03
  13 F= -.93110425E+03 E0= -.93110425E+03  d E =-.931104E+03
  14 F= -.93122670E+03 E0= -.93122670E+03  d E =-.931227E+03
  15 F= -.93122931E+03 E0= -.93122931E+03  d E =-.931229E+03
  16 F= -.93119003E+03 E0= -.93119003E+03  d E =-.931190E+03
  17 F= -.93123984E+03 E0= -.93123984E+03  d E =-.931240E+03
  18 F= -.93125012E+03 E0= -.93125012E+03  d E =-.931250E+03
  19 F= -.93121234E+03 E0= -.93121234E+03  d E =-.931212E+03
  20 F= -.93126277E+03 E0= -.93126277E+03  d E =-.931263E+03
  21 F= -.93127264E+03 E0= -.93127264E+03  d E =-.931273E+03
  22 F= -.93125888E+03 E0= -.93125888E+03  d E =-.931259E+03
  23 F= -.93128375E+03 E0= -.93128375E+03  d E =-.931284E+03
  24 F= -.93128213E+03 E0= -.93128213E+03  d E =-.931282E+03
  25 F= -.93124847E+03 E0= -.93124847E+03  d E =-.931248E+03
  26 F= -.93127867E+03 E0= -.93127867E+03  d E =-.931279E+03
  27 F= -.93128453E+03 E0= -.93128453E+03  d E =-.931285E+03
  28 F= -.93126861E+03 E0= -.93126861E+03  d E =-.931269E+03
  29 F= -.93126797E+03 E0= -.93126797E+03  d E =-.931268E+03
  30 F= -.93128533E+03 E0= -.93128533E+03  d E =-.931285E+03
   1 F= -.93128586E+03 E0= -.93128586E+03  d E =-.114935E-16

       N       E                     dE             d eps       ncg     rms          rms(c)
DAV:   1    -0.931285863333E+03   -0.93129E+03   -0.45994E-06   392   0.753E-03    0.255E-03
DAV:   2    -0.931285863262E+03    0.71232E-07   -0.16795E-06   368   0.652E-03    0.206E-03
DAV:   3    -0.931285863297E+03   -0.35012E-07   -0.72569E-07   368   0.297E-03
   1 F= -.93128586E+03 E0= -.93128586E+03  d E =-.114935E-16

  free  energy   TOTEN  =      -931.28586330 eV
  energy  without entropy=     -931.28586330  energy(sigma->0) =     -931.28586330
```

With the other k-point the same atoms gave this.

```
   1 F= -.93126601E+03 E0= -.93126601E+03  d E =-.153419E-19
```

Among the native defects, the two relaxed states gave these values.

| State | E_defect − E_perfect (eV) | Far atoms' constant (V) | E_corr (eV) | E_f against the pure elements, at E_F = 0 (eV) |
|---|---|---|---|---|
| In-on-Sm antisite at 0 | 13.633 | 0.000 | 0.000 | 6.35 |
| Sm-on-In antisite at 0 | −13.469 | 0.000 | 0.000 | −6.19 |

The pair's cell lies −931.2859 − (−931.5438) = 0.258 eV from the perfect one, and its largest force ended at 0.079 eV/Å. The relaxation and the second sampling of k took 56 min of wall time on 16 CPU cores. Far apart the two are cheapest at charges 0 and 0, where they cost (13.633) + (0.000) + (−13.469) + (0.000) = 0.164 eV, counting each one's difference and its correction. Their binding energy is 0.164 − (0.258) = −0.09 ± 0.01 eV, where a positive value means that they attract. The error bar covers the k-points, the corrections and the three relaxations, and leaves out strain between images and the functional. An exchange adds and removes nothing, so the pair costs 0.26 eV under any conditions.

### The Sc-on-Sm antisite with the Sm-on-Sc antisite

The two sites are 3.76 Å apart in the perfect crystal. VASP printed this energy after each step of the relaxation, in eV, and then these last iterations.

```
   1 F= -.92751844E+03 E0= -.92751844E+03  d E =-.202379E-22
   1 F= -.93034676E+03 E0= -.93034676E+03  d E =-.930347E+03
   2 F= -.93056844E+03 E0= -.93056844E+03  d E =-.930568E+03
   3 F= -.93065783E+03 E0= -.93065783E+03  d E =-.930658E+03
   4 F= -.93073406E+03 E0= -.93073406E+03  d E =-.930734E+03
   5 F= -.93082915E+03 E0= -.93082915E+03  d E =-.930829E+03
   6 F= -.93092593E+03 E0= -.93092593E+03  d E =-.930926E+03
   7 F= -.93099585E+03 E0= -.93099585E+03  d E =-.930996E+03
   8 F= -.93104831E+03 E0= -.93104831E+03  d E =-.931048E+03
   9 F= -.93107496E+03 E0= -.93107496E+03  d E =-.931075E+03
  10 F= -.93109663E+03 E0= -.93109663E+03  d E =-.931097E+03
  11 F= -.93110673E+03 E0= -.93110673E+03  d E =-.931107E+03
  12 F= -.93111496E+03 E0= -.93111496E+03  d E =-.931115E+03
  13 F= -.93111844E+03 E0= -.93111844E+03  d E =-.931118E+03
  14 F= -.93112120E+03 E0= -.93112120E+03  d E =-.931121E+03
  15 F= -.93112387E+03 E0= -.93112387E+03  d E =-.931124E+03
  16 F= -.93112553E+03 E0= -.93112553E+03  d E =-.931126E+03
  17 F= -.93112666E+03 E0= -.93112666E+03  d E =-.931127E+03
  18 F= -.93112649E+03 E0= -.93112649E+03  d E =-.931126E+03
   1 F= -.93112691E+03 E0= -.93112691E+03  d E =-.532915E-55

       N       E                     dE             d eps       ncg     rms          rms(c)
...
DAV:   5    -0.931127813901E+03   -0.10294E-02   -0.14415E-02   960   0.307E-01    0.212E-01
DAV:   6    -0.931127406184E+03    0.40772E-03   -0.11514E-03   676   0.109E-01    0.154E-01
DAV:   7    -0.931127453959E+03   -0.47775E-04   -0.77845E-03   920   0.290E-01    0.158E-01
DAV:   8    -0.931127264157E+03    0.18980E-03   -0.72497E-04   552   0.119E-01    0.144E-01
DAV:   9    -0.931126914117E+03    0.35004E-03   -0.27685E-03   800   0.186E-01    0.396E-02
DAV:  10    -0.931126906810E+03    0.73069E-05   -0.36967E-04   448   0.926E-02
   1 F= -.93112691E+03 E0= -.93112691E+03  d E =-.532915E-55

  free  energy   TOTEN  =      -931.12690681 eV
  energy  without entropy=     -931.12690681  energy(sigma->0) =     -931.12690681
```

With the other k-point the same atoms gave this.

```
   1 F= -.93110705E+03 E0= -.93110705E+03  d E =-.897019E-11
```

Among the native defects, the two relaxed states gave these values.

| State | E_defect − E_perfect (eV) | Far atoms' constant (V) | E_corr (eV) | E_f against the pure elements, at E_F = 0 (eV) |
|---|---|---|---|---|
| Sc-on-Sm antisite at 0 | 19.034 | 0.000 | 0.000 | 0.62 |
| Sm-on-Sc antisite at 0 | −18.672 | 0.000 | 0.000 | −0.26 |

The pair's cell lies −931.1269 − (−931.5438) = 0.417 eV from the perfect one, and its largest force ended at 0.024 eV/Å. The relaxation and the second sampling of k took 35 min of wall time on 16 CPU cores. Far apart the two are cheapest at charges 0 and 0, where they cost (19.034) + (0.000) + (−18.672) + (0.000) = 0.362 eV, counting each one's difference and its correction. Their binding energy is 0.362 − (0.417) = −0.05 ± 0.01 eV, where a positive value means that they attract. The error bar covers the k-points, the corrections and the three relaxations, and leaves out strain between images and the functional. An exchange adds and removes nothing, so the pair costs 0.42 eV under any conditions.

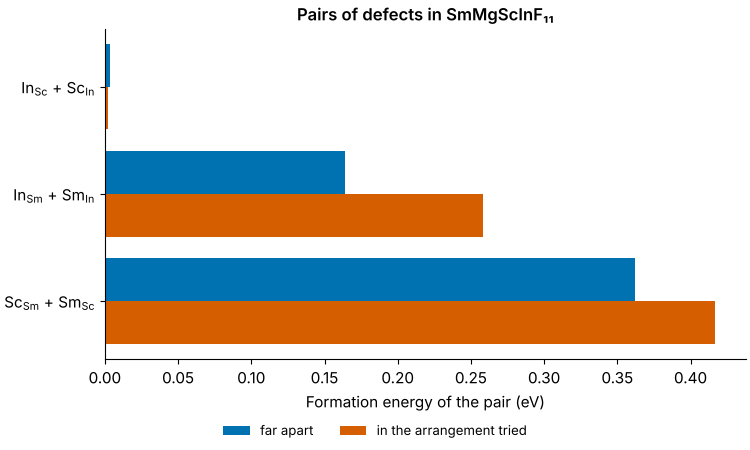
Each neutral pair's formation energy with its two defects far apart, and with the second on the nearest site of its kind to the first one's chosen site, which needn't be the closest pair in the crystal. The difference is their binding energy. A subscript is the site.

One arrangement of each pair was tried: the first defect on its chosen site, and the second on the nearest to that, which needn't be its own best. Another may bind more strongly.

